# Simulated properties of SbWS4F, polymorph S2 (part 2 of 3)

The nominal charges in SbWS4F are Sb +3, W +6, S -2 and F -1. A structure search gave the polymorphs and their orderings their names. “The learned potential” is the interatomic potential of that search. PET-MAD and PET-OMat are open learned potentials, and are named wherever they're used. Our DFT code, like VASP, is a plane-wave DFT code. These logs supplement a report on the compound, whose other calculations supply the inputs that aren't derived here.

## NMR shieldings of SbWS4F, polymorph S2

A magnetic field drives currents in the electrons, whose own field at a nucleus is −σB. The shielding tensor σ has principal values σ₁₁ ≤ σ₂₂ ≤ σ₃₃. Their mean is the isotropic shielding, which places a line under fast spinning. The span σ₃₃ − σ₁₁ and the skew, 3(mean − σ₂₂)/span, give the shape of a powder's line at rest. A spectrum shows shifts and not shieldings, δ = σ(reference) − σ, so each reference here is calculated too.

VASP finds the currents by linear response with gauge-including projectors (GIPAW), at a cutoff of 600 eV and with scalar relativity. It has that response neither for hybrids nor with the kinetic-energy density, so the functional is r²SCAN-L, the form of r²SCAN that takes the density's Laplacian in its place, on the structures as r²SCAN+rVV10 relaxed them. Its gaps are too narrow, which tends to stretch the differences between sites. The k-meshes are moved off Γ, which makes them converge faster, and each crystal is run on two. Their difference is the error bar, which leaves out the functional's error, vibrations and spin–orbit coupling. That last omission matters at and beside Sb, W.

VASP lists each atom's tensor without and with the field of the sample's own magnetisation. The first is used here, and that field is added for a sphere from the valence electrons' susceptibility, since spherical cores add nothing to another nucleus's isotropic shielding. VASP has two approximations to that susceptibility, and this is the one called vGv, whereas its own second column takes pGv. The tensors are then averaged over the crystal's symmetry, of which VASP may use only a part.

Polymorph S2 has the space group P1 and 42 atoms in its cell.

For reference, WS2, Sb2S3, SbF3 and S are relaxed in the same way and put through the same calculation. They made up the lowest mixture of competing phases at 0 K in the learned potential of the structure search. DFT may favour another mixture, so a sample that split could hold other phases, with other spectra.

### SbWS4F, polymorph S2

Within 0.02 Å its space group is P1, and its cell of 42 atoms has these vectors in Å, which fix x, y and z: a₁ = (5.5084, 0.0000, 0.0000); a₂ = (0.0352, 9.4312, 0.0000); a₃ = (2.4254, 1.5729, 17.4743). Each atom's number in VASP's tables for this cell (a supercell has its own), its site and its fractional coordinates are:

```
  1 F1    0.19036 0.85397 0.45844
  2 F2    0.92236 0.04840 0.53630
  3 F3    0.70746 0.86190 0.45780
  4 F4    0.16351 0.59430 0.53524
  5 F5    0.43294 0.40074 0.45680
  6 F6    0.64651 0.58685 0.53610
  7 S1    0.71330 0.65104 0.72474
  8 S2    0.39766 0.24137 0.60552
  9 S3    0.60386 0.01040 0.26135
 10 S4    0.34195 0.69633 0.71570
 11 S5    0.85504 0.11483 0.71119
 12 S6    0.49787 0.33251 0.28153
 13 S7    0.74508 0.43621 0.73213
 14 S8    0.99678 0.58049 0.35877
 15 S9    0.96913 0.98209 0.90719
 16 S10   0.47007 0.15048 0.90719
 17 S11   0.38930 0.11993 0.08636
 18 S12   0.89036 0.28521 0.08662
 19 S13   0.96876 0.64873 0.90746
 20 S14   0.39042 0.78703 0.08641
 21 S15   0.00759 0.75153 0.27768
 22 S16   0.35689 0.86731 0.63438
 23 S17   0.95575 0.20584 0.38692
 24 S18   0.63518 0.79559 0.26963
 25 S19   0.47013 0.81638 0.90699
 26 S20   0.96942 0.31653 0.90725
 27 S21   0.89219 0.95287 0.08571
 28 S22   0.39087 0.45354 0.08660
 29 S23   0.46752 0.48334 0.90814
 30 S24   0.89019 0.61979 0.08700
 31 Sb1   0.91256 0.84202 0.54104
 32 Sb2   0.51711 0.13502 0.38278
 33 Sb3   0.83542 0.31309 0.61030
 34 Sb4   0.30043 0.07516 0.71664
 35 Sb5   0.05210 0.37290 0.27619
 36 Sb6   0.44177 0.60715 0.45277
 37 W1    0.09762 0.13462 0.99643
 38 W2    0.59736 0.63509 0.99707
 39 W3    0.09795 0.80053 0.99668
 40 W4    0.59725 0.30129 0.99704
 41 W5    0.09602 0.46762 0.99745
 42 W6    0.59687 0.96810 0.99681
```

| Site | Atoms in the cell | Neighbours (within 1.2 times either atom's nearest, as they are or scaled by covalent radii, with no atom but hydrogen between; a cation among anions lists only those) |
| --- | --- | --- |
| F1 | 1 | 1 Sb at 1.96 Å |
| F2 | 1 | 1 Sb at 1.94 Å; 1 Sb at 2.93 Å |
| F3 | 1 | 1 Sb at 1.97 Å |
| F4 | 1 | 1 Sb at 1.96 Å |
| F5 | 1 | 1 Sb at 1.94 Å; 1 Sb at 2.94 Å |
| F6 | 1 | 1 Sb at 1.97 Å |
| S1 | 1 | 2 S at 2.03–2.11 Å |
| S2 | 1 | 2 Sb at 2.40–2.52 Å |
| S3 | 1 | 1 S at 2.03 Å; 1 Sb at 2.53 Å |
| S4 | 1 | 2 S at 2.06–2.11 Å |
| S5 | 1 | 2 Sb at 2.48–2.49 Å |
| S6 | 1 | 2 Sb at 2.48–2.50 Å |
| S7 | 1 | 1 S at 2.03 Å; 1 Sb at 2.53 Å |
| S8 | 1 | 1 S at 2.06 Å; 1 Sb at 2.54 Å |
| S9 | 1 | 3 W at 2.40–2.41 Å |
| S10 | 1 | 3 W at 2.40–2.41 Å |
| S11 | 1 | 3 W at 2.40–2.41 Å |
| S12 | 1 | 3 W at 2.40–2.41 Å |
| S13 | 1 | 3 W at 2.40–2.41 Å |
| S14 | 1 | 3 W at 2.40–2.41 Å |
| S15 | 1 | 2 S at 2.06–2.11 Å |
| S16 | 1 | 1 S at 2.06 Å; 1 Sb at 2.54 Å |
| S17 | 1 | 2 Sb at 2.40–2.52 Å |
| S18 | 1 | 2 S at 2.03–2.11 Å |
| S19 | 1 | 3 W at 2.40–2.41 Å |
| S20 | 1 | 3 W at 2.40–2.41 Å |
| S21 | 1 | 3 W at 2.40–2.41 Å |
| S22 | 1 | 3 W at 2.40–2.41 Å |
| S23 | 1 | 3 W at 2.40–2.41 Å |
| S24 | 1 | 3 W at 2.40–2.41 Å |
| Sb1 | 1 | 3 F at 1.94–1.97 Å |
| Sb2 | 1 | 3 S at 2.48–2.53 Å; 1 F at 2.94 Å |
| Sb3 | 1 | 3 S at 2.48–2.53 Å; 1 F at 2.93 Å |
| Sb4 | 1 | 3 S at 2.40–2.54 Å |
| Sb5 | 1 | 3 S at 2.40–2.54 Å |
| Sb6 | 1 | 3 F at 1.94–1.97 Å |
| W1 | 1 | 6 S at 2.40–2.41 Å |
| W2 | 1 | 6 S at 2.40–2.41 Å |
| W3 | 1 | 6 S at 2.40–2.41 Å |
| W4 | 1 | 6 S at 2.40–2.41 Å |
| W5 | 1 | 6 S at 2.40–2.41 Å |
| W6 | 1 | 6 S at 2.40–2.41 Å |

The main mesh makes the crystal repeat after at least 17.7 Å, with 8 k-points. On it r²SCAN-L's least direct gap is 1.94 eV. VASP's susceptibility, in 10⁻⁶ cm³ per mole of cells, and its tensors, in ppm, are:

```
Approximate magnetic susceptibility, vGv (10^-6 cm^3/mole)
     1       -643.347750         19.633178         -2.037568
     2         19.760972       -693.584647         -5.629772
     3         -1.683180         -5.547104       -857.461421

CSA tensor (J. Mason, Solid State Nucl. Magn. Reson. 2, 285 (1993))
  for chemical shielding  (including the isotropic core contribution)
  BDIR labels direction of applied magnetic field (i.e. B0)
  For BDIR==1, B0 along x-axis, etc.
  Induced field listed along cartesian directions for each BDIR
 ------------------------------------------------------------------------------------------
                 EXCLUDING G=0 CONTRIBUTION              INCLUDING G=0 CONTRIBUTION
 ------------------------------------------------------------------------------------------
  ion  BDIR            X           Y           Z                X           Y           Z
          (   iso_shield        span        skew ) (   iso_shield        span        skew )
 ------------------------------------------------------------------------------------------
    1     1     167.0708      3.4769    -79.0532         179.7339      3.1602    -79.0405
          2      -3.8973    154.3775     -5.6238          -4.1847    167.7797     -5.4987
          3     -78.5637      4.1336    201.7906         -78.5724      4.3230    217.6691
          (     174.4130    161.4053      0.3723 ) (     188.3943    162.1258      0.3812 )
    2     1     133.6496     -0.2751     13.3383         146.3128     -0.5918     13.3510
          2      11.4853    290.1328    -13.6119          11.1980    303.5350    -13.4867
          3      -2.7580    -18.1335    166.9419          -2.7668    -17.9441    182.8204
          (     196.9081    159.8866      0.5796 ) (     210.8894    160.4833      0.5439 )
    3     1     179.3770    -16.9492     69.0780         192.0402    -17.2659     69.0907
          2      -4.1629    169.3342    -14.9272          -4.4502    182.7365    -14.8021
          3      79.3573     11.8628    220.2257          79.3486     12.0523    236.1042
          (     189.6456    155.6711      0.3791 ) (     203.6269    156.6913      0.3848 )
    4     1     165.0998      5.9701    -79.9661         177.7629      5.6534    -79.9534
          2      -0.8706    151.2123     -5.7067          -1.1580    164.6146     -5.5815
          3     -78.3525      4.3995    202.9707         -78.3613      4.5889    218.8492
          (     173.0943    162.8759      0.4028 ) (     187.0756    163.6314      0.4115 )
    5     1     134.6165     -0.5771     14.0056         147.2797     -0.8938     14.0182
          2      11.6016    290.6387    -11.7792          11.3143    304.0409    -11.6540
          3      -1.7972    -17.5236    165.1403          -1.8060    -17.3341    181.0188
          (     196.7985    159.4701      0.5997 ) (     210.7798    160.0236      0.5647 )
    6     1     178.2703    -17.7636     70.7306         190.9335    -18.0803     70.7433
          2      -3.8413    168.3519    -15.9496          -4.1287    181.7542    -15.8244
          3      78.6985     10.9226    219.9890          78.6897     11.1121    235.8675
          (     188.8704    156.8727      0.3849 ) (     202.8517    157.8979      0.3907 )
    7     1     370.8704     -5.7182     23.7764         383.5336     -6.0349     23.7891
          2     -36.5828    195.3223      1.8452         -36.8702    208.7246      1.9704
          3     133.2422   -111.6171    -45.8717         133.2334   -111.4276    -29.9932
          (     173.4404    459.8883     -0.1729 ) (     187.4217    456.9981     -0.1693 )
    8     1     363.5920      8.6108    -16.3023         376.2552      8.2941    -16.2896
          2    -116.2032    201.7708    125.6006        -116.4905    215.1730    125.7257
          3     -64.0485    -14.4774    372.8473         -64.0573    -14.2879    388.7258
          (     312.7367    258.3086     -0.1753 ) (     326.7180    259.5508     -0.1761 )
    9     1     177.8765    -15.0068     65.3414         190.5396    -15.3235     65.3541
          2     -33.9447    149.3185   -110.2678         -34.2321    162.7207   -110.1426
          3     -36.3717    104.2992    258.4898         -36.3804    104.4887    274.3683
          (     195.2282    126.4133      0.1453 ) (     209.2095    129.2192      0.1589 )
   10     1     412.7691    -79.8918     87.7873         425.4323    -80.2085     87.8000
          2    -154.1792    115.4314   -191.6375        -154.4666    128.8337   -191.5123
          3     -73.1351     41.0846     25.1354         -73.1438     41.2741     41.0139
          (     184.4453    480.1767      0.3893 ) (     198.4266    477.9809      0.3920 )
   11     1     377.1258    -43.8426     11.1808         389.7890    -44.1594     11.1935
          2       6.1483    356.5885     65.6906           5.8610    369.9908     65.8158
          3      48.2966    -13.7756    376.3708          48.2878    -13.5861    392.2493
          (     370.0284     87.5664     -0.4546 ) (     384.0097     88.4089     -0.4434 )
   12     1     371.7672    -41.0273     16.2342         384.4304    -41.3440     16.2468
          2      19.0958    361.3593     60.1000          18.8084    374.7615     60.2251
          3      47.7567    -23.7093    383.0842          47.7479    -23.5198    398.9628
          (     372.0703     79.7604     -0.0708 ) (     386.0516     80.8507     -0.0575 )
   13     1     158.5360     -7.9771     59.0380         171.1992     -8.2939     59.0506
          2     -40.1448    157.0210   -109.6967         -40.4322    170.4233   -109.5715
          3     -50.5688    104.5399    274.6306         -50.5776    104.7293    290.5091
          (     196.7292    141.1933      0.3215 ) (     210.7105    144.3184      0.3277 )
   14     1     221.9948    -49.5842    -39.8214         234.6580    -49.9009    -39.8087
          2       5.9049    403.7078     57.5896           5.6176    417.1101     57.7148
          3       3.4175     10.6928    209.4537           3.4087     10.8823    225.3322
          (     278.3854    217.5681      0.7046 ) (     292.3667    216.1948      0.7175 )
   15     1     477.4339     -0.5497    -26.7855         490.0971     -0.8664    -26.7728
          2     -15.7885    428.6442     -2.0294         -16.0758    442.0464     -1.9042
          3     -20.6359     -4.1025    346.9303         -20.6447     -3.9130    362.8088
          (     417.6694    140.1300     -0.2174 ) (     431.6507    137.2092     -0.2072 )
   16     1     465.8338    -12.8911    -33.6841         478.4970    -13.2079    -33.6714
          2      -7.7294    444.2643      8.1710          -8.0167    457.6665      8.2962
          3      -6.4948      2.9729    340.5016          -6.5036      3.1624    356.3801
          (     416.8665    135.9922     -0.5142 ) (     430.8478    133.2594     -0.5047 )
   17     1     448.7709    -18.0451     31.6844         461.4341    -18.3618     31.6971
          2     -13.1124    436.5939     12.1236         -13.3998    449.9962     12.2488
          3      22.4621     -4.1510    331.9384          22.4533     -3.9615    347.8169
          (     405.7678    137.2488     -0.5094 ) (     419.7491    134.7323     -0.4996 )
   18     1     460.0696    -22.3711     21.0012         472.7328    -22.6878     21.0139
          2     -14.1504    441.1643      0.8132         -14.4377    454.5665      0.9384
          3      10.5466     15.5759    325.4401          10.5378     15.7654    341.3186
          (     408.8913    149.0669     -0.4686 ) (     422.8726    146.4109     -0.4582 )
   19     1     450.4949    -11.5141    -22.8922         463.1581    -11.8308    -22.8796
          2      -4.6753    426.1270      2.4618          -4.9626    439.5292      2.5870
          3      -3.3627    -10.4066    311.6094          -3.3715    -10.2171    327.4879
          (     396.0771    143.6804     -0.5867 ) (     410.0584    140.7324     -0.5819 )
   20     1     454.5931     -5.0837     26.4043         467.2563     -5.4005     26.4169
          2      -1.5473    432.8559    -15.1811          -1.8347    446.2581    -15.0559
          3      22.4327     -2.1302    329.4108          22.4240     -1.9407    345.2893
          (     405.6199    135.8284     -0.5948 ) (     419.6012    132.9496     -0.5911 )
   21     1     410.7521    -81.4669     88.1751         423.4152    -81.7837     88.1877
          2    -150.6120    134.3202   -202.6393        -150.8994    147.7225   -202.5141
          3     -71.9550     58.4521      8.1696         -71.9638     58.6415     24.0481
          (     184.4140    484.2863      0.3573 ) (     198.3953    481.8505      0.3616 )
   22     1     223.4138    -54.9943    -38.7678         236.0770    -55.3111    -38.7551
          2       2.0735    402.9645     48.1048           1.7862    416.3668     48.2299
          3      41.8447     -1.2920    200.4233          41.8359     -1.1026    216.3018
          (     275.6005    212.4321      0.7764 ) (     289.5818    210.3326      0.8014 )
   23     1     374.5689     10.7030    -15.1378         387.2321     10.3863    -15.1251
          2    -123.6153    207.2058    125.4996        -123.9027    220.6080    125.6248
          3     -67.9535     -4.2139    384.0788         -67.9622     -4.0244    399.9573
          (     321.9512    270.6034     -0.1726 ) (     335.9325    271.8432     -0.1732 )
   24     1     366.9043     -1.5446     19.1770         379.5675     -1.8613     19.1897
          2     -33.1339    177.4230      2.5837         -33.4213    190.8252      2.7089
          3     140.5306   -116.7421    -43.3381         140.5218   -116.5527    -27.4596
          (     166.9964    455.3984     -0.1190 ) (     180.9777    452.5134     -0.1153 )
   25     1     467.3760      0.7572    -23.8364         480.0391      0.4405    -23.8237
          2       8.2017    438.7006      2.7534           7.9144    452.1028      2.8786
          3      -7.6832     17.5916    334.4983          -7.6920     17.7811    350.3768
          (     413.5250    137.9747     -0.5626 ) (     427.5063    134.8337     -0.5654 )
   26     1     451.0233     -3.2927    -23.6796         463.6865     -3.6094    -23.6669
          2      -3.0195    442.1332      0.9152          -3.3069    455.5354      1.0404
          3      -3.6019     -0.4124    317.3006          -3.6107     -0.2229    333.1791
          (     403.4857    137.3747     -0.8244 ) (     417.4670    134.4611     -0.8241 )
   27     1     436.7557     -0.6100     17.7250         449.4189     -0.9267     17.7377
          2       3.0726    423.0221     -0.2317           2.7852    436.4243     -0.1065
          3       5.5826     -2.1516    312.7791           5.5739     -1.9621    328.6576
          (     390.8523    126.2472     -0.7628 ) (     404.8336    123.0505     -0.7693 )
   28     1     476.4782      7.8609     29.7768         489.1414      7.5442     29.7894
          2       8.8691    435.4723     -7.6471           8.5818    448.8746     -7.5219
          3      -5.5121    -22.4630    348.5581          -5.5209    -22.2735    364.4366
          (     420.1695    134.1075     -0.3780 ) (     434.1509    130.8809     -0.3763 )
   29     1     441.8530     -3.2426    -27.5398         454.5162     -3.5594    -27.5271
          2       0.4032    427.8969      2.0340           0.1158    441.2992      2.1592
          3     -28.7259      9.9834    321.6928         -28.7346     10.1729    337.5713
          (     397.1476    133.3113     -0.6901 ) (     411.1289    130.5303     -0.6892 )
   30     1     466.8628     12.6148     25.0739         479.5260     12.2981     25.0865
          2      -3.2187    437.7757     -6.5070          -3.5061    451.1780     -6.3818
          3      26.6145     -6.0135    323.5751          26.6057     -5.8240    339.4536
          (     409.4045    153.1086     -0.5566 ) (     423.3858    150.0215     -0.5572 )
   31     1    2502.6722     37.0999     -4.4092        2515.3354     36.7832     -4.3966
          2      40.6403   2668.1329   -233.3898          40.3529   2681.5351   -233.2646
          3     -39.8978   -240.2846   2871.5447         -39.9066   -240.0951   2887.4232
          (    2680.7833    545.8824      0.8451 ) (    2694.7646    547.4210      0.8448 )
   32     1    1856.4342     85.6325   -170.9871        1869.0974     85.3158   -170.9744
          2      -2.5190   1825.5354    740.1585          -2.8063   1838.9376    740.2836
          3    -344.2760    572.2368   2009.0529        -344.2848    572.4263   2024.9314
          (    1897.0075   1425.6939      0.0344 ) (    1910.9888   1426.3311      0.0373 )
   33     1    1811.9463     52.7326   -172.0351        1824.6095     52.4159   -172.0225
          2     -37.9718   1825.9181    724.7689         -38.2591   1839.3203    724.8940
          3    -290.9066    571.9265   2036.7173        -290.9153    572.1160   2052.5958
          (    1891.5272   1394.0149      0.1577 ) (    1905.5085   1394.6770      0.1607 )
   34     1    1627.5150    -84.3742    160.4603        1640.1781    -84.6909    160.4730
          2     -32.6685   2222.5210    329.4191         -32.9559   2235.9233    329.5442
          3     225.1352    480.8560   1953.6977         225.1265    481.0455   1969.5762
          (    1934.5779   1069.1248      0.2854 ) (    1948.5592   1069.9469      0.2852 )
   35     1    1570.4297    -63.1549    148.2227        1583.0928    -63.4716    148.2354
          2     -21.9776   2215.2525    322.2364         -22.2649   2228.6547    322.3616
          3     266.2723    499.4669   1937.0708         266.2636    499.6564   1952.9493
          (    1907.5843   1112.2615      0.2935 ) (    1921.5656   1113.1502      0.2931 )
   36     1    2505.5448     34.5979     -0.9672        2518.2080     34.2812     -0.9546
          2      37.3331   2671.0632   -233.0013          37.0457   2684.4655   -232.8761
          3     -37.8670   -243.2453   2868.6785         -37.8757   -243.0558   2884.5570
          (    2681.7622    542.2184      0.8554 ) (    2695.7435    543.6857      0.8555 )
   37     1    2760.8497    -15.7282     38.7965        2773.5128    -16.0449     38.8092
          2     -61.1083   2875.5234     38.8746         -61.3956   2888.9256     38.9998
          3      21.8071     28.8691   4468.5947          21.7984     29.0585   4484.4732
          (    3368.3226   1721.5339      0.8390 ) (    3382.3039   1724.8600      0.8382 )
   38     1    2752.3130    -25.8372    -34.3854        2764.9761    -26.1539    -34.3727
          2     -43.3927   2806.2520     -1.3517         -43.6801   2819.6543     -1.2265
          3     -24.4425    -15.5802   4403.6653         -24.4512    -15.3908   4419.5438
          (    3320.7434   1669.3708      0.8942 ) (    3334.7247   1672.6760      0.8933 )
   39     1    2818.4480      8.4163     40.1117        2831.1112      8.0996     40.1244
          2      16.4690   2872.3278      6.0373          16.1816   2885.7300      6.1624
          3     -19.0208     -1.6242   4437.4948         -19.0296     -1.4348   4453.3733
          (    3376.0902   1621.9130      0.9268 ) (    3390.0715   1624.9710      0.9264 )
   40     1    2790.9554    -52.0376    -50.2266        2803.6186    -52.3544    -50.2140
          2     -35.0289   2817.1107      2.0305         -35.3163   2830.5129      2.1557
          3     -37.3373     17.1328   4407.6829         -37.3460     17.3223   4423.5614
          (    3338.5830   1650.8909      0.8901 ) (    3352.5643   1654.1318      0.8894 )
   41     1    2840.2194      0.8384    -16.4642        2852.8826      0.5217    -16.4515
          2      26.0695   2837.1695     -7.7096          25.7821   2850.5717     -7.5845
          3      24.5404      6.3201   4431.1179          24.5316      6.5096   4446.9964
          (    3369.5023   1605.9805      0.9663 ) (    3383.4836   1608.4883      0.9672 )
   42     1    2771.2905    -51.8188     23.7272        2783.9537    -52.1355     23.7399
          2      -6.0050   2805.1061     -9.7154          -6.2924   2818.5083     -9.5902
          3      28.7975     -7.4188   4405.5832          28.7888     -7.2293   4421.4617
          (    3327.3266   1651.5591      0.9189 ) (    3341.3079   1654.8526      0.9180 )
```

The susceptibility's mean is -731.5. For a cell of 907.8 Å³ that is -1.338×10⁻⁶ by volume, so the sample's own field adds −(8π/3) × (-1.338) = 11.21 ppm. Atom 1's tensor without that term has the diagonal 167.07, 154.38, 201.79, whose mean is 174.41. With the term, and averaged over like atoms, F1 has 185.62 ppm. Like atoms differ by at most 0.00 ppm before they are averaged.

| Site | σ₁₁ | σ₂₂ | σ₃₃ | Isotropic |
| --- | --- | --- | --- | --- |
| F1 | 114.9 | 165.0 | 277.0 | 185.6 |
| F2 | 142.4 | 179.0 | 302.9 | 208.1 |
| F3 | 132.5 | 180.7 | 289.3 | 200.9 |
| F4 | 113.7 | 161.9 | 277.3 | 184.3 |
| F5 | 143.0 | 177.9 | 303.1 | 208.0 |
| F6 | 131.4 | 179.5 | 289.4 | 200.1 |
| S1 | -56.8 | 210.5 | 400.2 | 184.6 |
| S2 | 186.6 | 339.2 | 446.1 | 323.9 |
| S3 | 145.2 | 199.5 | 274.5 | 206.4 |
| S4 | -12.1 | 133.3 | 465.8 | 195.7 |
| S5 | 330.5 | 394.3 | 418.9 | 381.2 |
| S6 | 342.1 | 384.8 | 422.9 | 383.3 |
| S7 | 143.6 | 192.1 | 288.0 | 207.9 |
| S8 | 207.4 | 237.9 | 423.5 | 289.6 |
| S9 | 355.6 | 438.4 | 492.7 | 428.9 |
| S10 | 350.3 | 450.5 | 483.5 | 428.1 |
| S11 | 338.4 | 439.4 | 473.1 | 417.0 |
| S12 | 335.8 | 442.4 | 482.1 | 420.1 |
| S13 | 323.3 | 434.6 | 464.0 | 407.3 |
| S14 | 337.3 | 443.0 | 470.2 | 416.8 |
| S15 | -16.3 | 137.6 | 465.6 | 195.6 |
| S16 | 209.8 | 230.6 | 420.0 | 286.8 |
| S17 | 189.4 | 348.9 | 461.2 | 333.2 |
| S18 | -56.8 | 195.6 | 395.8 | 178.2 |
| S19 | 344.7 | 450.1 | 479.4 | 424.7 |
| S20 | 329.0 | 451.6 | 463.4 | 414.7 |
| S21 | 324.8 | 433.6 | 447.8 | 402.1 |
| S22 | 357.7 | 447.8 | 488.6 | 431.4 |
| S23 | 328.1 | 438.3 | 458.6 | 408.4 |
| S24 | 331.7 | 448.5 | 481.7 | 420.6 |
| Sb1 | 2495.3 | 2537.8 | 3042.9 | 2692.0 |
| Sb2 | 1204.0 | 1890.4 | 2630.2 | 1908.2 |
| Sb3 | 1242.8 | 1828.0 | 2637.4 | 1902.7 |
| Sb4 | 1461.7 | 1844.1 | 2531.6 | 1945.8 |
| Sb5 | 1416.6 | 1810.1 | 2529.7 | 1918.8 |
| Sb6 | 2498.6 | 2537.9 | 3042.4 | 2693.0 |
| W1 | 2758.0 | 2897.6 | 4483.0 | 3379.5 |
| W2 | 2744.6 | 2833.9 | 4417.4 | 3332.0 |
| W3 | 2825.7 | 2885.5 | 4450.7 | 3387.3 |
| W4 | 2767.9 | 2859.4 | 4422.1 | 3349.8 |
| W5 | 2835.7 | 2862.1 | 4444.3 | 3380.7 |
| W6 | 2764.3 | 2832.1 | 4419.2 | 3338.5 |

| Site | Atoms | Isotropic shielding (ppm) | Span (ppm) | Skew |
| --- | --- | --- | --- | --- |
| F1 | 1 | 185.6 | 162.1 | +0.38 |
| F2 | 1 | 208.1 | 160.5 | +0.54 |
| F3 | 1 | 200.9 | 156.8 | +0.39 |
| F4 | 1 | 184.3 | 163.6 | +0.41 |
| F5 | 1 | 208.0 | 160.1 | +0.56 |
| F6 | 1 | 200.1 | 158.0 | +0.39 |
| S1 | 1 | 184.6 | 457.0 | -0.17 |
| S2 | 1 | 323.9 | 259.5 | -0.18 |
| S3 | 1 | 206.4 | 129.3 | +0.16 |
| S4 | 1 | 195.7 | 478.0 | +0.39 |
| S5 | 1 | 381.2 | 88.4 | -0.44 |
| S6 | 1 | 383.3 | 80.8 | -0.06 |
| S7 | 1 | 207.9 | 144.4 | +0.33 |
| S8 | 1 | 289.6 | 216.1 | +0.72 |
| S9 | 1 | 428.9 | 137.1 | -0.21 |
| S10 | 1 | 428.1 | 133.2 | -0.51 |
| S11 | 1 | 417.0 | 134.7 | -0.50 |
| S12 | 1 | 420.1 | 146.4 | -0.46 |
| S13 | 1 | 407.3 | 140.7 | -0.58 |
| S14 | 1 | 416.8 | 132.9 | -0.59 |
| S15 | 1 | 195.6 | 481.9 | +0.36 |
| S16 | 1 | 286.8 | 210.3 | +0.80 |
| S17 | 1 | 333.2 | 271.8 | -0.17 |
| S18 | 1 | 178.2 | 452.5 | -0.12 |
| S19 | 1 | 424.7 | 134.7 | -0.57 |
| S20 | 1 | 414.7 | 134.4 | -0.82 |
| S21 | 1 | 402.1 | 123.0 | -0.77 |
| S22 | 1 | 431.4 | 130.9 | -0.38 |
| S23 | 1 | 408.4 | 130.4 | -0.69 |
| S24 | 1 | 420.6 | 150.0 | -0.56 |
| Sb1 | 1 | 2692.0 | 547.6 | +0.84 |
| Sb2 | 1 | 1908.2 | 1426.2 | +0.04 |
| Sb3 | 1 | 1902.7 | 1394.5 | +0.16 |
| Sb4 | 1 | 1945.8 | 1069.9 | +0.29 |
| Sb5 | 1 | 1918.8 | 1113.1 | +0.29 |
| Sb6 | 1 | 2693.0 | 543.8 | +0.86 |
| W1 | 1 | 3379.5 | 1724.9 | +0.84 |
| W2 | 1 | 3332.0 | 1672.7 | +0.89 |
| W3 | 1 | 3387.3 | 1625.0 | +0.93 |
| W4 | 1 | 3349.8 | 1654.2 | +0.89 |
| W5 | 1 | 3380.7 | 1608.5 | +0.97 |
| W6 | 1 | 3338.5 | 1654.9 | +0.92 |

### WS2, a competing phase

Within 0.02 Å its space group is P63/mmc, and its cell of 6 atoms has these vectors in Å, which fix x, y and z: a₁ = (3.1708, 0.0000, 0.0000); a₂ = (-1.5854, 2.7460, 0.0000); a₃ = (0.0000, 0.0000, 12.4712). Each atom's number in VASP's tables for this cell (a supercell has its own), its site and its fractional coordinates are:

```
  1 S1    0.33333 0.66667 0.12481
  2 S1    0.66667 0.33333 0.62481
  3 S1    0.33333 0.66667 0.37519
  4 S1    0.66667 0.33333 0.87519
  5 W1    0.33333 0.66667 0.75000
  6 W1    0.66667 0.33333 0.25000
```

| Site | Atoms in the cell | Neighbours (within 1.2 times either atom's nearest, as they are or scaled by covalent radii, with no atom but hydrogen between; a cation among anions lists only those) |
| --- | --- | --- |
| S1 | 4 | 3 W at 2.41 Å |
| W1 | 2 | 6 S at 2.41 Å |

The main mesh makes the crystal repeat after at least 44.4 Å, with 784 k-points. On it r²SCAN-L's least direct gap is 1.86 eV. VASP's susceptibility, in 10⁻⁶ cm³ per mole of cells, and its tensors, in ppm, are:

```
Approximate magnetic susceptibility, vGv (10^-6 cm^3/mole)
     1       -130.720522          0.000000          0.000000
     2          0.000000       -130.724030          0.000000
     3          0.000000         -0.000000       -232.949569

CSA tensor (J. Mason, Solid State Nucl. Magn. Reson. 2, 285 (1993))
  for chemical shielding  (including the isotropic core contribution)
  BDIR labels direction of applied magnetic field (i.e. B0)
  For BDIR==1, B0 along x-axis, etc.
  Induced field listed along cartesian directions for each BDIR
 ------------------------------------------------------------------------------------------
                 EXCLUDING G=0 CONTRIBUTION              INCLUDING G=0 CONTRIBUTION
 ------------------------------------------------------------------------------------------
  ion  BDIR            X           Y           Z                X           Y           Z
          (   iso_shield        span        skew ) (   iso_shield        span        skew )
 ------------------------------------------------------------------------------------------
    1     1     450.9872      0.0000     -0.0000         472.1045      0.0000     -0.0000
          2       0.0000    450.9175      0.0418           0.0000    472.0367      0.0418
          3       0.0000     -0.0655    338.0663           0.0000     -0.0655    372.1222
          (     413.3236    112.9209     -0.9988 ) (     438.7545     99.9824     -0.9986 )
    2     1     450.9872      0.0000      0.0000         472.1045      0.0000      0.0000
          2       0.0000    450.9175     -0.0418           0.0000    472.0367     -0.0418
          3      -0.0000      0.0655    338.0663          -0.0000      0.0655    372.1222
          (     413.3236    112.9209     -0.9988 ) (     438.7545     99.9824     -0.9986 )
    3     1     450.9872      0.0000      0.0000         472.1045      0.0000      0.0000
          2       0.0000    450.9175     -0.0418           0.0000    472.0367     -0.0418
          3      -0.0000      0.0655    338.0663          -0.0000      0.0655    372.1222
          (     413.3236    112.9209     -0.9988 ) (     438.7545     99.9824     -0.9986 )
    4     1     450.9872      0.0000     -0.0000         472.1045      0.0000     -0.0000
          2       0.0000    450.9175      0.0418           0.0000    472.0367      0.0418
          3       0.0000     -0.0655    338.0663           0.0000     -0.0655    372.1222
          (     413.3236    112.9209     -0.9988 ) (     438.7545     99.9824     -0.9986 )
    5     1    2770.5247      0.0000      0.0000        2791.6421      0.0000      0.0000
          2       0.0000   2770.4996      0.0000           0.0000   2791.6188      0.0000
          3      -0.0000      0.0000   4879.0004          -0.0000      0.0000   4913.0563
          (    3473.3416   2108.5008      1.0000 ) (    3498.7724   2121.4375      1.0000 )
    6     1    2770.5247      0.0000      0.0000        2791.6421      0.0000      0.0000
          2       0.0000   2770.4996      0.0000           0.0000   2791.6188      0.0000
          3      -0.0000      0.0000   4879.0004          -0.0000      0.0000   4913.0563
          (    3473.3416   2108.5008      1.0000 ) (    3498.7724   2121.4375      1.0000 )
```

The susceptibility's mean is -164.8. For a cell of 108.6 Å³ that is -2.520×10⁻⁶ by volume, so the sample's own field adds −(8π/3) × (-2.520) = 21.11 ppm. Atom 1's tensor without that term has the diagonal 450.99, 450.92, 338.07, whose mean is 413.32. With the term, and averaged over like atoms, S1 has 434.44 ppm. Like atoms differ by at most 0.00 ppm before they are averaged.

| Site | σ₁₁ | σ₂₂ | σ₃₃ | Isotropic |
| --- | --- | --- | --- | --- |
| S1 | 367.9 | 467.7 | 467.7 | 434.4 |
| W1 | 2787.3 | 2787.3 | 4908.8 | 3494.5 |

The coarser mesh makes the crystal repeat after at least 31.7 Å, with 300 k-points. On it r²SCAN-L's least direct gap is 1.90 eV. VASP's susceptibility, in 10⁻⁶ cm³ per mole of cells, and its tensors, in ppm, are:

```
Approximate magnetic susceptibility, vGv (10^-6 cm^3/mole)
     1       -130.844524          0.000000          0.000000
     2          0.000000       -130.518168          0.000000
     3          0.000000         -0.000000       -240.847284

CSA tensor (J. Mason, Solid State Nucl. Magn. Reson. 2, 285 (1993))
  for chemical shielding  (including the isotropic core contribution)
  BDIR labels direction of applied magnetic field (i.e. B0)
  For BDIR==1, B0 along x-axis, etc.
  Induced field listed along cartesian directions for each BDIR
 ------------------------------------------------------------------------------------------
                 EXCLUDING G=0 CONTRIBUTION              INCLUDING G=0 CONTRIBUTION
 ------------------------------------------------------------------------------------------
  ion  BDIR            X           Y           Z                X           Y           Z
          (   iso_shield        span        skew ) (   iso_shield        span        skew )
 ------------------------------------------------------------------------------------------
    1     1     450.5678      0.0000      0.0000         471.6895      0.0000      0.0000
          2       0.0000    451.0439     -0.2153           0.0000    472.1463     -0.2153
          3      -0.0000      1.2147    339.1464          -0.0000      1.2147    374.1945
          (     413.5860    111.9020     -0.9915 ) (     439.3434     97.9568     -0.9906 )
    2     1     450.5678      0.0000     -0.0000         471.6895      0.0000     -0.0000
          2       0.0000    451.0439      0.2153           0.0000    472.1463      0.2153
          3       0.0000     -1.2147    339.1464           0.0000     -1.2147    374.1945
          (     413.5860    111.9020     -0.9915 ) (     439.3434     97.9568     -0.9906 )
    3     1     450.5678      0.0000     -0.0000         471.6895      0.0000     -0.0000
          2       0.0000    451.0439      0.2153           0.0000    472.1463      0.2153
          3       0.0000     -1.2147    339.1464           0.0000     -1.2147    374.1945
          (     413.5860    111.9020     -0.9915 ) (     439.3434     97.9568     -0.9906 )
    4     1     450.5678      0.0000      0.0000         471.6895      0.0000      0.0000
          2       0.0000    451.0439     -0.2153           0.0000    472.1463     -0.2153
          3      -0.0000      1.2147    339.1464          -0.0000      1.2147    374.1945
          (     413.5860    111.9020     -0.9915 ) (     439.3434     97.9568     -0.9906 )
    5     1    2772.0968      0.0000     -0.0000        2793.2185      0.0000     -0.0000
          2       0.0000   2769.1463      0.0000           0.0000   2790.2486      0.0000
          3       0.0000      0.0000   4900.5068           0.0000      0.0000   4935.5549
          (    3480.5833   2131.3605      0.9972 ) (    3506.3407   2145.3063      0.9972 )
    6     1    2772.0968      0.0000     -0.0000        2793.2185      0.0000     -0.0000
          2       0.0000   2769.1463      0.0000           0.0000   2790.2486      0.0000
          3       0.0000      0.0000   4900.5068           0.0000      0.0000   4935.5549
          (    3480.5833   2131.3605      0.9972 ) (    3506.3407   2145.3063      0.9972 )
```

The susceptibility's mean is -167.4. For a cell of 108.6 Å³ that is -2.560×10⁻⁶ by volume, so the sample's own field adds −(8π/3) × (-2.560) = 21.45 ppm. Atom 1's tensor without that term has the diagonal 450.57, 451.04, 339.15, whose mean is 413.59. With the term, and averaged over like atoms, S1 has 435.03 ppm. Like atoms differ by at most 0.00 ppm before they are averaged.

| Site | σ₁₁ | σ₂₂ | σ₃₃ | Isotropic |
| --- | --- | --- | --- | --- |
| S1 | 370.0 | 467.5 | 467.5 | 435.0 |
| W1 | 2787.4 | 2787.4 | 4931.4 | 3502.0 |

| Site | Atoms | Isotropic shielding (ppm) | Span (ppm) | Skew |
| --- | --- | --- | --- | --- |
| S1 | 4 | 434.4 ± 0.6 | 99.8 ± 2.2 | -1.00 |
| W1 | 2 | 3494.5 ± 7.6 | 2121.6 ± 22.4 | +1.00 |

### Sb2S3, a competing phase

Within 0.02 Å its space group is Pnma, and its cell of 20 atoms has these vectors in Å, which fix x, y and z: a₁ = (0.0000, 3.8445, 0.0000); a₂ = (0.0000, 0.0000, 11.2084); a₃ = (11.4760, 0.0000, 0.0000). Each atom's number in VASP's tables for this cell (a supercell has its own), its site and its fractional coordinates are:

```
  1 S1    0.75000 0.93909 0.12403
  2 S1    0.25000 0.43909 0.37597
  3 S2    0.25000 0.69084 0.20503
  4 S2    0.75000 0.19084 0.29497
  5 S3    0.75000 0.62273 0.95060
  6 S3    0.25000 0.12273 0.54940
  7 S1    0.25000 0.06091 0.87597
  8 S1    0.75000 0.56091 0.62403
  9 S2    0.75000 0.30916 0.79497
 10 S2    0.25000 0.80916 0.70503
 11 S3    0.25000 0.37727 0.04940
 12 S3    0.75000 0.87727 0.45060
 13 Sb1   0.25000 0.82656 0.02892
 14 Sb1   0.75000 0.32656 0.47108
 15 Sb2   0.75000 0.53471 0.14776
 16 Sb2   0.25000 0.03471 0.35224
 17 Sb1   0.75000 0.17344 0.97108
 18 Sb1   0.25000 0.67344 0.52892
 19 Sb2   0.25000 0.46529 0.85224
 20 Sb2   0.75000 0.96529 0.64776
```

| Site | Atoms in the cell | Neighbours (within 1.2 times either atom's nearest, as they are or scaled by covalent radii, with no atom but hydrogen between; a cation among anions lists only those) |
| --- | --- | --- |
| S1 | 4 | 2 Sb at 2.55 Å |
| S2 | 4 | 3 Sb at 2.53–2.68 Å |
| S3 | 4 | 1 Sb at 2.47 Å; 2 Sb at 2.84 Å |
| Sb1 | 4 | 3 S at 2.53–2.55 Å |
| Sb2 | 4 | 5 S at 2.47–2.84 Å |

The main mesh makes the crystal repeat after at least 38.4 Å, with 160 k-points. On it r²SCAN-L's least direct gap is 1.70 eV. VASP's susceptibility, in 10⁻⁶ cm³ per mole of cells, and its tensors, in ppm, are:

```
Approximate magnetic susceptibility, vGv (10^-6 cm^3/mole)
     1       -248.151614          0.000000          0.000000
     2          0.000000       -277.259043         -0.000000
     3          0.000000          0.000000       -266.386707

CSA tensor (J. Mason, Solid State Nucl. Magn. Reson. 2, 285 (1993))
  for chemical shielding  (including the isotropic core contribution)
  BDIR labels direction of applied magnetic field (i.e. B0)
  For BDIR==1, B0 along x-axis, etc.
  Induced field listed along cartesian directions for each BDIR
 ------------------------------------------------------------------------------------------
                 EXCLUDING G=0 CONTRIBUTION              INCLUDING G=0 CONTRIBUTION
 ------------------------------------------------------------------------------------------
  ion  BDIR            X           Y           Z                X           Y           Z
          (   iso_shield        span        skew ) (   iso_shield        span        skew )
 ------------------------------------------------------------------------------------------
    1     1     428.4607      0.0000    -44.1161         437.8080      0.0000    -44.1161
          2       0.0000    460.9379      0.0000           0.0000    471.2643     -0.0000
          3      -9.8290      0.0000    391.5471          -9.8290      0.0000    401.5461
          (     426.9819     83.6169     -0.5635 ) (     436.8728     84.0873     -0.5460 )
    2     1     428.4607     -0.0000     44.1161         437.8080     -0.0000     44.1161
          2      -0.0000    460.9379     -0.0000          -0.0000    471.2643     -0.0000
          3       9.8290      0.0000    391.5471           9.8290      0.0000    401.5461
          (     426.9819     83.6169     -0.5635 ) (     436.8728     84.0873     -0.5460 )
    3     1     427.6395      0.0000    -14.7163         436.9869      0.0000    -14.7163
          2      -0.0000    367.9552      0.0000          -0.0000    378.2816      0.0000
          3     -40.9792     -0.0000    441.3599         -40.9792     -0.0000    451.3589
          (     412.3182     95.2248      0.2047 ) (     422.2091     94.6513      0.2154 )
    4     1     427.6395     -0.0000     14.7163         436.9869     -0.0000     14.7163
          2       0.0000    367.9552      0.0000           0.0000    378.2816      0.0000
          3      40.9792      0.0000    441.3599          40.9792      0.0000    451.3589
          (     412.3182     95.2248      0.2047 ) (     422.2091     94.6513      0.2154 )
    5     1     634.9749      0.0000    -48.3713         644.3223      0.0000    -48.3713
          2      -0.0000    542.6301      0.0000          -0.0000    552.9565      0.0000
          3     -30.7883      0.0000    532.7857         -30.7883      0.0000    542.7847
          (     570.1303    129.2628      0.6382 ) (     580.0212    128.7483      0.6306 )
    6     1     634.9749      0.0000     48.3713         644.3223      0.0000     48.3713
          2      -0.0000    542.6301      0.0000          -0.0000    552.9565     -0.0000
          3      30.7883      0.0000    532.7857          30.7883      0.0000    542.7847
          (     570.1303    129.2628      0.6382 ) (     580.0212    128.7483      0.6306 )
    7     1     428.4607      0.0000    -44.1161         437.8080      0.0000    -44.1161
          2       0.0000    460.9379     -0.0000           0.0000    471.2643     -0.0000
          3      -9.8290      0.0000    391.5471          -9.8290      0.0000    401.5461
          (     426.9819     83.6169     -0.5635 ) (     436.8728     84.0873     -0.5460 )
    8     1     428.4607      0.0000     44.1161         437.8080      0.0000     44.1161
          2      -0.0000    460.9379      0.0000          -0.0000    471.2643      0.0000
          3       9.8290      0.0000    391.5471           9.8290      0.0000    401.5461
          (     426.9819     83.6169     -0.5635 ) (     436.8728     84.0873     -0.5460 )
    9     1     427.6395     -0.0000    -14.7163         436.9869     -0.0000    -14.7163
          2      -0.0000    367.9552      0.0000          -0.0000    378.2816      0.0000
          3     -40.9792     -0.0000    441.3599         -40.9792     -0.0000    451.3589
          (     412.3182     95.2248      0.2047 ) (     422.2091     94.6513      0.2154 )
   10     1     427.6395     -0.0000     14.7163         436.9869     -0.0000     14.7163
          2      -0.0000    367.9552      0.0000          -0.0000    378.2816      0.0000
          3      40.9792      0.0000    441.3599          40.9792      0.0000    451.3589
          (     412.3182     95.2248      0.2047 ) (     422.2091     94.6513      0.2154 )
   11     1     634.9749      0.0000    -48.3713         644.3223      0.0000    -48.3713
          2      -0.0000    542.6301      0.0000          -0.0000    552.9565      0.0000
          3     -30.7883      0.0000    532.7857         -30.7883      0.0000    542.7847
          (     570.1303    129.2628      0.6382 ) (     580.0212    128.7483      0.6306 )
   12     1     634.9749      0.0000     48.3713         644.3223      0.0000     48.3713
          2      -0.0000    542.6301      0.0000          -0.0000    552.9565     -0.0000
          3      30.7883      0.0000    532.7857          30.7883      0.0000    542.7847
          (     570.1303    129.2628      0.6382 ) (     580.0212    128.7483      0.6306 )
   13     1    2413.4637      0.0000    263.0998        2422.8111      0.0000    263.0998
          2       0.0000   2377.1027      0.0000           0.0000   2387.4291     -0.0000
          3     363.4240      0.0000   2098.3792         363.4240      0.0000   2108.3782
          (    2296.3152    701.2919     -0.3456 ) (    2306.2061    700.9994     -0.3476 )
   14     1    2413.4637      0.0000   -263.0998        2422.8111      0.0000   -263.0998
          2       0.0000   2377.1027      0.0000           0.0000   2387.4291      0.0000
          3    -363.4240      0.0000   2098.3792        -363.4240      0.0000   2108.3782
          (    2296.3152    701.2919     -0.3456 ) (    2306.2061    700.9994     -0.3476 )
   15     1    2426.2394      0.0000     30.7993        2435.5867      0.0000     30.7993
          2       0.0000   2648.4986     -0.0000           0.0000   2658.8250     -0.0000
          3      78.8529      0.0000   2669.0122          78.8529      0.0000   2679.0112
          (    2581.2501    266.3875     -0.7573 ) (    2591.1410    266.9814     -0.7605 )
   16     1    2426.2394     -0.0000    -30.7993        2435.5867     -0.0000    -30.7993
          2      -0.0000   2648.4986      0.0000          -0.0000   2658.8250      0.0000
          3     -78.8529      0.0000   2669.0122         -78.8529      0.0000   2679.0112
          (    2581.2501    266.3875     -0.7573 ) (    2591.1410    266.9814     -0.7605 )
   17     1    2413.4637      0.0000    263.0998        2422.8111      0.0000    263.0998
          2       0.0000   2377.1027      0.0000           0.0000   2387.4291     -0.0000
          3     363.4240      0.0000   2098.3792         363.4240      0.0000   2108.3782
          (    2296.3152    701.2919     -0.3456 ) (    2306.2061    700.9994     -0.3476 )
   18     1    2413.4637      0.0000   -263.0998        2422.8111      0.0000   -263.0998
          2       0.0000   2377.1027      0.0000           0.0000   2387.4291      0.0000
          3    -363.4240      0.0000   2098.3792        -363.4240      0.0000   2108.3782
          (    2296.3152    701.2919     -0.3456 ) (    2306.2061    700.9994     -0.3476 )
   19     1    2426.2394      0.0000     30.7993        2435.5867      0.0000     30.7993
          2      -0.0000   2648.4986      0.0000          -0.0000   2658.8250      0.0000
          3      78.8529      0.0000   2669.0122          78.8529      0.0000   2679.0112
          (    2581.2501    266.3875     -0.7573 ) (    2591.1410    266.9814     -0.7605 )
   20     1    2426.2394      0.0000    -30.7993        2435.5867      0.0000    -30.7993
          2       0.0000   2648.4986     -0.0000           0.0000   2658.8250     -0.0000
          3     -78.8529      0.0000   2669.0122         -78.8529      0.0000   2679.0112
          (    2581.2501    266.3875     -0.7573 ) (    2591.1410    266.9814     -0.7605 )
```

The susceptibility's mean is -263.9. For a cell of 494.5 Å³ that is -0.886×10⁻⁶ by volume, so the sample's own field adds −(8π/3) × (-0.886) = 7.42 ppm. Atom 1's tensor without that term has the diagonal 428.46, 460.94, 391.55, whose mean is 426.98. With the term, and averaged over like atoms, S1 has 434.41 ppm. Like atoms differ by at most 0.00 ppm before they are averaged.

| Site | σ₁₁ | σ₂₂ | σ₃₃ | Isotropic |
| --- | --- | --- | --- | --- |
| S1 | 384.7 | 449.8 | 468.7 | 434.4 |
| S2 | 375.8 | 413.0 | 470.5 | 419.7 |
| S3 | 526.7 | 550.4 | 655.5 | 577.6 |
| Sb1 | 1912.6 | 2384.9 | 2613.7 | 2303.7 |
| Sb2 | 2421.4 | 2656.3 | 2688.3 | 2588.7 |

The coarser mesh makes the crystal repeat after at least 30.8 Å, with 72 k-points. On it r²SCAN-L's least direct gap is 1.76 eV. VASP's susceptibility, in 10⁻⁶ cm³ per mole of cells, and its tensors, in ppm, are:

```
Approximate magnetic susceptibility, vGv (10^-6 cm^3/mole)
     1       -208.890783          0.000000          0.000000
     2          0.000000       -277.651444         -0.000000
     3          0.000000          0.000000       -252.764192

CSA tensor (J. Mason, Solid State Nucl. Magn. Reson. 2, 285 (1993))
  for chemical shielding  (including the isotropic core contribution)
  BDIR labels direction of applied magnetic field (i.e. B0)
  For BDIR==1, B0 along x-axis, etc.
  Induced field listed along cartesian directions for each BDIR
 ------------------------------------------------------------------------------------------
                 EXCLUDING G=0 CONTRIBUTION              INCLUDING G=0 CONTRIBUTION
 ------------------------------------------------------------------------------------------
  ion  BDIR            X           Y           Z                X           Y           Z
          (   iso_shield        span        skew ) (   iso_shield        span        skew )
 ------------------------------------------------------------------------------------------
    1     1     520.9546      0.0000    -93.1128         528.9553      0.0000    -93.1128
          2       0.0000    463.5333      0.0000           0.0000    473.8812      0.0000
          3     -33.8248      0.0000    416.7469         -33.8248      0.0000    426.2909
          (     467.0783    164.2328      0.0648 ) (     476.3758    163.2579      0.0458 )
    2     1     520.9546      0.0000     93.1128         528.9553      0.0000     93.1128
          2       0.0000    463.5333      0.0000           0.0000    473.8812      0.0000
          3      33.8248      0.0000    416.7469          33.8248      0.0000    426.2909
          (     467.0783    164.2328      0.0648 ) (     476.3758    163.2579      0.0458 )
    3     1     446.0198      0.0000    -22.6864         454.0205      0.0000    -22.6864
          2       0.0000    369.7736     -0.0000           0.0000    380.1215     -0.0000
          3     -65.3165     -0.0000    445.7863         -65.3165     -0.0000    455.3304
          (     420.5266    120.1311      0.4651 ) (     429.8241    118.5603      0.4847 )
    4     1     446.0198      0.0000     22.6864         454.0205      0.0000     22.6864
          2      -0.0000    369.7736     -0.0000          -0.0000    380.1215     -0.0000
          3      65.3165      0.0000    445.7863          65.3165      0.0000    455.3304
          (     420.5266    120.1311      0.4651 ) (     429.8241    118.5603      0.4847 )
    5     1     664.4807     -0.0000    -60.6637         672.4814     -0.0000    -60.6637
          2      -0.0000    542.8478      0.0000          -0.0000    553.1957      0.0000
          3     -32.6499      0.0000    536.3777         -32.6499      0.0000    545.9217
          (     581.2354    158.4860      0.7266 ) (     590.5329    157.2411      0.7124 )
    6     1     664.4807      0.0000     60.6637         672.4814      0.0000     60.6637
          2       0.0000    542.8478      0.0000           0.0000    553.1957      0.0000
          3      32.6499      0.0000    536.3777          32.6499      0.0000    545.9217
          (     581.2354    158.4860      0.7266 ) (     590.5329    157.2411      0.7124 )
    7     1     520.9546      0.0000    -93.1128         528.9553      0.0000    -93.1128
          2       0.0000    463.5333      0.0000           0.0000    473.8812      0.0000
          3     -33.8248      0.0000    416.7469         -33.8248      0.0000    426.2909
          (     467.0783    164.2328      0.0648 ) (     476.3758    163.2579      0.0458 )
    8     1     520.9546     -0.0000     93.1128         528.9553     -0.0000     93.1128
          2       0.0000    463.5333     -0.0000           0.0000    473.8812     -0.0000
          3      33.8248     -0.0000    416.7469          33.8248     -0.0000    426.2909
          (     467.0783    164.2328      0.0648 ) (     476.3758    163.2579      0.0458 )
    9     1     446.0198      0.0000    -22.6864         454.0205      0.0000    -22.6864
          2       0.0000    369.7736     -0.0000           0.0000    380.1215     -0.0000
          3     -65.3165     -0.0000    445.7863         -65.3165     -0.0000    455.3304
          (     420.5266    120.1311      0.4651 ) (     429.8241    118.5603      0.4847 )
   10     1     446.0198     -0.0000     22.6864         454.0205     -0.0000     22.6864
          2      -0.0000    369.7736     -0.0000          -0.0000    380.1215     -0.0000
          3      65.3165      0.0000    445.7863          65.3165      0.0000    455.3304
          (     420.5266    120.1311      0.4651 ) (     429.8241    118.5603      0.4847 )
   11     1     664.4807      0.0000    -60.6637         672.4814      0.0000    -60.6637
          2       0.0000    542.8478      0.0000           0.0000    553.1957      0.0000
          3     -32.6499      0.0000    536.3777         -32.6499      0.0000    545.9217
          (     581.2354    158.4860      0.7266 ) (     590.5329    157.2411      0.7124 )
   12     1     664.4807      0.0000     60.6637         672.4814      0.0000     60.6637
          2       0.0000    542.8478      0.0000           0.0000    553.1957      0.0000
          3      32.6499      0.0000    536.3777          32.6499      0.0000    545.9217
          (     581.2354    158.4860      0.7266 ) (     590.5329    157.2411      0.7124 )
   13     1    2419.7659      0.0000    264.9959        2427.7666      0.0000    264.9959
          2      -0.0000   2376.9845     -0.0000          -0.0000   2387.3324     -0.0000
          3     354.4179      0.0000   2107.3911         354.4179      0.0000   2116.9351
          (    2301.3805    693.7229     -0.3269 ) (    2310.6780    693.0293     -0.3318 )
   14     1    2419.7659      0.0000   -264.9959        2427.7666      0.0000   -264.9959
          2      -0.0000   2376.9845      0.0000          -0.0000   2387.3324      0.0000
          3    -354.4179     -0.0000   2107.3911        -354.4179     -0.0000   2116.9351
          (    2301.3805    693.7229     -0.3269 ) (    2310.6780    693.0293     -0.3318 )
   15     1    2430.9147     -0.0000     30.7535        2438.9154     -0.0000     30.7535
          2      -0.0000   2648.3649      0.0000          -0.0000   2658.7128      0.0000
          3      75.0110      0.0000   2665.2703          75.0110      0.0000   2674.8143
          (    2581.5166    257.1160     -0.7800 ) (    2590.8141    258.5235     -0.7879 )
   16     1    2430.9147     -0.0000    -30.7535        2438.9154     -0.0000    -30.7535
          2       0.0000   2648.3649     -0.0000           0.0000   2658.7128     -0.0000
          3     -75.0110     -0.0000   2665.2703         -75.0110     -0.0000   2674.8143
          (    2581.5166    257.1160     -0.7800 ) (    2590.8141    258.5235     -0.7879 )
   17     1    2419.7659     -0.0000    264.9959        2427.7666     -0.0000    264.9959
          2      -0.0000   2376.9845     -0.0000          -0.0000   2387.3324     -0.0000
          3     354.4179      0.0000   2107.3911         354.4179      0.0000   2116.9351
          (    2301.3805    693.7229     -0.3269 ) (    2310.6780    693.0293     -0.3318 )
   18     1    2419.7659      0.0000   -264.9959        2427.7666      0.0000   -264.9959
          2      -0.0000   2376.9845      0.0000          -0.0000   2387.3324      0.0000
          3    -354.4179     -0.0000   2107.3911        -354.4179     -0.0000   2116.9351
          (    2301.3805    693.7229     -0.3269 ) (    2310.6780    693.0293     -0.3318 )
   19     1    2430.9147      0.0000     30.7535        2438.9154      0.0000     30.7535
          2      -0.0000   2648.3649      0.0000          -0.0000   2658.7128      0.0000
          3      75.0110     -0.0000   2665.2703          75.0110     -0.0000   2674.8143
          (    2581.5166    257.1160     -0.7800 ) (    2590.8141    258.5235     -0.7879 )
   20     1    2430.9147      0.0000    -30.7535        2438.9154      0.0000    -30.7535
          2       0.0000   2648.3649     -0.0000           0.0000   2658.7128     -0.0000
          3     -75.0110      0.0000   2665.2703         -75.0110      0.0000   2674.8143
          (    2581.5166    257.1160     -0.7800 ) (    2590.8141    258.5235     -0.7879 )
```

The susceptibility's mean is -246.4. For a cell of 494.5 Å³ that is -0.828×10⁻⁶ by volume, so the sample's own field adds −(8π/3) × (-0.828) = 6.93 ppm. Atom 1's tensor without that term has the diagonal 520.95, 463.53, 416.75, whose mean is 467.08. With the term, and averaged over like atoms, S1 has 474.01 ppm. Like atoms differ by at most 0.00 ppm before they are averaged.

| Site | σ₁₁ | σ₂₂ | σ₃₃ | Isotropic |
| --- | --- | --- | --- | --- |
| S1 | 393.6 | 471.3 | 557.1 | 474.0 |
| S2 | 377.6 | 408.4 | 496.4 | 427.5 |
| S3 | 528.2 | 550.7 | 685.7 | 588.2 |
| Sb1 | 1923.5 | 2384.8 | 2616.7 | 2308.3 |
| Sb2 | 2425.5 | 2656.2 | 2683.7 | 2588.4 |

| Site | Atoms | Isotropic shielding (ppm) | Span (ppm) | Skew |
| --- | --- | --- | --- | --- |
| S1 | 4 | 434.4 ± 39.6 | 84.0 ± 79.4 | -0.55 |
| S2 | 4 | 419.7 ± 7.7 | 94.7 ± 24.1 | +0.21 |
| S3 | 4 | 577.6 ± 10.6 | 128.9 ± 28.6 | +0.63 |
| Sb1 | 4 | 2303.7 ± 4.6 | 701.1 ± 7.9 | -0.35 |
| Sb2 | 4 | 2588.7 ± 0.2 | 266.9 ± 8.6 | -0.76 |

### SbF3, a competing phase

Within 0.02 Å its space group is Ama2, and its cell of 8 atoms has these vectors in Å, which fix x, y and z: a₁ = (0.0000, 3.6495, 2.3664); a₂ = (0.0000, -3.6495, 2.3664); a₃ = (7.1920, 0.0000, 0.0000). Each atom's number in VASP's tables for this cell (a supercell has its own), its site and its fractional coordinates are:

```
  1 F1    0.60565 0.68277 0.25000
  2 F1    0.68277 0.60565 0.75000
  3 F2    0.42544 0.01425 0.57087
  4 F2    0.01425 0.42544 0.42913
  5 F2    0.42544 0.01425 0.92913
  6 F2    0.01425 0.42544 0.07087
  7 Sb1   0.21052 0.79964 0.25000
  8 Sb1   0.79964 0.21052 0.75000
```

| Site | Atoms in the cell | Neighbours (within 1.2 times either atom's nearest, as they are or scaled by covalent radii, with no atom but hydrogen between; a cation among anions lists only those) |
| --- | --- | --- |
| F1 | 2 | 1 Sb at 1.98 Å |
| F2 | 4 | 1 Sb at 1.98 Å |
| Sb1 | 2 | 3 F at 1.98–1.98 Å |

The main mesh makes the crystal repeat after at least 28.4 Å, with 192 k-points. On it r²SCAN-L's least direct gap is 5.34 eV. VASP's susceptibility, in 10⁻⁶ cm³ per mole of cells, and its tensors, in ppm, are:

```
Approximate magnetic susceptibility, vGv (10^-6 cm^3/mole)
     1        -57.003774          0.000000          0.000000
     2          0.000000        -59.422004          0.000000
     3          0.000000          0.000000        -55.489671

CSA tensor (J. Mason, Solid State Nucl. Magn. Reson. 2, 285 (1993))
  for chemical shielding  (including the isotropic core contribution)
  BDIR labels direction of applied magnetic field (i.e. B0)
  For BDIR==1, B0 along x-axis, etc.
  Induced field listed along cartesian directions for each BDIR
 ------------------------------------------------------------------------------------------
                 EXCLUDING G=0 CONTRIBUTION              INCLUDING G=0 CONTRIBUTION
 ------------------------------------------------------------------------------------------
  ion  BDIR            X           Y           Z                X           Y           Z
          (   iso_shield        span        skew ) (   iso_shield        span        skew )
 ------------------------------------------------------------------------------------------
    1     1     131.6553      0.0000      0.0000         138.9737      0.0000      0.0000
          2       0.0000    294.0632     75.3845           0.0000    301.5757     75.3845
          3       0.0000     72.0929    146.6430           0.0000     72.0929    153.8957
          (     190.7872    208.5241      0.8507 ) (     198.1484    208.7078      0.8506 )
    2     1     131.6553      0.0000      0.0000         138.9737      0.0000      0.0000
          2       0.0000    294.0632    -75.3845           0.0000    301.5757    -75.3845
          3      -0.0000    -72.0929    146.6430          -0.0000    -72.0929    153.8957
          (     190.7872    208.5241      0.8507 ) (     198.1484    208.7078      0.8506 )
    3     1     216.1350     52.0658     80.2281         223.4535     52.0658     80.2281
          2      53.9578    124.8748     48.9122          53.9578    132.3872     48.9122
          3      80.7546     49.3497    206.9354          80.7546     49.3497    214.1882
          (     182.6484    221.0969      0.7018 ) (     190.0096    220.9264      0.7034 )
    4     1     216.1350     52.0658    -80.2281         223.4535     52.0658    -80.2281
          2      53.9578    124.8748    -48.9122          53.9578    132.3872    -48.9122
          3     -80.7546    -49.3497    206.9354         -80.7546    -49.3497    214.1882
          (     182.6484    221.0969      0.7018 ) (     190.0096    220.9264      0.7034 )
    5     1     216.1350    -52.0658    -80.2281         223.4535    -52.0658    -80.2281
          2     -53.9578    124.8748     48.9122         -53.9578    132.3872     48.9122
          3     -80.7546     49.3497    206.9354         -80.7546     49.3497    214.1882
          (     182.6484    221.0969      0.7018 ) (     190.0096    220.9264      0.7034 )
    6     1     216.1350    -52.0658     80.2281         223.4535    -52.0658     80.2281
          2     -53.9578    124.8748    -48.9122         -53.9578    132.3872    -48.9122
          3      80.7546    -49.3497    206.9354          80.7546    -49.3497    214.1882
          (     182.6484    221.0969      0.7018 ) (     190.0096    220.9264      0.7034 )
    7     1    2658.1266      0.0000      0.0000        2665.4450      0.0000      0.0000
          2       0.0000   3203.7262   -331.0719           0.0000   3211.2386   -331.0719
          3       0.0000   -330.1317   2927.8865           0.0000   -330.1317   2935.1392
          (    2929.9131    765.8968      0.8708 ) (    2937.2743    766.0109      0.8708 )
    8     1    2658.1266      0.0000      0.0000        2665.4450      0.0000      0.0000
          2      -0.0000   3203.7262    331.0719          -0.0000   3211.2386    331.0719
          3       0.0000    330.1317   2927.8865           0.0000    330.1317   2935.1392
          (    2929.9131    765.8968      0.8708 ) (    2937.2743    766.0109      0.8708 )
```

The susceptibility's mean is -57.3. For a cell of 124.2 Å³ that is -0.766×10⁻⁶ by volume, so the sample's own field adds −(8π/3) × (-0.766) = 6.42 ppm. Atom 1's tensor without that term has the diagonal 131.66, 294.06, 146.64, whose mean is 190.79. With the term, and averaged over like atoms, F1 has 197.20 ppm. Like atoms differ by at most 0.00 ppm before they are averaged.

| Site | σ₁₁ | σ₂₂ | σ₃₃ | Isotropic |
| --- | --- | --- | --- | --- |
| F1 | 122.4 | 138.0 | 331.2 | 197.2 |
| F2 | 104.6 | 137.2 | 325.4 | 189.1 |
| Sb1 | 2664.5 | 2713.9 | 3430.5 | 2936.3 |

The coarser mesh makes the crystal repeat after at least 18.9 Å, with 72 k-points. On it r²SCAN-L's least direct gap is 5.34 eV. VASP's susceptibility, in 10⁻⁶ cm³ per mole of cells, and its tensors, in ppm, are:

```
Approximate magnetic susceptibility, vGv (10^-6 cm^3/mole)
     1        -56.650244          0.000000          0.000000
     2          0.000000        -59.673961          0.000000
     3          0.000000          0.000000        -55.712003

CSA tensor (J. Mason, Solid State Nucl. Magn. Reson. 2, 285 (1993))
  for chemical shielding  (including the isotropic core contribution)
  BDIR labels direction of applied magnetic field (i.e. B0)
  For BDIR==1, B0 along x-axis, etc.
  Induced field listed along cartesian directions for each BDIR
 ------------------------------------------------------------------------------------------
                 EXCLUDING G=0 CONTRIBUTION              INCLUDING G=0 CONTRIBUTION
 ------------------------------------------------------------------------------------------
  ion  BDIR            X           Y           Z                X           Y           Z
          (   iso_shield        span        skew ) (   iso_shield        span        skew )
 ------------------------------------------------------------------------------------------
    1     1     131.6792      0.0000      0.0000         138.9691      0.0000      0.0000
          2       0.0000    294.0540     75.3117           0.0000    301.6059     75.3117
          3       0.0000     71.9456    146.6066           0.0000     71.9456    153.9039
          (     190.7799    208.3877      0.8508 ) (     198.1596    208.5680      0.8514 )
    2     1     131.6792     -0.0000      0.0000         138.9691     -0.0000      0.0000
          2       0.0000    294.0540    -75.3117           0.0000    301.6059    -75.3117
          3       0.0000    -71.9456    146.6066           0.0000    -71.9456    153.9039
          (     190.7799    208.3877      0.8508 ) (     198.1596    208.5680      0.8514 )
    3     1     216.1554     52.0685     80.1783         223.4453     52.0685     80.1783
          2      53.9426    125.0115     48.7460          53.9426    132.5635     48.7460
          3      80.7335     49.3577    206.8787          80.7335     49.3577    214.1760
          (     182.6819    220.8791      0.7027 ) (     190.0616    220.6837      0.7045 )
    4     1     216.1554     52.0685    -80.1783         223.4453     52.0685    -80.1783
          2      53.9426    125.0115    -48.7460          53.9426    132.5635    -48.7460
          3     -80.7335    -49.3577    206.8787         -80.7335    -49.3577    214.1760
          (     182.6819    220.8791      0.7027 ) (     190.0616    220.6837      0.7045 )
    5     1     216.1554    -52.0685    -80.1783         223.4453    -52.0685    -80.1783
          2     -53.9426    125.0115     48.7460         -53.9426    132.5635     48.7460
          3     -80.7335     49.3577    206.8787         -80.7335     49.3577    214.1760
          (     182.6819    220.8791      0.7027 ) (     190.0616    220.6837      0.7045 )
    6     1     216.1554    -52.0685     80.1783         223.4453    -52.0685     80.1783
          2     -53.9426    125.0115    -48.7460         -53.9426    132.5635    -48.7460
          3      80.7335    -49.3577    206.8787          80.7335    -49.3577    214.1760
          (     182.6819    220.8791      0.7027 ) (     190.0616    220.6837      0.7045 )
    7     1    2658.3559      0.0000      0.0000        2665.6458      0.0000      0.0000
          2       0.0000   3204.9450   -330.1630           0.0000   3212.4969   -330.1630
          3      -0.0000   -330.0786   2927.6337          -0.0000   -330.0786   2934.9310
          (    2930.3115    765.9908      0.8698 ) (    2937.6912    766.1749      0.8696 )
    8     1    2658.3559      0.0000      0.0000        2665.6458      0.0000      0.0000
          2      -0.0000   3204.9450    330.1630          -0.0000   3212.4969    330.1630
          3       0.0000    330.0786   2927.6337           0.0000    330.0786   2934.9310
          (    2930.3115    765.9908      0.8698 ) (    2937.6912    766.1749      0.8696 )
```

The susceptibility's mean is -57.3. For a cell of 124.2 Å³ that is -0.767×10⁻⁶ by volume, so the sample's own field adds −(8π/3) × (-0.767) = 6.42 ppm. Atom 1's tensor without that term has the diagonal 131.68, 294.05, 146.61, whose mean is 190.78. With the term, and averaged over like atoms, F1 has 197.20 ppm. Like atoms differ by at most 0.00 ppm before they are averaged.

| Site | σ₁₁ | σ₂₂ | σ₃₃ | Isotropic |
| --- | --- | --- | --- | --- |
| F1 | 122.4 | 138.0 | 331.1 | 197.2 |
| F2 | 104.7 | 137.2 | 325.3 | 189.1 |
| Sb1 | 2664.7 | 2714.6 | 3430.9 | 2936.7 |

| Site | Atoms | Isotropic shielding (ppm) | Span (ppm) | Skew |
| --- | --- | --- | --- | --- |
| F1 | 2 | 197.2 ± <0.1 | 208.8 ± 0.1 | +0.85 |
| F2 | 4 | 189.1 ± <0.1 | 220.8 ± 0.2 | +0.70 |
| Sb1 | 2 | 2936.3 ± 0.4 | 766.0 ± 0.2 | +0.87 |

### S, a competing phase

Within 0.02 Å its space group is Fddd, and its cell of 32 atoms has these vectors in Å, which fix x, y and z: a₁ = (5.1719, 6.3598, 0.0000); a₂ = (-5.1719, 6.3598, 0.0000); a₃ = (5.1719, 0.0000, 12.1859). Each atom's number in VASP's tables for this cell (a supercell has its own), its site and its fractional coordinates are:

```
  1 S1    0.57673 0.76543 0.64919
  2 S1    0.88376 0.77408 0.35081
  3 S1    0.76543 0.57673 0.35081
  4 S1    0.77408 0.88376 0.64919
  5 S1    0.67327 0.48457 0.85081
  6 S1    0.36624 0.47593 0.14919
  7 S1    0.48457 0.67327 0.14919
  8 S1    0.47592 0.36624 0.85081
  9 S2    0.34425 0.93895 0.75614
 10 S2    0.81718 0.89961 0.24386
 11 S2    0.93895 0.34426 0.24386
 12 S2    0.89961 0.81719 0.75614
 13 S2    0.90574 0.31105 0.74386
 14 S2    0.43281 0.35039 0.25614
 15 S2    0.31105 0.90575 0.25614
 16 S2    0.35039 0.43282 0.74386
 17 S3    0.29894 0.88424 0.90219
 18 S3    0.01795 0.79887 0.09781
 19 S3    0.88424 0.29894 0.09781
 20 S3    0.79887 0.01795 0.90219
 21 S3    0.95106 0.36576 0.59781
 22 S3    0.23205 0.45113 0.40219
 23 S3    0.36576 0.95106 0.40219
 24 S3    0.45113 0.23205 0.59781
 25 S4    0.36991 0.05982 0.01094
 26 S4    0.95112 0.61915 0.98906
 27 S4    0.05982 0.36991 0.98906
 28 S4    0.61915 0.95112 0.01094
 29 S4    0.88009 0.19018 0.48906
 30 S4    0.29888 0.63085 0.51094
 31 S4    0.19018 0.88009 0.51094
 32 S4    0.63085 0.29888 0.48906
```

| Site | Atoms in the cell | Neighbours (within 1.2 times either atom's nearest, as they are or scaled by covalent radii, with no atom but hydrogen between; a cation among anions lists only those) |
| --- | --- | --- |
| S1 | 8 | 2 S at 2.05–2.06 Å |
| S2 | 8 | 2 S at 2.05 Å |
| S3 | 8 | 2 S at 2.05 Å |
| S4 | 8 | 2 S at 2.05 Å |

The main mesh makes the crystal repeat after at least 31 Å, with 72 k-points. On it r²SCAN-L's least direct gap is 2.37 eV. VASP's susceptibility, in 10⁻⁶ cm³ per mole of cells, and its tensors, in ppm, are:

```
Approximate magnetic susceptibility, vGv (10^-6 cm^3/mole)
     1       -419.978915          0.000000          0.000000
     2          0.000000       -391.902334          0.000000
     3          0.000000          0.000000       -366.855847

CSA tensor (J. Mason, Solid State Nucl. Magn. Reson. 2, 285 (1993))
  for chemical shielding  (including the isotropic core contribution)
  BDIR labels direction of applied magnetic field (i.e. B0)
  For BDIR==1, B0 along x-axis, etc.
  Induced field listed along cartesian directions for each BDIR
 ------------------------------------------------------------------------------------------
                 EXCLUDING G=0 CONTRIBUTION              INCLUDING G=0 CONTRIBUTION
 ------------------------------------------------------------------------------------------
  ion  BDIR            X           Y           Z                X           Y           Z
          (   iso_shield        span        skew ) (   iso_shield        span        skew )
 ------------------------------------------------------------------------------------------
    1     1     412.2834   -204.2074   -137.0291         422.0179   -204.2074   -137.0291
          2    -224.9818    415.5373     32.0186        -224.9818    424.7873     32.0186
          3    -185.0406     67.4884    139.7787        -185.0406     67.4884    148.6305
          (     322.5331    614.2693      0.4058 ) (     331.8119    614.6547      0.4055 )
    2     1     412.2834    204.2074    137.0291         422.0179    204.2074    137.0291
          2     224.9818    415.5373     32.0186         224.9818    424.7873     32.0186
          3     185.0406     67.4884    139.7787         185.0406     67.4884    148.6305
          (     322.5331    614.2693      0.4058 ) (     331.8119    614.6547      0.4055 )
    3     1     412.2834    204.2074   -137.0291         422.0179    204.2074   -137.0291
          2     224.9818    415.5373    -32.0186         224.9818    424.7873    -32.0186
          3    -185.0406    -67.4884    139.7787        -185.0406    -67.4884    148.6305
          (     322.5331    614.2693      0.4058 ) (     331.8119    614.6547      0.4055 )
    4     1     412.2834   -204.2074    137.0291         422.0179   -204.2074    137.0291
          2    -224.9818    415.5373    -32.0186        -224.9818    424.7873    -32.0186
          3     185.0406    -67.4884    139.7787         185.0406    -67.4884    148.6305
          (     322.5331    614.2693      0.4058 ) (     331.8119    614.6547      0.4055 )
    5     1     412.2834   -204.2074   -137.0291         422.0179   -204.2074   -137.0291
          2    -224.9818    415.5373     32.0186        -224.9818    424.7873     32.0186
          3    -185.0406     67.4884    139.7787        -185.0406     67.4884    148.6305
          (     322.5331    614.2693      0.4058 ) (     331.8119    614.6547      0.4055 )
    6     1     412.2834    204.2074    137.0291         422.0179    204.2074    137.0291
          2     224.9818    415.5373     32.0186         224.9818    424.7873     32.0186
          3     185.0406     67.4884    139.7787         185.0406     67.4884    148.6305
          (     322.5331    614.2693      0.4058 ) (     331.8119    614.6547      0.4055 )
    7     1     412.2834    204.2074   -137.0291         422.0179    204.2074   -137.0291
          2     224.9818    415.5373    -32.0186         224.9818    424.7873    -32.0186
          3    -185.0406    -67.4884    139.7787        -185.0406    -67.4884    148.6305
          (     322.5331    614.2693      0.4058 ) (     331.8119    614.6547      0.4055 )
    8     1     412.2834   -204.2074    137.0291         422.0179   -204.2074    137.0291
          2    -224.9818    415.5373    -32.0186        -224.9818    424.7873    -32.0186
          3     185.0406    -67.4884    139.7787         185.0406    -67.4884    148.6305
          (     322.5331    614.2693      0.4058 ) (     331.8119    614.6547      0.4055 )
    9     1     544.8661   -244.1909     25.3623         554.6006   -244.1909     25.3623
          2    -173.9614    163.6524    -70.2592        -173.9614    172.9024    -70.2592
          3      62.9254    -80.7799    237.8482          62.9254    -80.7799    246.7000
          (     315.4556    593.3639      0.3780 ) (     324.7343    593.7115      0.3796 )
   10     1     544.8661    244.1909    -25.3623         554.6006    244.1909    -25.3623
          2     173.9614    163.6524    -70.2592         173.9614    172.9024    -70.2592
          3     -62.9254    -80.7799    237.8482         -62.9254    -80.7799    246.7000
          (     315.4556    593.3639      0.3780 ) (     324.7343    593.7115      0.3796 )
   11     1     544.8661    244.1909     25.3623         554.6006    244.1909     25.3623
          2     173.9614    163.6524     70.2592         173.9614    172.9024     70.2592
          3      62.9254     80.7799    237.8482          62.9254     80.7799    246.7000
          (     315.4556    593.3639      0.3780 ) (     324.7343    593.7115      0.3796 )
   12     1     544.8661   -244.1909    -25.3623         554.6006   -244.1909    -25.3623
          2    -173.9614    163.6524     70.2592        -173.9614    172.9024     70.2592
          3     -62.9254     80.7799    237.8482         -62.9254     80.7799    246.7000
          (     315.4556    593.3639      0.3780 ) (     324.7343    593.7115      0.3796 )
   13     1     544.8661   -244.1909     25.3623         554.6006   -244.1909     25.3623
          2    -173.9614    163.6524    -70.2592        -173.9614    172.9024    -70.2592
          3      62.9254    -80.7799    237.8482          62.9254    -80.7799    246.7000
          (     315.4556    593.3639      0.3780 ) (     324.7343    593.7115      0.3796 )
   14     1     544.8661    244.1909    -25.3623         554.6006    244.1909    -25.3623
          2     173.9614    163.6524    -70.2592         173.9614    172.9024    -70.2592
          3     -62.9254    -80.7799    237.8482         -62.9254    -80.7799    246.7000
          (     315.4556    593.3639      0.3780 ) (     324.7343    593.7115      0.3796 )
   15     1     544.8661    244.1909     25.3623         554.6006    244.1909     25.3623
          2     173.9614    163.6524     70.2592         173.9614    172.9024     70.2592
          3      62.9254     80.7799    237.8482          62.9254     80.7799    246.7000
          (     315.4556    593.3639      0.3780 ) (     324.7343    593.7115      0.3796 )
   16     1     544.8661   -244.1909    -25.3623         554.6006   -244.1909    -25.3623
          2    -173.9614    163.6524     70.2592        -173.9614    172.9024     70.2592
          3     -62.9254     80.7799    237.8482         -62.9254     80.7799    246.7000
          (     315.4556    593.3639      0.3780 ) (     324.7343    593.7115      0.3796 )
   17     1     264.7486   -229.7355     40.3904         274.4830   -229.7355     40.3904
          2    -302.8149    465.9036    -13.9928        -302.8149    475.1535    -13.9928
          3      90.9730     -0.4369    221.2713          90.9730     -0.4369    230.1232
          (     317.3078    589.8719      0.4281 ) (     326.5866    589.7590      0.4301 )
   18     1     264.7486    229.7355    -40.3904         274.4830    229.7355    -40.3904
          2     302.8149    465.9036    -13.9928         302.8149    475.1535    -13.9928
          3     -90.9730     -0.4369    221.2713         -90.9730     -0.4369    230.1232
          (     317.3078    589.8719      0.4281 ) (     326.5866    589.7590      0.4301 )
   19     1     264.7486    229.7355     40.3904         274.4830    229.7355     40.3904
          2     302.8149    465.9036     13.9928         302.8149    475.1535     13.9928
          3      90.9730      0.4369    221.2713          90.9730      0.4369    230.1232
          (     317.3078    589.8719      0.4281 ) (     326.5866    589.7590      0.4301 )
   20     1     264.7486   -229.7355    -40.3904         274.4830   -229.7355    -40.3904
          2    -302.8149    465.9036     13.9928        -302.8149    475.1535     13.9928
          3     -90.9730      0.4369    221.2713         -90.9730      0.4369    230.1232
          (     317.3078    589.8719      0.4281 ) (     326.5866    589.7590      0.4301 )
   21     1     264.7486   -229.7355     40.3904         274.4830   -229.7355     40.3904
          2    -302.8149    465.9036    -13.9928        -302.8149    475.1535    -13.9928
          3      90.9730     -0.4369    221.2713          90.9730     -0.4369    230.1232
          (     317.3078    589.8719      0.4281 ) (     326.5866    589.7590      0.4301 )
   22     1     264.7486    229.7355    -40.3904         274.4830    229.7355    -40.3904
          2     302.8149    465.9036    -13.9928         302.8149    475.1535    -13.9928
          3     -90.9730     -0.4369    221.2713         -90.9730     -0.4369    230.1232
          (     317.3078    589.8719      0.4281 ) (     326.5866    589.7590      0.4301 )
   23     1     264.7486    229.7355     40.3904         274.4830    229.7355     40.3904
          2     302.8149    465.9036     13.9928         302.8149    475.1535     13.9928
          3      90.9730      0.4369    221.2713          90.9730      0.4369    230.1232
          (     317.3078    589.8719      0.4281 ) (     326.5866    589.7590      0.4301 )
   24     1     264.7486   -229.7355    -40.3904         274.4830   -229.7355    -40.3904
          2    -302.8149    465.9036     13.9928        -302.8149    475.1535     13.9928
          3     -90.9730      0.4369    221.2713         -90.9730      0.4369    230.1232
          (     317.3078    589.8719      0.4281 ) (     326.5866    589.7590      0.4301 )
   25     1     516.2102   -198.1609    -63.5583         525.9447   -198.1609    -63.5583
          2    -170.8465    312.7336    100.3619        -170.8465    321.9836    100.3619
          3    -105.1676    144.2386    130.5376        -105.1676    144.2386    139.3895
          (     319.8272    591.0997      0.4536 ) (     329.1059    591.7099      0.4527 )
   26     1     516.2102    198.1609     63.5583         525.9447    198.1609     63.5583
          2     170.8465    312.7336    100.3619         170.8465    321.9836    100.3619
          3     105.1676    144.2386    130.5376         105.1676    144.2386    139.3895
          (     319.8272    591.0997      0.4536 ) (     329.1059    591.7099      0.4527 )
   27     1     516.2102    198.1609    -63.5583         525.9447    198.1609    -63.5583
          2     170.8465    312.7336   -100.3619         170.8465    321.9836   -100.3619
          3    -105.1676   -144.2386    130.5376        -105.1676   -144.2386    139.3895
          (     319.8272    591.0997      0.4536 ) (     329.1059    591.7099      0.4527 )
   28     1     516.2102   -198.1609     63.5583         525.9447   -198.1609     63.5583
          2    -170.8465    312.7336   -100.3619        -170.8465    321.9836   -100.3619
          3     105.1676   -144.2386    130.5376         105.1676   -144.2386    139.3895
          (     319.8272    591.0997      0.4536 ) (     329.1059    591.7099      0.4527 )
   29     1     516.2102   -198.1609    -63.5583         525.9447   -198.1609    -63.5583
          2    -170.8465    312.7336    100.3619        -170.8465    321.9836    100.3619
          3    -105.1676    144.2386    130.5376        -105.1676    144.2386    139.3895
          (     319.8272    591.0997      0.4536 ) (     329.1059    591.7099      0.4527 )
   30     1     516.2102    198.1609     63.5583         525.9447    198.1609     63.5583
          2     170.8465    312.7336    100.3619         170.8465    321.9836    100.3619
          3     105.1676    144.2386    130.5376         105.1676    144.2386    139.3895
          (     319.8272    591.0997      0.4536 ) (     329.1059    591.7099      0.4527 )
   31     1     516.2102    198.1609    -63.5583         525.9447    198.1609    -63.5583
          2     170.8465    312.7336   -100.3619         170.8465    321.9836   -100.3619
          3    -105.1676   -144.2386    130.5376        -105.1676   -144.2386    139.3895
          (     319.8272    591.0997      0.4536 ) (     329.1059    591.7099      0.4527 )
   32     1     516.2102   -198.1609     63.5583         525.9447   -198.1609     63.5583
          2    -170.8465    312.7336   -100.3619        -170.8465    321.9836   -100.3619
          3     105.1676   -144.2386    130.5376         105.1676   -144.2386    139.3895
          (     319.8272    591.0997      0.4536 ) (     329.1059    591.7099      0.4527 )
```

The susceptibility's mean is -392.9. For a cell of 801.7 Å³ that is -0.814×10⁻⁶ by volume, so the sample's own field adds −(8π/3) × (-0.814) = 6.82 ppm. Atom 1's tensor without that term has the diagonal 412.28, 415.54, 139.78, whose mean is 322.53. With the term, and averaged over like atoms, S1 has 329.35 ppm. Like atoms differ by at most 0.00 ppm before they are averaged.

| Site | σ₁₁ | σ₂₂ | σ₃₃ | Isotropic |
| --- | --- | --- | --- | --- |
| S1 | 63.6 | 246.3 | 678.2 | 329.4 |
| S2 | 63.0 | 247.1 | 656.7 | 322.3 |
| S3 | 71.5 | 239.6 | 661.3 | 324.1 |
| S4 | 75.4 | 237.4 | 667.2 | 326.6 |

The coarser mesh makes the crystal repeat after at least 20.7 Å, with 16 k-points. On it r²SCAN-L's least direct gap is 2.39 eV. VASP's susceptibility, in 10⁻⁶ cm³ per mole of cells, and its tensors, in ppm, are:

```
Approximate magnetic susceptibility, vGv (10^-6 cm^3/mole)
     1       -419.160939          0.000000          0.000000
     2          0.000000       -391.460197          0.000000
     3          0.000000          0.000000       -367.488959

CSA tensor (J. Mason, Solid State Nucl. Magn. Reson. 2, 285 (1993))
  for chemical shielding  (including the isotropic core contribution)
  BDIR labels direction of applied magnetic field (i.e. B0)
  For BDIR==1, B0 along x-axis, etc.
  Induced field listed along cartesian directions for each BDIR
 ------------------------------------------------------------------------------------------
                 EXCLUDING G=0 CONTRIBUTION              INCLUDING G=0 CONTRIBUTION
 ------------------------------------------------------------------------------------------
  ion  BDIR            X           Y           Z                X           Y           Z
          (   iso_shield        span        skew ) (   iso_shield        span        skew )
 ------------------------------------------------------------------------------------------
    1     1     411.8840   -205.1119   -136.7773         421.5958   -205.1119   -136.7773
          2    -225.7067    414.3716     33.3580        -225.7067    423.6086     33.3580
          3    -185.5952     67.7260    139.8451        -185.5952     67.7260    148.7140
          (     322.0336    614.7917      0.4118 ) (     331.3061    615.1539      0.4115 )
    2     1     411.8840    205.1119    136.7773         421.5958    205.1119    136.7773
          2     225.7067    414.3716     33.3580         225.7067    423.6086     33.3580
          3     185.5952     67.7260    139.8451         185.5952     67.7260    148.7140
          (     322.0336    614.7917      0.4118 ) (     331.3061    615.1539      0.4115 )
    3     1     411.8840    205.1119   -136.7773         421.5958    205.1119   -136.7773
          2     225.7067    414.3716    -33.3580         225.7067    423.6086    -33.3580
          3    -185.5952    -67.7260    139.8451        -185.5952    -67.7260    148.7140
          (     322.0336    614.7917      0.4118 ) (     331.3061    615.1539      0.4115 )
    4     1     411.8840   -205.1119    136.7773         421.5958   -205.1119    136.7773
          2    -225.7067    414.3716    -33.3580        -225.7067    423.6086    -33.3580
          3     185.5952    -67.7260    139.8451         185.5952    -67.7260    148.7140
          (     322.0336    614.7917      0.4118 ) (     331.3061    615.1539      0.4115 )
    5     1     411.8840   -205.1119   -136.7773         421.5958   -205.1119   -136.7773
          2    -225.7067    414.3716     33.3580        -225.7067    423.6086     33.3580
          3    -185.5952     67.7260    139.8451        -185.5952     67.7260    148.7140
          (     322.0336    614.7917      0.4118 ) (     331.3061    615.1539      0.4115 )
    6     1     411.8840    205.1119    136.7773         421.5958    205.1119    136.7773
          2     225.7067    414.3716     33.3580         225.7067    423.6086     33.3580
          3     185.5952     67.7260    139.8451         185.5952     67.7260    148.7140
          (     322.0336    614.7917      0.4118 ) (     331.3061    615.1539      0.4115 )
    7     1     411.8840    205.1119   -136.7773         421.5958    205.1119   -136.7773
          2     225.7067    414.3716    -33.3580         225.7067    423.6086    -33.3580
          3    -185.5952    -67.7260    139.8451        -185.5952    -67.7260    148.7140
          (     322.0336    614.7917      0.4118 ) (     331.3061    615.1539      0.4115 )
    8     1     411.8840   -205.1119    136.7773         421.5958   -205.1119    136.7773
          2    -225.7067    414.3716    -33.3580        -225.7067    423.6086    -33.3580
          3     185.5952    -67.7260    139.8451         185.5952    -67.7260    148.7140
          (     322.0336    614.7917      0.4118 ) (     331.3061    615.1539      0.4115 )
    9     1     547.6310   -242.8372     24.6895         557.3428   -242.8372     24.6895
          2    -172.1290    164.4585    -72.1756        -172.1290    173.6954    -72.1756
          3      62.3567    -81.1800    237.7770          62.3567    -81.1800    246.6458
          (     316.6222    593.2607      0.3785 ) (     325.8947    593.6052      0.3799 )
   10     1     547.6310    242.8372    -24.6895         557.3428    242.8372    -24.6895
          2     172.1290    164.4585    -72.1756         172.1290    173.6954    -72.1756
          3     -62.3567    -81.1800    237.7770         -62.3567    -81.1800    246.6458
          (     316.6222    593.2607      0.3785 ) (     325.8947    593.6052      0.3799 )
   11     1     547.6310    242.8372     24.6895         557.3428    242.8372     24.6895
          2     172.1290    164.4585     72.1756         172.1290    173.6954     72.1756
          3      62.3567     81.1800    237.7770          62.3567     81.1800    246.6458
          (     316.6222    593.2607      0.3785 ) (     325.8947    593.6052      0.3799 )
   12     1     547.6310   -242.8372    -24.6895         557.3428   -242.8372    -24.6895
          2    -172.1290    164.4585     72.1756        -172.1290    173.6954     72.1756
          3     -62.3567     81.1800    237.7770         -62.3567     81.1800    246.6458
          (     316.6222    593.2607      0.3785 ) (     325.8947    593.6052      0.3799 )
   13     1     547.6310   -242.8372     24.6895         557.3428   -242.8372     24.6895
          2    -172.1290    164.4585    -72.1756        -172.1290    173.6954    -72.1756
          3      62.3567    -81.1800    237.7770          62.3567    -81.1800    246.6458
          (     316.6222    593.2607      0.3785 ) (     325.8947    593.6052      0.3799 )
   14     1     547.6310    242.8372    -24.6895         557.3428    242.8372    -24.6895
          2     172.1290    164.4585    -72.1756         172.1290    173.6954    -72.1756
          3     -62.3567    -81.1800    237.7770         -62.3567    -81.1800    246.6458
          (     316.6222    593.2607      0.3785 ) (     325.8947    593.6052      0.3799 )
   15     1     547.6310    242.8372     24.6895         557.3428    242.8372     24.6895
          2     172.1290    164.4585     72.1756         172.1290    173.6954     72.1756
          3      62.3567     81.1800    237.7770          62.3567     81.1800    246.6458
          (     316.6222    593.2607      0.3785 ) (     325.8947    593.6052      0.3799 )
   16     1     547.6310   -242.8372    -24.6895         557.3428   -242.8372    -24.6895
          2    -172.1290    164.4585     72.1756        -172.1290    173.6954     72.1756
          3     -62.3567     81.1800    237.7770         -62.3567     81.1800    246.6458
          (     316.6222    593.2607      0.3785 ) (     325.8947    593.6052      0.3799 )
   17     1     264.7898   -230.2318     40.0776         274.5017   -230.2318     40.0776
          2    -304.4460    467.4416    -17.3028        -304.4460    476.6785    -17.3028
          3      93.4586     -2.7016    226.9888          93.4586     -2.7016    235.8577
          (     319.7401    592.1141      0.4177 ) (     329.0126    591.9951      0.4196 )
   18     1     264.7898    230.2318    -40.0776         274.5017    230.2318    -40.0776
          2     304.4460    467.4416    -17.3028         304.4460    476.6785    -17.3028
          3     -93.4586     -2.7016    226.9888         -93.4586     -2.7016    235.8577
          (     319.7401    592.1141      0.4177 ) (     329.0126    591.9951      0.4196 )
   19     1     264.7898    230.2318     40.0776         274.5017    230.2318     40.0776
          2     304.4460    467.4416     17.3028         304.4460    476.6785     17.3028
          3      93.4586      2.7016    226.9888          93.4586      2.7016    235.8577
          (     319.7401    592.1141      0.4177 ) (     329.0126    591.9951      0.4196 )
   20     1     264.7898   -230.2318    -40.0776         274.5017   -230.2318    -40.0776
          2    -304.4460    467.4416     17.3028        -304.4460    476.6785     17.3028
          3     -93.4586      2.7016    226.9888         -93.4586      2.7016    235.8577
          (     319.7401    592.1141      0.4177 ) (     329.0126    591.9951      0.4196 )
   21     1     264.7898   -230.2318     40.0776         274.5017   -230.2318     40.0776
          2    -304.4460    467.4416    -17.3028        -304.4460    476.6785    -17.3028
          3      93.4586     -2.7016    226.9888          93.4586     -2.7016    235.8577
          (     319.7401    592.1141      0.4177 ) (     329.0126    591.9951      0.4196 )
   22     1     264.7898    230.2318    -40.0776         274.5017    230.2318    -40.0776
          2     304.4460    467.4416    -17.3028         304.4460    476.6785    -17.3028
          3     -93.4586     -2.7016    226.9888         -93.4586     -2.7016    235.8577
          (     319.7401    592.1141      0.4177 ) (     329.0126    591.9951      0.4196 )
   23     1     264.7898    230.2318     40.0776         274.5017    230.2318     40.0776
          2     304.4460    467.4416     17.3028         304.4460    476.6785     17.3028
          3      93.4586      2.7016    226.9888          93.4586      2.7016    235.8577
          (     319.7401    592.1141      0.4177 ) (     329.0126    591.9951      0.4196 )
   24     1     264.7898   -230.2318    -40.0776         274.5017   -230.2318    -40.0776
          2    -304.4460    467.4416     17.3028        -304.4460    476.6785     17.3028
          3     -93.4586      2.7016    226.9888         -93.4586      2.7016    235.8577
          (     319.7401    592.1141      0.4177 ) (     329.0126    591.9951      0.4196 )
   25     1     515.8915   -197.9881    -63.5802         525.6034   -197.9881    -63.5802
          2    -171.0703    314.3513    100.8513        -171.0703    323.5882    100.8513
          3    -104.5465    145.3300    136.0907        -104.5465    145.3300    144.9596
          (     322.1112    587.7657      0.4569 ) (     331.3837    588.3422      0.4561 )
   26     1     515.8915    197.9881     63.5802         525.6034    197.9881     63.5802
          2     171.0703    314.3513    100.8513         171.0703    323.5882    100.8513
          3     104.5465    145.3300    136.0907         104.5465    145.3300    144.9596
          (     322.1112    587.7657      0.4569 ) (     331.3837    588.3422      0.4561 )
   27     1     515.8915    197.9881    -63.5802         525.6034    197.9881    -63.5802
          2     171.0703    314.3513   -100.8513         171.0703    323.5882   -100.8513
          3    -104.5465   -145.3300    136.0907        -104.5465   -145.3300    144.9596
          (     322.1112    587.7657      0.4569 ) (     331.3837    588.3422      0.4561 )
   28     1     515.8915   -197.9881     63.5802         525.6034   -197.9881     63.5802
          2    -171.0703    314.3513   -100.8513        -171.0703    323.5882   -100.8513
          3     104.5465   -145.3300    136.0907         104.5465   -145.3300    144.9596
          (     322.1112    587.7657      0.4569 ) (     331.3837    588.3422      0.4561 )
   29     1     515.8915   -197.9881    -63.5802         525.6034   -197.9881    -63.5802
          2    -171.0703    314.3513    100.8513        -171.0703    323.5882    100.8513
          3    -104.5465    145.3300    136.0907        -104.5465    145.3300    144.9596
          (     322.1112    587.7657      0.4569 ) (     331.3837    588.3422      0.4561 )
   30     1     515.8915    197.9881     63.5802         525.6034    197.9881     63.5802
          2     171.0703    314.3513    100.8513         171.0703    323.5882    100.8513
          3     104.5465    145.3300    136.0907         104.5465    145.3300    144.9596
          (     322.1112    587.7657      0.4569 ) (     331.3837    588.3422      0.4561 )
   31     1     515.8915    197.9881    -63.5802         525.6034    197.9881    -63.5802
          2     171.0703    314.3513   -100.8513         171.0703    323.5882   -100.8513
          3    -104.5465   -145.3300    136.0907        -104.5465   -145.3300    144.9596
          (     322.1112    587.7657      0.4569 ) (     331.3837    588.3422      0.4561 )
   32     1     515.8915   -197.9881     63.5802         525.6034   -197.9881     63.5802
          2    -171.0703    314.3513   -100.8513        -171.0703    323.5882   -100.8513
          3     104.5465   -145.3300    136.0907         104.5465   -145.3300    144.9596
          (     322.1112    587.7657      0.4569 ) (     331.3837    588.3422      0.4561 )
```

The susceptibility's mean is -392.7. For a cell of 801.7 Å³ that is -0.813×10⁻⁶ by volume, so the sample's own field adds −(8π/3) × (-0.813) = 6.81 ppm. Atom 1's tensor without that term has the diagonal 411.88, 414.37, 139.85, whose mean is 322.03. With the term, and averaged over like atoms, S1 has 328.85 ppm. Like atoms differ by at most 0.00 ppm before they are averaged.

| Site | σ₁₁ | σ₂₂ | σ₃₃ | Isotropic |
| --- | --- | --- | --- | --- |
| S1 | 63.4 | 244.5 | 678.6 | 328.8 |
| S2 | 64.2 | 248.2 | 657.8 | 323.4 |
| S3 | 72.0 | 243.7 | 664.0 | 326.6 |
| S4 | 79.5 | 239.5 | 667.8 | 328.9 |

| Site | Atoms | Isotropic shielding (ppm) | Span (ppm) | Skew |
| --- | --- | --- | --- | --- |
| S1 | 8 | 329.4 ± 0.5 | 614.7 ± 0.5 | +0.41 |
| S2 | 8 | 322.3 ± 1.2 | 593.7 ± 0.1 | +0.38 |
| S3 | 8 | 324.1 ± 2.4 | 589.8 ± 2.2 | +0.43 |
| S4 | 8 | 326.6 ± 2.3 | 591.7 ± 3.4 | +0.45 |

### Shifts

F's mean shielding in SbF3 is 191.8 ppm, so F1 has a shift of 191.8 − (185.6) = +6.2 ppm. The others follow in the same way.

| Element | Reference | Its mean shielding (ppm) |
| --- | --- | --- |
| F | SbF3 | 191.8 |
| S | WS2 | 434.4 |
| Sb | Sb2S3 | 2446.2 |
| W | WS2 | 3494.5 |

| Phase | Site | Reference | Shift (ppm) |
| --- | --- | --- | --- |
| S2 | F1 | SbF3 | +6.2 |
| S2 | F2 | SbF3 | -16.3 |
| S2 | F3 | SbF3 | -9.1 |
| S2 | F4 | SbF3 | +7.5 |
| S2 | F5 | SbF3 | -16.2 |
| S2 | F6 | SbF3 | -8.3 |
| SbF3 | F1 | SbF3 | -5.4 ± <0.1 |
| SbF3 | F2 | SbF3 | +2.7 ± <0.1 |
| S2 | S1 | WS2 | +249.8 |
| S2 | S2 | WS2 | +110.5 |
| S2 | S3 | WS2 | +228.0 |
| S2 | S4 | WS2 | +238.8 |
| S2 | S5 | WS2 | +53.2 |
| S2 | S6 | WS2 | +51.2 |
| S2 | S7 | WS2 | +226.5 |
| S2 | S8 | WS2 | +144.8 |
| S2 | S9 | WS2 | +5.6 |
| S2 | S10 | WS2 | +6.4 |
| S2 | S11 | WS2 | +17.5 |
| S2 | S12 | WS2 | +14.3 |
| S2 | S13 | WS2 | +27.2 |
| S2 | S14 | WS2 | +17.6 |
| S2 | S15 | WS2 | +238.8 |
| S2 | S16 | WS2 | +147.6 |
| S2 | S17 | WS2 | +101.3 |
| S2 | S18 | WS2 | +256.2 |
| S2 | S19 | WS2 | +9.7 |
| S2 | S20 | WS2 | +19.7 |
| S2 | S21 | WS2 | +32.4 |
| S2 | S22 | WS2 | +3.1 |
| S2 | S23 | WS2 | +26.1 |
| S2 | S24 | WS2 | +13.8 |
| Sb2S3 | S1 | WS2 | +0.0 ± 39.0 |
| Sb2S3 | S2 | WS2 | +14.7 ± 7.1 |
| Sb2S3 | S3 | WS2 | -143.1 ± 10.0 |
| S | S1 | WS2 | +105.1 ± 1.1 |
| S | S2 | WS2 | +112.2 ± 0.6 |
| S | S3 | WS2 | +110.3 ± 1.8 |
| S | S4 | WS2 | +107.8 ± 1.7 |
| S2 | Sb1 | Sb2S3 | -245.8 |
| S2 | Sb2 | Sb2S3 | +538.0 |
| S2 | Sb3 | Sb2S3 | +543.5 |
| S2 | Sb4 | Sb2S3 | +500.4 |
| S2 | Sb5 | Sb2S3 | +527.4 |
| S2 | Sb6 | Sb2S3 | -246.8 |
| Sb2S3 | Sb1 | Sb2S3 | +142.5 ± 2.4 |
| Sb2S3 | Sb2 | Sb2S3 | -142.5 ± 2.4 |
| SbF3 | Sb1 | Sb2S3 | -490.1 ± 1.8 |
| S2 | W1 | WS2 | +114.9 |
| S2 | W2 | WS2 | +162.5 |
| S2 | W3 | WS2 | +107.2 |
| S2 | W4 | WS2 | +144.7 |
| S2 | W5 | WS2 | +113.7 |
| S2 | W6 | WS2 | +155.9 |

### Pictures

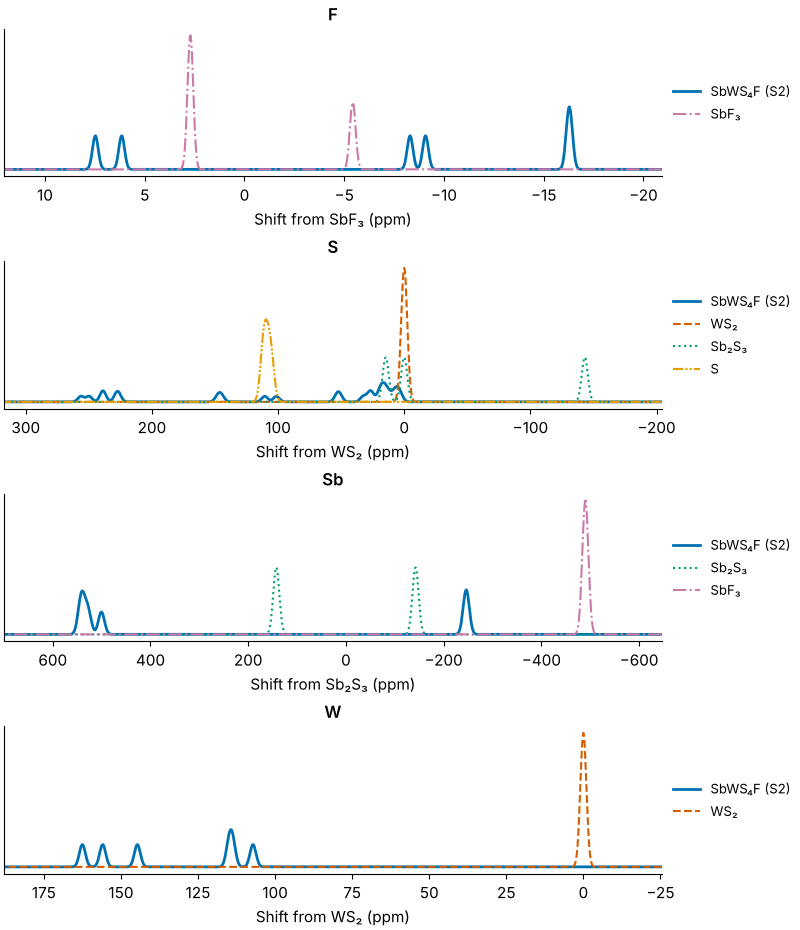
The isotropic NMR lines of SbWS4F (S2) and of its competing phases, as fast spinning would leave them, in r²SCAN-L. Areas follow the numbers of atoms. The widths are only for drawing, and quadrupolar shifts and broadening are left out.

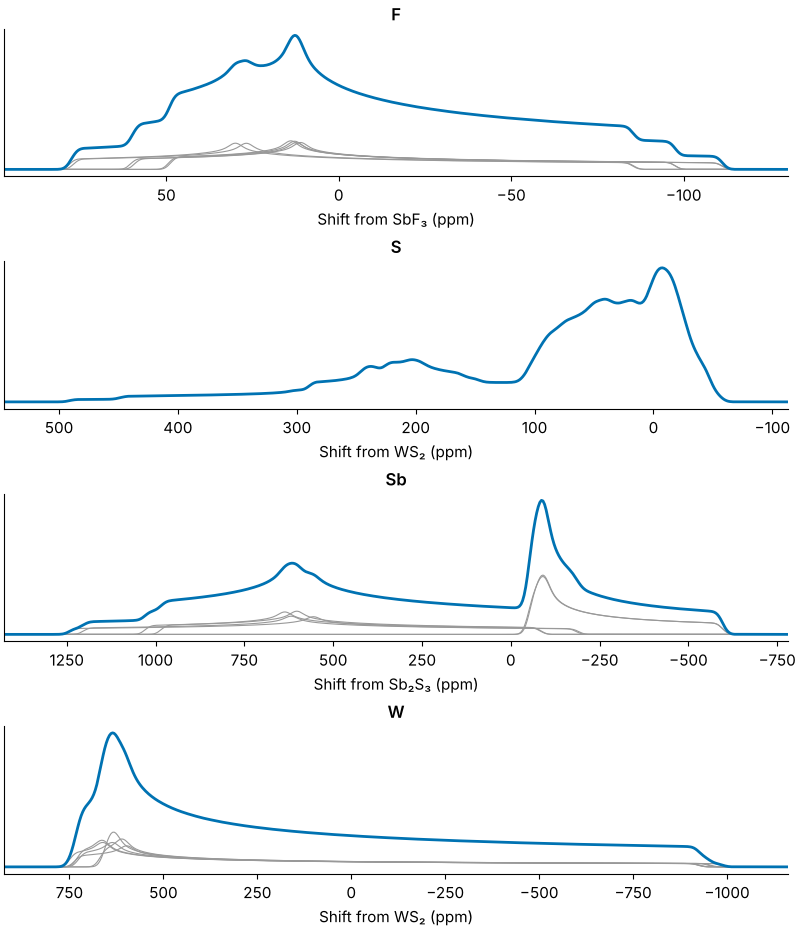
The lines of a powder of SbWS4F (S2) at rest, from the shieldings' anisotropy alone. Thick lines are the sums, and thin ones single sites. Quadrupolar and dipolar broadening are left out.

Each is the whole time from the start to the converged result. Like runs can differ several times over from one machine to another.

```
```

## Field gradients at the nuclei of SbWS4F, polymorph S2

A nucleus with a spin above 1/2 isn't spherical, so its energy depends on its direction in the gradient of the electric field at its site. That gradient is a traceless tensor, zero at a cubic site, and comes mostly from the atom's own p and d electrons close to the nucleus. It is therefore a sensitive mark of how a site is bonded. Its principal values are ordered so that |Vxx| ≤ |Vyy| ≤ |Vzz|, and it is described by Vzz and the asymmetry η = |Vxx − Vyy|/|Vzz|. The sign of Vzz means little where η is near 1.

VASP finds the tensor from the all-electron density that the PAW method rebuilds inside each atom. The structures are held as they were relaxed in r²SCAN+rVV10, and the dispersion term, which hardly touches the density, is left out here. Each run is made in r²SCAN and again in LAK, a meta-GGA of another design, and the difference is the error bar. Each functional has its own zero of total energy, so the two energies can't be compared. The bar shows how far a value hangs on the functional, and leaves out the error of the structure, vibrations and spin–orbit coupling. Like atoms' values are averaged. A gradient under 0.005×10²¹ V/m² is within the numerical noise, and gets no η or coupling.

The coupling C_Q = eQVzz/h sets the levels of H = h C_Q [3Iz² − I(I + 1) + η(Ix² − Iy²)]/(4I(2I − 1)), whose transitions in no magnetic field are the lines of quadrupole resonance. Nuclear constants, which are inputs: ³³S, spin 3/2, Q = -69.4 mb; ¹²¹Sb, spin 5/2, Q = -543 mb. The usual NMR nuclei of F, W have no quadrupole moment, so their gradients split no NMR line.

Polymorph S2 has the space group P1 and 42 atoms in its cell.

For reference, WS2, Sb2S3, SbF3 and S are relaxed in the same way and put through the same calculation. They made up the lowest mixture of competing phases at 0 K in the learned potential of the structure search. DFT may favour another mixture, so a sample that split could hold other phases, with other spectra.

### SbWS4F, polymorph S2

Within 0.02 Å its space group is P1, and its cell of 42 atoms has these vectors in Å, which fix x, y and z: a₁ = (5.5084, 0.0058, 0.0057); a₂ = (0.0253, 9.4312, -0.0154); a₃ = (2.4056, 1.6040, 17.4742). Each atom's number in VASP's tables for this cell (a supercell has its own), its site and its fractional coordinates are:

```
  1 F1    0.19036 0.85397 0.45844
  2 F2    0.92236 0.04840 0.53630
  3 F3    0.70746 0.86190 0.45780
  4 F4    0.16351 0.59430 0.53524
  5 F5    0.43294 0.40074 0.45680
  6 F6    0.64651 0.58685 0.53610
  7 S1    0.71329 0.65104 0.72474
  8 S2    0.39766 0.24137 0.60552
  9 S3    0.60386 0.01040 0.26135
 10 S4    0.34195 0.69633 0.71570
 11 S5    0.85504 0.11483 0.71119
 12 S6    0.49787 0.33251 0.28153
 13 S7    0.74508 0.43621 0.73213
 14 S8    0.99678 0.58049 0.35877
 15 S9    0.96913 0.98209 0.90719
 16 S10   0.47007 0.15048 0.90719
 17 S11   0.38930 0.11993 0.08636
 18 S12   0.89036 0.28521 0.08662
 19 S13   0.96876 0.64873 0.90746
 20 S14   0.39042 0.78703 0.08641
 21 S15   0.00759 0.75153 0.27768
 22 S16   0.35689 0.86731 0.63438
 23 S17   0.95575 0.20584 0.38692
 24 S18   0.63518 0.79559 0.26963
 25 S19   0.47013 0.81638 0.90699
 26 S20   0.96942 0.31653 0.90725
 27 S21   0.89219 0.95287 0.08571
 28 S22   0.39087 0.45354 0.08660
 29 S23   0.46752 0.48334 0.90814
 30 S24   0.89019 0.61979 0.08700
 31 Sb1   0.91256 0.84202 0.54104
 32 Sb2   0.51711 0.13502 0.38278
 33 Sb3   0.83542 0.31309 0.61030
 34 Sb4   0.30043 0.07516 0.71664
 35 Sb5   0.05210 0.37290 0.27619
 36 Sb6   0.44177 0.60715 0.45277
 37 W1    0.09762 0.13462 0.99643
 38 W2    0.59736 0.63509 0.99707
 39 W3    0.09795 0.80053 0.99668
 40 W4    0.59725 0.30129 0.99704
 41 W5    0.09602 0.46762 0.99745
 42 W6    0.59687 0.96810 0.99681
```

(This table is printed above, under “NMR shieldings of SbWS4F, polymorph S2”.)

The main run is in r²SCAN, on a 4×3×2 mesh of k-points. Its settings, its last cycles and its gradients are:

```
ENCUT = 600
LASPH = True
EDIFF = 8.4e-06
ISMEAR = 0
SIGMA = 0.03
METAGGA = R2SCAN
LEFG = True

       N       E                     dE             d eps       ncg     rms          rms(c)
DAV:  10    -0.723159570212E+03    0.10728E-04   -0.39213E-04 10384   0.108E-01    0.233E-02
DAV:  11    -0.723159573827E+03   -0.36148E-05   -0.14781E-04  7512   0.647E-02    0.117E-02
DAV:  12    -0.723159576569E+03   -0.27420E-05   -0.40292E-05  5448   0.593E-02
   1 F= -.72315958E+03 E0= -.72315958E+03  d E =-.115373E-50

Electric field gradients (V/A^2)
---------------------------------------------------------------------
 ion       V_xx      V_yy      V_zz      V_xy      V_xz      V_yz
---------------------------------------------------------------------
   1      14.624   -48.146    33.521    -4.913   -91.269     3.125
   2     -54.813   121.922   -67.108     2.090     0.653    -8.648
   3       8.298   -41.293    32.995    -4.502    89.196    -7.303
   4      14.948   -48.067    33.119    -4.323   -91.153     2.761
   5     -54.784   121.696   -66.912     1.836     0.909    -7.317
   6       7.980   -41.231    33.251    -4.764    89.109    -7.649
   7     149.641   123.470  -273.111   -76.353    38.542    10.360
   8      47.791   -55.941     8.150    54.529    -7.987  -106.841
   9    -188.075   203.163   -15.088   -65.792    -2.125    17.273
  10     116.841   -50.866   -65.975   -76.737    22.942  -237.042
  11      73.388   -29.672   -43.716   -40.450    15.075  -106.975
  12      72.940   -30.515   -42.425   -40.607    15.070  -107.139
  13    -187.128   202.095   -14.967   -66.853    -4.194    18.584
  14    -163.949   122.889    41.060   -31.692    21.369   -90.988
  15      23.150    20.397   -43.547    -0.155    -1.432    -0.624
  16      23.363    22.536   -45.899     0.734     0.985     0.046
  17      24.585    22.863   -47.447     0.455     1.241     0.297
  18      23.381    21.691   -45.073    -0.227     0.651     1.074
  19      24.547    22.403   -46.950    -0.147     0.236    -0.533
  20      24.842    22.671   -47.513     0.821     0.856     0.117
  21     119.100   -50.875   -68.225   -77.518    23.277  -235.936
  22    -164.316   122.730    41.586   -29.214    18.613   -91.222
  23      48.189   -55.529     7.340    53.589    -8.002  -107.649
  24     150.403   123.253  -273.656   -75.698    35.971     7.467
  25      23.646    22.523   -46.170     0.624     0.964    -0.266
  26      24.381    22.564   -46.945     0.460    -0.122     1.195
  27      24.907    24.204   -49.110     0.001    -0.376    -0.256
  28      22.673    20.790   -43.463     0.288    -1.576    -0.166
  29      24.818    23.467   -48.285     0.257    -1.384    -0.178
  30      23.548    21.523   -45.071     0.405     0.963    -1.169
  31     156.990    10.273  -167.263   -21.814    22.834   224.957
  32      90.764   111.534  -202.298   -49.745   134.090    25.459
  33      89.126   113.631  -202.758   -51.795   135.986    24.106
  34     102.581   126.512  -229.093    15.518  -110.424    89.569
  35     104.758   123.375  -228.133    15.698  -110.236    91.077
  36     157.609     8.114  -165.723   -20.952    23.137   224.461
  37     100.059    76.981  -177.041     4.586    -0.479    10.987
  38      97.529    75.741  -173.270     4.188     1.760    -8.879
  39     100.349    75.123  -175.472     6.506    -2.705   -10.753
  40      98.104    73.520  -171.624     2.265    -1.942     6.406
  41      99.943    75.380  -175.324     5.293     5.323     0.506
  42      98.248    72.940  -171.188     1.820    -0.833    -0.257
```

For an error bar it is repeated in LAK, on a 4×3×2 mesh of k-points. Its settings, its last cycles and its gradients are:

```
ENCUT = 600
LASPH = True
EDIFF = 8.4e-06
ISMEAR = 0
SIGMA = 0.03
METAGGA = LAK
LEFG = True

       N       E                     dE             d eps       ncg     rms          rms(c)
DAV:  10     0.344008684998E+03   -0.35245E-04   -0.61783E-04 10768   0.149E-01    0.339E-01
DAV:  11     0.344008699322E+03    0.14324E-04   -0.17913E-04  8960   0.677E-02    0.197E-01
DAV:  12     0.344008700686E+03    0.13640E-05   -0.34507E-05  5200   0.548E-02
   1 F= 0.34400870E+03 E0= 0.34400870E+03  d E =-.212150E-15

Electric field gradients (V/A^2)
---------------------------------------------------------------------
 ion       V_xx      V_yy      V_zz      V_xy      V_xz      V_yz
---------------------------------------------------------------------
   1      13.849   -46.146    32.297    -3.331   -85.581     3.216
   2     -49.805   114.308   -64.503     2.071     0.534    -8.355
   3       7.732   -39.189    31.457    -5.187    83.347    -6.400
   4      14.031   -46.162    32.131    -2.805   -85.437     2.841
   5     -49.653   113.996   -64.343     1.817     0.808    -7.063
   6       7.372   -39.147    31.775    -5.402    83.192    -6.742
   7     152.611   123.898  -276.509   -78.631    38.780     8.510
   8      43.691   -53.014     9.323    54.952    -8.737  -102.587
   9    -186.327   206.593   -20.266   -64.487    -2.652    16.161
  10     118.473   -52.065   -66.409   -78.237    24.568  -235.471
  11      70.159   -28.185   -41.974   -40.343    16.195  -105.511
  12      69.582   -28.870   -40.712   -40.530    16.164  -105.575
  13    -185.364   205.535   -20.171   -65.576    -4.529    17.512
  14    -167.675   124.954    42.721   -31.644    21.272   -95.102
  15      19.782    17.199   -36.981    -0.215    -0.922    -0.243
  16      19.885    19.181   -39.066     0.650     0.928    -0.176
  17      21.007    19.218   -40.225     0.562     0.728     0.283
  18      19.925    18.303   -38.228    -0.341     0.458     0.781
  19      20.990    18.941   -39.930    -0.242     0.141    -0.576
  20      21.248    19.144   -40.392     0.785     0.610     0.049
  21     120.757   -52.172   -68.585   -79.016    24.835  -234.431
  22    -168.232   124.948    43.284   -29.101    18.545   -95.362
  23      44.188   -52.591     8.403    54.038    -8.802  -103.323
  24     153.264   123.422  -276.686   -78.031    36.140     5.690
  25      20.026    18.805   -38.831     0.736     0.841    -0.378
  26      20.725    18.974   -39.699     0.447    -0.423     1.096
  27      21.698    21.025   -42.723     0.013     0.078    -0.089
  28      19.428    17.565   -36.993     0.272    -1.222     0.298
  29      21.821    20.311   -42.132     0.308    -0.696    -0.098
  30      20.053    17.834   -37.887     0.393     0.606    -1.129
  31     162.085     6.622  -168.707   -21.160    23.195   228.301
  32      84.671   112.366  -197.038   -48.292   134.213    33.840
  33      82.967   114.210  -197.177   -50.022   136.105    32.590
  34      97.536   130.560  -228.096    17.156  -114.156    91.931
  35      99.482   127.693  -227.175    17.424  -113.826    93.447
  36     162.375     4.813  -167.188   -20.346    23.605   227.700
  37      97.179    72.864  -170.043     4.721    -0.620    11.672
  38      94.265    71.854  -166.120     4.218     1.993    -9.005
  39      97.339    71.065  -168.405     6.725    -3.101   -11.418
  40      94.638    69.508  -164.146     2.263    -2.383     6.409
  41      96.933    71.420  -168.353     5.475     5.846     0.542
  42      94.715    69.021  -163.736     1.934    -0.681    -0.207
```

At Sb1, atom 31 of the table, the tensor's principal values are 155.57, 166.79 and -322.36 V/Å². As 1 V/Å² is 10²⁰ V/m², Vzz = -32.236×10²¹ V/m², and η = |15.557 − (16.679)|/32.236 = 0.03. Its coupling is C_Q = eQVzz/h = 0.02418 × (-543) × (-32.236) = 423.245 MHz.

| Site | Atoms | Vzz (10²¹ V/m²) | η |
| --- | --- | --- | --- |
| F1 | 1 | +11.602 ± 0.673 | 0.17 ± 0.02 |
| F2 | 1 | +12.234 ± 0.762 | 0.10 ± 0.03 |
| F3 | 1 | +11.116 ± 0.691 | 0.25 ± 0.01 |
| F4 | 1 | +11.579 ± 0.669 | 0.17 ± 0.02 |
| F5 | 1 | +12.200 ± 0.770 | 0.10 ± 0.03 |
| F6 | 1 | +11.114 ± 0.696 | 0.25 ± 0.01 |
| S1 | 1 | -27.736 ± 0.324 | 0.55 ± 0.01 |
| S2 | 1 | -14.366 ± 0.590 | 0.58 ± 0.04 |
| S3 | 1 | +21.524 ± 0.279 | 0.85 ± 0.04 |
| S4 | 1 | -29.895 ± 0.078 | 0.51 ± 0.01 |
| S5 | 1 | -14.521 ± 0.318 | 0.55 ± 0.02 |
| S6 | 1 | -14.514 ± 0.333 | 0.55 ± 0.02 |
| S7 | 1 | +21.483 ± 0.278 | 0.85 ± 0.04 |
| S8 | 1 | +18.591 ± 0.558 | 0.81 ± 0.02 |
| S9 | 1 | -4.358 ± 0.659 | 0.06 ± 0.01 |
| S10 | 1 | -4.591 ± 0.683 | 0.04 ± <0.01 |
| S11 | 1 | -4.747 ± 0.723 | 0.04 ± 0.01 |
| S12 | 1 | -4.510 ± 0.685 | 0.04 ± 0.01 |
| S13 | 1 | -4.695 ± 0.702 | 0.05 ± 0.01 |
| S14 | 1 | -4.752 ± 0.713 | 0.06 ± 0.01 |
| S15 | 1 | -29.901 ± 0.070 | 0.51 ± 0.01 |
| S16 | 1 | +18.543 ± 0.574 | 0.81 ± 0.01 |
| S17 | 1 | -14.404 ± 0.598 | 0.57 ± 0.04 |
| S18 | 1 | -27.718 ± 0.291 | 0.55 ± 0.01 |
| S19 | 1 | -4.618 ± 0.734 | 0.04 ± 0.01 |
| S20 | 1 | -4.697 ± 0.724 | 0.04 ± 0.01 |
| S21 | 1 | -4.911 ± 0.639 | 0.01 ± <0.01 |
| S22 | 1 | -4.350 ± 0.648 | 0.05 ± 0.01 |
| S23 | 1 | -4.831 ± 0.617 | 0.03 ± 0.01 |
| S24 | 1 | -4.511 ± 0.719 | 0.05 ± 0.01 |
| Sb1 | 1 | -32.236 ± 0.521 | 0.03 ± 0.01 |
| Sb2 | 1 | -25.914 ± 0.176 | 0.30 ± 0.04 |
| Sb3 | 1 | -26.092 ± 0.202 | 0.31 ± 0.04 |
| Sb4 | 1 | -28.241 ± 0.247 | 0.09 ± 0.01 |
| Sb5 | 1 | -28.210 ± 0.245 | 0.08 ± 0.01 |
| Sb6 | 1 | -32.150 ± 0.505 | 0.03 ± 0.01 |
| W1 | 1 | -17.752 ± 0.691 | 0.14 ± 0.01 |
| W2 | 1 | -17.360 ± 0.712 | 0.13 ± 0.01 |
| W3 | 1 | -17.595 ± 0.698 | 0.16 ± 0.01 |
| W4 | 1 | -17.181 ± 0.746 | 0.14 ± 0.01 |
| W5 | 1 | -17.543 ± 0.695 | 0.15 ± 0.01 |
| W6 | 1 | -17.119 ± 0.745 | 0.15 ± 0.01 |

| Site | Nucleus | C_Q (MHz) | Lines with no applied or hyperfine field (MHz) |
| --- | --- | --- | --- |
| S1 | ³³S | +46.5 ± 0.5 | 24.4 |
| S2 | ³³S | +24.11 ± 0.99 | 12.70 |
| S3 | ³³S | -36.1 ± 0.5 | 20.1 |
| S4 | ³³S | +50.2 ± 0.1 | 26.2 |
| S5 | ³³S | +24.37 ± 0.53 | 12.78 |
| S6 | ³³S | +24.36 ± 0.56 | 12.77 |
| S7 | ³³S | -36.1 ± 0.5 | 20.1 |
| S8 | ³³S | -31.2 ± 0.9 | 17.2 |
| S9 | ³³S | +7.31 ± 1.11 | 3.66 |
| S10 | ³³S | +7.70 ± 1.15 | 3.85 |
| S11 | ³³S | +7.97 ± 1.21 | 3.98 |
| S12 | ³³S | +7.57 ± 1.15 | 3.78 |
| S13 | ³³S | +7.88 ± 1.18 | 3.94 |
| S14 | ³³S | +7.97 ± 1.20 | 3.99 |
| S15 | ³³S | +50.2 ± 0.1 | 26.2 |
| S16 | ³³S | -31.1 ± 1.0 | 17.2 |
| S17 | ³³S | +24.17 ± 1.00 | 12.73 |
| S18 | ³³S | +46.5 ± 0.5 | 24.4 |
| S19 | ³³S | +7.75 ± 1.23 | 3.88 |
| S20 | ³³S | +7.88 ± 1.22 | 3.94 |
| S21 | ³³S | +8.24 ± 1.07 | 4.12 |
| S22 | ³³S | +7.30 ± 1.09 | 3.65 |
| S23 | ³³S | +8.11 ± 1.04 | 4.05 |
| S24 | ³³S | +7.57 ± 1.21 | 3.79 |
| Sb1 | ¹²¹Sb | +423.2 ± 6.8 | 63.6, 126.9 |
| Sb2 | ¹²¹Sb | +340.2 ± 2.3 | 55.9, 100.3 |
| Sb3 | ¹²¹Sb | +342.6 ± 2.6 | 56.6, 100.9 |
| Sb4 | ¹²¹Sb | +370.8 ± 3.2 | 56.1, 111.1 |
| Sb5 | ¹²¹Sb | +370.4 ± 3.2 | 56.0, 111.0 |
| Sb6 | ¹²¹Sb | +422.1 ± 6.6 | 63.4, 126.6 |

### WS2, a competing phase

Within 0.02 Å its space group is P63/mmc, and its cell of 6 atoms has these vectors in Å, which fix x, y and z: a₁ = (3.1708, 0.0000, 0.0000); a₂ = (-1.5854, 2.7460, 0.0000); a₃ = (0.0000, 0.0000, 12.4712). Each atom's number in VASP's tables for this cell (a supercell has its own), its site and its fractional coordinates are:

```
  1 S1    0.33333 0.66667 0.12481
  2 S1    0.66667 0.33333 0.62481
  3 S1    0.33333 0.66667 0.37519
  4 S1    0.66667 0.33333 0.87519
  5 W1    0.33333 0.66667 0.75000
  6 W1    0.66667 0.33333 0.25000
```

| Site | Atoms in the cell | Neighbours (within 1.2 times either atom's nearest, as they are or scaled by covalent radii, with no atom but hydrogen between; a cation among anions lists only those) |
| --- | --- | --- |
| S1 | 4 | 3 W at 2.41 Å |
| W1 | 2 | 6 S at 2.41 Å |

The main run is in r²SCAN, on a 8×8×2 mesh of k-points. Its settings, its last cycles and its gradients are:

```
ENCUT = 600
LASPH = True
EDIFF = 1.2e-06
ISMEAR = 0
SIGMA = 0.03
METAGGA = R2SCAN
LEFG = True

       N       E                     dE             d eps       ncg     rms          rms(c)
DAV:   6    -0.144375948779E+03    0.94868E-06   -0.90031E-05  1992   0.434E-02    0.434E-02
DAV:   7    -0.144375946956E+03    0.18231E-05   -0.54924E-06  1736   0.130E-02    0.129E-02
DAV:   8    -0.144375946577E+03    0.37883E-06   -0.97757E-07  1200   0.527E-03
   1 F= -.14437595E+03 E0= -.14437595E+03  d E =-.167909E-53

Electric field gradients (V/A^2)
---------------------------------------------------------------------
 ion       V_xx      V_yy      V_zz      V_xy      V_xz      V_yz
---------------------------------------------------------------------
   1      23.694    23.695   -47.390     0.000    -0.000    -0.000
   2      23.694    23.695   -47.390     0.000    -0.000    -0.000
   3      23.695    23.695   -47.390     0.000     0.000     0.000
   4      23.695    23.695   -47.390     0.000     0.000     0.000
   5      89.032    89.034  -178.065     0.002     0.000     0.000
   6      89.032    89.034  -178.065     0.002     0.000     0.000
```

For an error bar it is repeated in LAK, on a 8×8×2 mesh of k-points. Its settings, its last cycles and its gradients are:

```
ENCUT = 600
LASPH = True
EDIFF = 1.2e-06
ISMEAR = 0
SIGMA = 0.03
METAGGA = LAK
LEFG = True

       N       E                     dE             d eps       ncg     rms          rms(c)
DAV:   8     0.757609769848E+02   -0.15835E-04   -0.23269E-05  2048   0.283E-02    0.285E-01
DAV:   9     0.757609727540E+02   -0.42309E-05   -0.28137E-06  1536   0.106E-02    0.977E-02
DAV:  10     0.757609720512E+02   -0.70279E-06   -0.20939E-06  1336   0.947E-03
   1 F= 0.75760972E+02 E0= 0.75760972E+02  d E =-.171714E-36

Electric field gradients (V/A^2)
---------------------------------------------------------------------
 ion       V_xx      V_yy      V_zz      V_xy      V_xz      V_yz
---------------------------------------------------------------------
   1      20.536    20.537   -41.073     0.000    -0.000    -0.000
   2      20.536    20.537   -41.074     0.000    -0.000    -0.000
   3      20.537    20.537   -41.073     0.000     0.000     0.000
   4      20.537    20.537   -41.074     0.000     0.000     0.000
   5      85.484    85.485  -170.968     0.001    -0.000    -0.000
   6      85.484    85.485  -170.968     0.001     0.000     0.000
```

At S1, atom 1 of the table, the tensor's principal values are 23.69, 23.70 and -47.39 V/Å². As 1 V/Å² is 10²⁰ V/m², Vzz = -4.739×10²¹ V/m², and η = |2.369 − (2.369)|/4.739 = 0.00. Its coupling is C_Q = eQVzz/h = 0.02418 × (-69.4) × (-4.739) = 7.952 MHz.

| Site | Atoms | Vzz (10²¹ V/m²) | η |
| --- | --- | --- | --- |
| S1 | 4 | -4.739 ± 0.632 | 0.00 ± <0.01 |
| W1 | 2 | -17.806 ± 0.710 | 0.00 ± <0.01 |

| Site | Nucleus | C_Q (MHz) | Lines with no applied or hyperfine field (MHz) |
| --- | --- | --- | --- |
| S1 | ³³S | +7.95 ± 1.06 | 3.98 |

### Sb2S3, a competing phase

Within 0.02 Å its space group is Pnma, and its cell of 20 atoms has these vectors in Å, which fix x, y and z: a₁ = (0.0000, 3.8445, 0.0000); a₂ = (0.0000, 0.0000, 11.2084); a₃ = (11.4760, 0.0000, 0.0000). Each atom's number in VASP's tables for this cell (a supercell has its own), its site and its fractional coordinates are:

(This output is printed above, under “NMR shieldings of SbWS4F, polymorph S2”.)

(This table is printed above, under “NMR shieldings of SbWS4F, polymorph S2”.)

The main run is in r²SCAN, on a 6×2×2 mesh of k-points. Its settings, its last cycles and its gradients are:

```
ENCUT = 600
LASPH = True
EDIFF = 4e-06
ISMEAR = 0
SIGMA = 0.03
METAGGA = R2SCAN
LEFG = True

       N       E                     dE             d eps       ncg     rms          rms(c)
DAV:   8    -0.307872193140E+03   -0.36693E-04   -0.48620E-06  2768   0.910E-02    0.130E-02
DAV:   9    -0.307872181054E+03    0.12087E-04   -0.33028E-06  2688   0.384E-02    0.171E-03
DAV:  10    -0.307872183454E+03   -0.24003E-05   -0.27274E-06  2688   0.400E-02
   1 F= -.30787218E+03 E0= -.30787218E+03  d E =-.234431E-11

Electric field gradients (V/A^2)
---------------------------------------------------------------------
 ion       V_xx      V_yy      V_zz      V_xy      V_xz      V_yz
---------------------------------------------------------------------
   1     -61.694    93.271   -31.577     0.000    82.785     0.000
   2     -61.694    93.271   -31.577     0.000   -82.785    -0.000
   3     -22.078    -4.396    26.475    -0.000   -40.867    -0.000
   4     -22.078    -4.396    26.475     0.000    40.867     0.000
   5      66.367   -58.704    -7.663    -0.000   -16.881     0.000
   6      66.367   -58.704    -7.663     0.000    16.881    -0.000
   7     -61.694    93.271   -31.577    -0.000    82.785     0.000
   8     -61.694    93.271   -31.577     0.000   -82.785     0.000
   9     -22.078    -4.396    26.475    -0.000   -40.867    -0.000
  10     -22.078    -4.396    26.475    -0.000    40.867    -0.000
  11      66.367   -58.704    -7.663     0.000   -16.881    -0.000
  12      66.367   -58.704    -7.663     0.000    16.881     0.000
  13    -169.806    55.358   114.447    -0.000   -35.936     0.000
  14    -169.806    55.358   114.447    -0.000    35.936     0.000
  15     -96.373    97.331    -0.958     0.000   149.576     0.000
  16     -96.373    97.331    -0.958     0.000  -149.576     0.000
  17    -169.806    55.358   114.447    -0.000   -35.936    -0.000
  18    -169.806    55.358   114.447     0.000    35.936    -0.000
  19     -96.373    97.331    -0.958    -0.000   149.576     0.000
  20     -96.373    97.331    -0.958     0.000  -149.576     0.000
```

For an error bar it is repeated in LAK, on a 6×2×2 mesh of k-points. Its settings, its last cycles and its gradients are:

```
ENCUT = 600
LASPH = True
EDIFF = 4e-06
ISMEAR = 0
SIGMA = 0.03
METAGGA = LAK
LEFG = True

       N       E                     dE             d eps       ncg     rms          rms(c)
DAV:  11     0.198950541276E+03    0.84685E-04   -0.10601E-05  3104   0.461E-02    0.200E-03
DAV:  12     0.198950549254E+03    0.79785E-05   -0.41227E-06  2688   0.568E-02    0.141E-03
DAV:  13     0.198950546116E+03   -0.31379E-05   -0.32463E-06  2688   0.377E-02
   1 F= 0.19895055E+03 E0= 0.19895055E+03  d E =-.177139E-18

Electric field gradients (V/A^2)
---------------------------------------------------------------------
 ion       V_xx      V_yy      V_zz      V_xy      V_xz      V_yz
---------------------------------------------------------------------
   1     -61.141    93.500   -32.358     0.000    82.915     0.000
   2     -61.141    93.500   -32.358     0.000   -82.915    -0.000
   3     -21.558    -3.913    25.471    -0.000   -40.286    -0.000
   4     -21.558    -3.913    25.471    -0.000    40.286    -0.000
   5      66.876   -57.682    -9.194    -0.000   -18.142     0.000
   6      66.876   -57.682    -9.194     0.000    18.142    -0.000
   7     -61.141    93.500   -32.358    -0.000    82.915     0.000
   8     -61.141    93.500   -32.358     0.000   -82.915     0.000
   9     -21.558    -3.913    25.471    -0.000   -40.286    -0.000
  10     -21.558    -3.913    25.471    -0.000    40.286    -0.000
  11      66.876   -57.682    -9.194     0.000   -18.142    -0.000
  12      66.876   -57.682    -9.194     0.000    18.142     0.000
  13    -158.696    49.504   109.192    -0.000   -35.394     0.000
  14    -158.696    49.504   109.192    -0.000    35.394     0.000
  15     -92.742    91.773     0.969     0.000   144.603    -0.000
  16     -92.742    91.773     0.969     0.000  -144.603     0.000
  17    -158.696    49.504   109.192    -0.000   -35.394    -0.000
  18    -158.696    49.504   109.192     0.000    35.394    -0.000
  19     -92.742    91.773     0.969    -0.000   144.603     0.000
  20     -92.742    91.773     0.969    -0.000  -144.603     0.000
```

At Sb2, atom 15 of the table, the tensor's principal values are 97.33, 108.33 and -205.67 V/Å². As 1 V/Å² is 10²⁰ V/m², Vzz = -20.567×10²¹ V/m², and η = |9.733 − (10.833)|/20.567 = 0.05. Its coupling is C_Q = eQVzz/h = 0.02418 × (-543) × (-20.567) = 270.032 MHz.

| Site | Atoms | Vzz (10²¹ V/m²) | η |
| --- | --- | --- | --- |
| S1 | 4 | -13.078 ± 0.013 | 0.43 ± <0.01 |
| S2 | 4 | +4.973 ± 0.113 | 0.82 ± 0.02 |
| S3 | 4 | +7.003 ± 0.095 | 0.68 ± 0.05 |
| Sb1 | 4 | -17.428 ± 1.099 | 0.36 ± 0.03 |
| Sb2 | 4 | -20.567 ± 0.777 | 0.05 ± 0.02 |

| Site | Nucleus | C_Q (MHz) | Lines with no applied or hyperfine field (MHz) |
| --- | --- | --- | --- |
| S1 | ³³S | +21.95 ± 0.02 | 11.30 |
| S2 | ³³S | -8.35 ± 0.19 | 4.62 |
| S3 | ³³S | -11.75 ± 0.16 | 6.31 |
| Sb1 | ¹²¹Sb | +228.8 ± 14.4 | 39.0, 67.0 |
| Sb2 | ¹²¹Sb | +270.0 ± 10.2 | 40.6, 81.0 |

### SbF3, a competing phase

Within 0.02 Å its space group is Ama2, and its cell of 8 atoms has these vectors in Å, which fix x, y and z: a₁ = (0.0000, 3.6495, 2.3664); a₂ = (0.0000, -3.6495, 2.3664); a₃ = (7.1920, 0.0000, 0.0000). Each atom's number in VASP's tables for this cell (a supercell has its own), its site and its fractional coordinates are:

```
  1 F1    0.60565 0.68277 0.25000
  2 F1    0.68277 0.60565 0.75000
  3 F2    0.42544 0.01425 0.57087
  4 F2    0.01425 0.42544 0.42913
  5 F2    0.42544 0.01425 0.92913
  6 F2    0.01425 0.42544 0.07087
  7 Sb1   0.21052 0.79964 0.25000
  8 Sb1   0.79964 0.21052 0.75000
```

(This table is printed above, under “NMR shieldings of SbWS4F, polymorph S2”.)

The main run is in r²SCAN, on a 6×6×3 mesh of k-points. Its settings, its last cycles and its gradients are:

```
ENCUT = 600
LASPH = True
EDIFF = 1.6e-06
ISMEAR = 0
SIGMA = 0.03
METAGGA = R2SCAN
LEFG = True

       N       E                     dE             d eps       ncg     rms          rms(c)
DAV:   6    -0.898758813034E+02    0.40177E-04   -0.17209E-04  4344   0.330E-01    0.259E-02
DAV:   7    -0.898758727566E+02    0.85467E-05   -0.14697E-05  2920   0.550E-02    0.576E-03
DAV:   8    -0.898758724957E+02    0.26095E-06   -0.13702E-06  1880   0.438E-02
   1 F= -.89875872E+02 E0= -.89875872E+02  d E =-.192253E-21

Electric field gradients (V/A^2)
---------------------------------------------------------------------
 ion       V_xx      V_yy      V_zz      V_xy      V_xz      V_yz
---------------------------------------------------------------------
   1     -67.673    99.670   -31.998    -0.000    -0.000    69.705
   2     -67.673    99.670   -31.998    -0.000    -0.000   -69.705
   3      30.261   -43.963    13.703    35.305    91.823    46.616
   4      30.261   -43.963    13.703    35.305   -91.823   -46.616
   5      30.261   -43.963    13.703   -35.305   -91.823    46.616
   6      30.261   -43.963    13.703   -35.305    91.823   -46.616
   7     180.993  -169.334   -11.659     0.000    -0.000   246.624
   8     180.993  -169.334   -11.659    -0.000    -0.000  -246.624
```

For an error bar it is repeated in LAK, on a 6×6×3 mesh of k-points. Its settings, its last cycles and its gradients are:

```
ENCUT = 600
LASPH = True
EDIFF = 1.6e-06
ISMEAR = 0
SIGMA = 0.03
METAGGA = LAK
LEFG = True

       N       E                     dE             d eps       ncg     rms          rms(c)
DAV:   9     0.285887173988E+02    0.24244E-04   -0.11467E-05  2936   0.947E-02    0.136E-03
DAV:  10     0.285887197319E+02    0.23331E-05   -0.10810E-06  1560   0.277E-02    0.100E-03
DAV:  11     0.285887208422E+02    0.11103E-05   -0.72582E-07  1552   0.410E-02
   1 F= 0.28588721E+02 E0= 0.28588721E+02  d E =-.152350E-20

Electric field gradients (V/A^2)
---------------------------------------------------------------------
 ion       V_xx      V_yy      V_zz      V_xy      V_xz      V_yz
---------------------------------------------------------------------
   1     -61.540    92.830   -31.291    -0.000    -0.000    63.827
   2     -61.540    92.830   -31.291    -0.000    -0.000   -63.827
   3      26.359   -39.790    13.431    33.132    85.462    43.942
   4      26.359   -39.790    13.431    33.132   -85.462   -43.942
   5      26.359   -39.790    13.431   -33.132   -85.462    43.942
   6      26.359   -39.790    13.431   -33.132    85.462   -43.942
   7     183.732  -172.371   -11.360    -0.000     0.000   250.614
   8     183.732  -172.371   -11.360    -0.000    -0.000  -250.614
```

At Sb1, atom 7 of the table, the tensor's principal values are 168.42, 180.99 and -349.41 V/Å². As 1 V/Å² is 10²⁰ V/m², Vzz = -34.941×10²¹ V/m², and η = |16.842 − (18.099)|/34.941 = 0.04. Its coupling is C_Q = eQVzz/h = 0.02418 × (-543) × (-34.941) = 458.771 MHz.

| Site | Atoms | Vzz (10²¹ V/m²) | η |
| --- | --- | --- | --- |
| F1 | 2 | +12.972 ± 0.992 | 0.04 ± 0.02 |
| F2 | 4 | +13.293 ± 0.932 | 0.16 ± <0.01 |
| Sb1 | 2 | -34.941 ± 0.568 | 0.04 ± <0.01 |

| Site | Nucleus | C_Q (MHz) | Lines with no applied or hyperfine field (MHz) |
| --- | --- | --- | --- |
| Sb1 | ¹²¹Sb | +458.8 ± 7.5 | 68.9, 137.6 |

### S, a competing phase

Within 0.02 Å its space group is Fddd, and its cell of 32 atoms has these vectors in Å, which fix x, y and z: a₁ = (5.1719, 6.3598, 0.0000); a₂ = (-5.1719, 6.3598, 0.0000); a₃ = (5.1719, 0.0000, 12.1859). Each atom's number in VASP's tables for this cell (a supercell has its own), its site and its fractional coordinates are:

```
  1 S1    0.57673 0.76543 0.64919
  2 S1    0.88376 0.77408 0.35081
  3 S1    0.76543 0.57673 0.35081
  4 S1    0.77407 0.88376 0.64919
  5 S1    0.67327 0.48457 0.85081
  6 S1    0.36624 0.47593 0.14919
  7 S1    0.48457 0.67327 0.14919
  8 S1    0.47592 0.36624 0.85081
  9 S2    0.34425 0.93895 0.75614
 10 S2    0.81718 0.89961 0.24386
 11 S2    0.93895 0.34426 0.24386
 12 S2    0.89961 0.81719 0.75614
 13 S2    0.90574 0.31105 0.74386
 14 S2    0.43281 0.35039 0.25614
 15 S2    0.31105 0.90575 0.25614
 16 S2    0.35039 0.43282 0.74386
 17 S3    0.29894 0.88424 0.90219
 18 S3    0.01795 0.79887 0.09781
 19 S3    0.88424 0.29894 0.09781
 20 S3    0.79887 0.01795 0.90219
 21 S3    0.95106 0.36576 0.59781
 22 S3    0.23205 0.45113 0.40219
 23 S3    0.36576 0.95106 0.40219
 24 S3    0.45113 0.23205 0.59781
 25 S4    0.36991 0.05982 0.01094
 26 S4    0.95112 0.61915 0.98906
 27 S4    0.05982 0.36991 0.98906
 28 S4    0.61915 0.95112 0.01094
 29 S4    0.88009 0.19018 0.48906
 30 S4    0.29888 0.63085 0.51094
 31 S4    0.19018 0.88009 0.51094
 32 S4    0.63085 0.29888 0.48906
```

(This table is printed above, under “NMR shieldings of SbWS4F, polymorph S2”.)

The main run is in r²SCAN, on a 3×3×2 mesh of k-points. Its settings, its last cycles and its gradients are:

```
ENCUT = 600
LASPH = True
EDIFF = 6.4e-06
ISMEAR = 0
SIGMA = 0.03
METAGGA = R2SCAN
LEFG = True

       N       E                     dE             d eps       ncg     rms          rms(c)
DAV:   6    -0.255790697857E+03   -0.33295E-05   -0.13032E-04  2440   0.309E-02    0.380E-02
DAV:   7    -0.255790714741E+03   -0.16884E-04   -0.33235E-05  2176   0.164E-02    0.147E-02
DAV:   8    -0.255790712249E+03    0.24918E-05   -0.41099E-06  1384   0.649E-03
   1 F= -.25579071E+03 E0= -.25579071E+03  d E =-.589180E-18

Electric field gradients (V/A^2)
---------------------------------------------------------------------
 ion       V_xx      V_yy      V_zz      V_xy      V_xz      V_yz
---------------------------------------------------------------------
   1     -48.737   108.700   -59.964   108.682  -182.093     7.820
   2     -48.737   108.701   -59.964  -108.683   182.094     7.820
   3     -48.736   108.700   -59.964  -108.683  -182.093    -7.820
   4     -48.736   108.700   -59.964   108.683   182.094    -7.820
   5     -48.736   108.700   -59.964   108.682  -182.093     7.820
   6     -48.736   108.700   -59.964  -108.682   182.094     7.820
   7     -48.737   108.700   -59.964  -108.682  -182.092    -7.820
   8     -48.736   108.701   -59.964   108.682   182.094    -7.820
   9      59.379  -212.001   152.623    34.319   -17.401  -127.320
  10      59.378  -212.001   152.623   -34.319    17.402  -127.320
  11      59.379  -212.001   152.623   -34.319   -17.400   127.320
  12      59.378  -212.001   152.622    34.319    17.402   127.320
  13      59.379  -212.001   152.623    34.319   -17.400  -127.320
  14      59.378  -212.001   152.622   -34.319    17.402  -127.320
  15      59.379  -212.001   152.623   -34.319   -17.401   127.320
  16      59.378  -212.001   152.623    34.319    17.402   127.320
  17    -213.190    63.729   149.461   -28.971   120.513    49.536
  18    -213.190    63.728   149.462    28.971  -120.511    49.536
  19    -213.190    63.729   149.461    28.971   120.513   -49.536
  20    -213.190    63.728   149.462   -28.971  -120.511   -49.536
  21    -213.190    63.729   149.461   -28.970   120.513    49.536
  22    -213.190    63.728   149.462    28.971  -120.511    49.536
  23    -213.190    63.729   149.461    28.970   120.513   -49.537
  24    -213.190    63.728   149.462   -28.971  -120.511   -49.536
  25      51.672     3.296   -54.968   135.511   -49.756   172.405
  26      51.672     3.296   -54.968  -135.511    49.758   172.405
  27      51.672     3.296   -54.968  -135.510   -49.756  -172.405
  28      51.672     3.296   -54.968   135.511    49.758  -172.405
  29      51.672     3.296   -54.968   135.510   -49.756   172.405
  30      51.672     3.296   -54.968  -135.510    49.758   172.405
  31      51.672     3.296   -54.968  -135.511   -49.756  -172.405
  32      51.672     3.296   -54.968   135.511    49.758  -172.405
```

For an error bar it is repeated in LAK, on a 3×3×2 mesh of k-points. Its settings, its last cycles and its gradients are:

```
ENCUT = 600
LASPH = True
EDIFF = 6.4e-06
ISMEAR = 0
SIGMA = 0.03
METAGGA = LAK
LEFG = True

       N       E                     dE             d eps       ncg     rms          rms(c)
DAV:   7    -0.671258771669E+02   -0.59987E-04   -0.18487E-04  2331   0.407E-02    0.249E-02
DAV:   8    -0.671258705251E+02    0.66418E-05   -0.15136E-05  1632   0.123E-02    0.723E-03
DAV:   9    -0.671258742797E+02   -0.37546E-05   -0.93998E-06  1336   0.975E-03
   1 F= -.67125874E+02 E0= -.67125874E+02  d E =-.672256E-13

Electric field gradients (V/A^2)
---------------------------------------------------------------------
 ion       V_xx      V_yy      V_zz      V_xy      V_xz      V_yz
---------------------------------------------------------------------
   1     -47.592   110.592   -63.000   110.137  -184.434     5.436
   2     -47.592   110.592   -63.000  -110.137   184.434     5.437
   3     -47.592   110.591   -62.999  -110.137  -184.434    -5.436
   4     -47.592   110.592   -63.000   110.137   184.435    -5.436
   5     -47.592   110.591   -62.999   110.137  -184.434     5.436
   6     -47.592   110.592   -63.000  -110.137   184.435     5.436
   7     -47.592   110.592   -63.000  -110.137  -184.434    -5.436
   8     -47.592   110.592   -63.000   110.137   184.434    -5.437
   9      59.073  -214.568   155.495    32.994   -19.357  -129.867
  10      59.073  -214.568   155.495   -32.993    19.359  -129.867
  11      59.073  -214.568   155.494   -32.994   -19.357   129.867
  12      59.073  -214.567   155.494    32.993    19.358   129.867
  13      59.074  -214.568   155.494    32.993   -19.357  -129.867
  14      59.073  -214.568   155.494   -32.994    19.359  -129.867
  15      59.074  -214.568   155.495   -32.994   -19.357   129.867
  16      59.073  -214.568   155.495    32.994    19.359   129.867
  17    -214.495    61.976   152.519   -30.506   122.960    51.889
  18    -214.496    61.975   152.520    30.506  -122.959    51.889
  19    -214.495    61.976   152.520    30.506   122.961   -51.889
  20    -214.496    61.975   152.520   -30.507  -122.959   -51.889
  21    -214.495    61.976   152.520   -30.506   122.960    51.889
  22    -214.496    61.975   152.520    30.506  -122.959    51.889
  23    -214.495    61.976   152.519    30.506   122.960   -51.889
  24    -214.496    61.975   152.520   -30.506  -122.959   -51.889
  25      52.068     5.137   -57.206   138.066   -48.535   175.107
  26      52.068     5.138   -57.206  -138.066    48.537   175.107
  27      52.068     5.138   -57.206  -138.066   -48.535  -175.107
  28      52.068     5.138   -57.206   138.066    48.537  -175.107
  29      52.068     5.138   -57.206   138.066   -48.536   175.106
  30      52.068     5.138   -57.206  -138.066    48.537   175.107
  31      52.068     5.137   -57.206  -138.066   -48.536  -175.106
  32      52.068     5.138   -57.206   138.066    48.537  -175.107
```

At S1, atom 1 of the table, the tensor's principal values are 56.92, 198.47 and -255.38 V/Å². As 1 V/Å² is 10²⁰ V/m², Vzz = -25.538×10²¹ V/m², and η = |5.692 − (19.847)|/25.538 = 0.55. Its coupling is C_Q = eQVzz/h = 0.02418 × (-69.4) × (-25.538) = 42.855 MHz.

| Site | Atoms | Vzz (10²¹ V/m²) | η |
| --- | --- | --- | --- |
| S1 | 8 | -25.538 ± 0.267 | 0.55 ± 0.02 |
| S2 | 8 | -25.448 ± 0.320 | 0.56 ± 0.01 |
| S3 | 8 | -25.519 ± 0.289 | 0.55 ± 0.02 |
| S4 | 8 | -25.435 ± 0.309 | 0.55 ± 0.02 |

| Site | Nucleus | C_Q (MHz) | Lines with no applied or hyperfine field (MHz) |
| --- | --- | --- | --- |
| S1 | ³³S | +42.9 ± 0.4 | 22.5 |
| S2 | ³³S | +42.7 ± 0.5 | 22.4 |
| S3 | ³³S | +42.8 ± 0.5 | 22.5 |
| S4 | ³³S | +42.7 ± 0.5 | 22.4 |

### Mössbauer parameters from our DFT code

A Mössbauer spectrum senses three things at a nucleus. The electrons' density there moves the centre of the lines, which is the isomer shift. An electric field gradient splits them through the nucleus's quadrupole moment, and a magnetic field splits them through its magnetic moment.

The VASP runs don't give the electrons' total density at a nucleus, so a second plane-wave program, our DFT code, was given the same cell and atomic positions for S2, Sb2S3 and SbF3. It was set to use r²SCAN and HSE06, a cutoff of 500 eV, Gaussian smearing and no spin–orbit coupling, with the atoms held still. Its PAW datasets are its own defaults, not VASP's. It was given no Hubbard U.

Our DFT code returns values at every nucleus. Those at Sb, which this study treats as a Mössbauer element, are listed below, rounded and with the atoms numbered as in VASP's tables. The column 'density' is the electrons' density at the nucleus in e/Å³. The last six columns are the Cartesian components of the electric field gradient in 10²¹ V/m².

```
S2, r²SCAN, 3×2×1 k-points, smearing of 0.03 eV
warnings on these values: gradients_without_spin_orbit
atom site       density       xx       yy       zz       xy       xz       yz
  31 Sb1    1349336.685   15.998    0.954  -16.952   -2.196    2.301   22.815
  32 Sb2    1349322.586    9.365   11.211  -20.576   -4.768   13.607    2.408
  33 Sb3    1349322.621    9.198   11.428  -20.626   -4.982   13.821    2.266
  34 Sb4    1349306.295   10.987   12.414  -23.401    1.335  -10.806    9.182
  35 Sb5    1349306.334   11.211   12.109  -23.320    1.356  -10.814    9.337
  36 Sb6    1349337.173   16.063    0.744  -16.807   -2.107    2.336   22.762

S2, HSE06, 3×2×1 k-points, smearing of 0.03 eV
warnings on these values: gradients_without_spin_orbit
atom site       density       xx       yy       zz       xy       xz       yz
  31 Sb1    1348084.946   17.412    0.700  -18.113   -2.186    2.442   24.594
  32 Sb2    1348070.394    9.716   12.352  -22.069   -5.012   14.662    4.014
  33 Sb3    1348070.435    9.518   12.540  -22.058   -5.231   14.885    3.899
  34 Sb4    1348053.165   11.314   14.462  -25.776    1.312  -11.862   11.008
  35 Sb5    1348053.181   11.557   14.135  -25.692    1.343  -11.852   11.201
  36 Sb6    1348085.429   17.467    0.475  -17.942   -2.094    2.471   24.535
```

```
Sb2S3, r²SCAN, 5×2×2 k-points, smearing of 0.03 eV
warnings on these values: gradients_without_spin_orbit
atom site       density       xx       yy       zz       xy       xz       yz
  13 Sb1    1349332.973  -17.078    5.521   11.557    0.000   -3.463    0.000
  14 Sb1    1349332.973  -17.078    5.521   11.557    0.000    3.463    0.000
  15 Sb2    1349339.775   -9.668    9.791   -0.123    0.000   15.102    0.000
  16 Sb2    1349339.775   -9.668    9.791   -0.123    0.000  -15.102    0.000
  17 Sb1    1349332.973  -17.078    5.521   11.557    0.000   -3.463    0.000
  18 Sb1    1349332.973  -17.078    5.521   11.557    0.000    3.463    0.000
  19 Sb2    1349339.775   -9.668    9.791   -0.123    0.000   15.102    0.000
  20 Sb2    1349339.775   -9.668    9.791   -0.123    0.000  -15.102    0.000

Sb2S3, HSE06, 5×2×2 k-points, smearing of 0.03 eV
warnings on these values: gradients_without_spin_orbit
atom site       density       xx       yy       zz       xy       xz       yz
  13 Sb1    1348081.346  -18.976    6.257   12.719    0.000   -4.141    0.000
  14 Sb1    1348081.346  -18.976    6.257   12.719    0.000    4.141    0.000
  15 Sb2    1348089.142  -11.708   11.596    0.112    0.000   17.230    0.000
  16 Sb2    1348089.142  -11.708   11.596    0.112    0.000  -17.230    0.000
  17 Sb1    1348081.346  -18.976    6.257   12.719    0.000   -4.141    0.000
  18 Sb1    1348081.346  -18.976    6.257   12.719    0.000    4.141    0.000
  19 Sb2    1348089.142  -11.708   11.596    0.112    0.000   17.230    0.000
  20 Sb2    1348089.142  -11.708   11.596    0.112    0.000  -17.230    0.000
```

```
SbF3, r²SCAN, 5×5×3 k-points, smearing of 0.03 eV
warnings on these values: gradients_without_spin_orbit
atom site       density       xx       yy       zz       xy       xz       yz
   7 Sb1    1349352.774   18.307  -17.008   -1.300    0.000    0.000   24.980
   8 Sb1    1349352.774   18.307  -17.008   -1.300    0.000    0.000  -24.980

SbF3, HSE06, 5×5×3 k-points, smearing of 0.03 eV
warnings on these values: gradients_without_spin_orbit
atom site       density       xx       yy       zz       xy       xz       yz
   7 Sb1    1348101.183   19.263  -17.976   -1.288    0.000    0.000   26.376
   8 Sb1    1348101.183   19.263  -17.976   -1.288    0.000    0.000  -26.376
```

The warning gradients_without_spin_orbit means that spin–orbit coupling, which was left out, can change the field gradients at and near heavy atoms.

Where a site has several atoms, its value is their mean. Where r²SCAN gives a and HSE06 gives b, the result is (a + b)/2 ± |a − b|/2. That ± shows how much the choice of functional matters. It leaves out any error that both runs share, such as from the structure or from the atoms' vibrations.

The isomer shift between two sites of one isotope is δ = α Δρ, where Δρ is the difference between the electrons' densities at their nuclei. The factor α depends on how the nucleus's size changes when it is excited, and can have either sign. These runs don't give α, so no shift is stated in mm/s, and whether a spectrometer would resolve two sites is left open. The ratios between one element's differences in density are still those between its differences in isomer shift. A measured line also moves with the atoms' vibrations (the second-order Doppler shift), which isn't included.

Nearly all of the density at a nucleus comes from the innermost shells, which bonding hardly changes, and its total depends on the functional. So a difference is only taken within one functional, from a calculated site that serves as the element's zero. The zero for Sb is Sb1 of Sb2S3. There r²SCAN's total minus HSE06's is 1349332.973 − 1348081.346 = +1251.627 e/Å³.

| Phase | Site | Atoms | r²SCAN | HSE06 | Density difference Δρ (e/Å³) |
| --- | --- | --- | --- | --- | --- |
| S2 | Sb1 | 1 | 1349336.685 − 1349332.973 = +3.712 | 1348084.946 − 1348081.346 = +3.600 | +3.66 ± 0.06 |
| S2 | Sb2 | 1 | 1349322.586 − 1349332.973 = -10.387 | 1348070.394 − 1348081.346 = -10.952 | -10.67 ± 0.28 |
| S2 | Sb3 | 1 | 1349322.621 − 1349332.973 = -10.352 | 1348070.435 − 1348081.346 = -10.911 | -10.63 ± 0.28 |
| S2 | Sb4 | 1 | 1349306.295 − 1349332.973 = -26.678 | 1348053.165 − 1348081.346 = -28.181 | -27.43 ± 0.75 |
| S2 | Sb5 | 1 | 1349306.334 − 1349332.973 = -26.639 | 1348053.181 − 1348081.346 = -28.165 | -27.40 ± 0.76 |
| S2 | Sb6 | 1 | 1349337.173 − 1349332.973 = +4.200 | 1348085.429 − 1348081.346 = +4.083 | +4.14 ± 0.06 |
| Sb2S3 | Sb1 | 4 | 1349332.973 − 1349332.973 = +0.000 | 1348081.346 − 1348081.346 = +0.000 | 0 (by definition) |
| Sb2S3 | Sb2 | 4 | 1349339.775 − 1349332.973 = +6.802 | 1348089.142 − 1348081.346 = +7.796 | +7.30 ± 0.50 |
| SbF3 | Sb1 | 2 | 1349352.774 − 1349332.973 = +19.801 | 1348101.183 − 1348081.346 = +19.837 | +19.82 ± 0.02 |

Among the sites of Sb in S2, Sb4 and Sb6 lie farthest apart in density, and so in isomer shift. Their difference is 1349306.295 − 1349337.173 = -30.878 e/Å³ in r²SCAN and 1348053.165 − 1348085.429 = -32.264 e/Å³ in HSE06, or -31.57 ± 0.69 e/Å³. Between S2 and a competing phase, the two sites of Sb in the table that an isomer shift would separate least are Sb6 of S2 and Sb2 of Sb2S3. Their difference is 1349337.173 − 1349339.775 = -2.602 e/Å³ in r²SCAN and 1348085.429 − 1348089.142 = -3.713 e/Å³ in HSE06, or -3.16 ± 0.56 e/Å³.

The field gradient sets the quadrupole splitting, and our DFT code's is a second program's value to set beside VASP's. Each atom's tensor above is diagonalised by itself, and the site's eigenvalues are named so that |Vzz| ≥ |Vyy| ≥ |Vxx|. The asymmetry is η = (Vxx − Vyy)/Vzz. The eigenvalues are in 10²¹ V/m².

| Phase | Site | Functional | Vxx | Vyy | Vzz | η |
| --- | --- | --- | --- | --- | --- | --- |
| S2 | Sb1 | r²SCAN | +15.815 | +16.895 | -32.710 | (15.815 − 16.895)/(-32.710) = 0.033 |
| S2 | Sb1 | HSE06 | +17.203 | +18.035 | -35.239 | (17.203 − 18.035)/(-35.239) = 0.024 |
| S2 | Sb2 | r²SCAN | +9.268 | +16.991 | -26.259 | (9.268 − 16.991)/(-26.259) = 0.294 |
| S2 | Sb2 | HSE06 | +10.893 | +17.666 | -28.560 | (10.893 − 17.666)/(-28.560) = 0.237 |
| S2 | Sb3 | r²SCAN | +9.190 | +17.267 | -26.457 | (9.190 − 17.267)/(-26.457) = 0.305 |
| S2 | Sb3 | HSE06 | +10.803 | +17.918 | -28.721 | (10.803 − 17.918)/(-28.721) = 0.248 |
| S2 | Sb4 | r²SCAN | +13.046 | +15.532 | -28.578 | (13.046 − 15.532)/(-28.578) = 0.087 |
| S2 | Sb4 | HSE06 | +13.807 | +18.025 | -31.832 | (13.807 − 18.025)/(-31.832) = 0.133 |
| S2 | Sb5 | r²SCAN | +13.045 | +15.532 | -28.577 | (13.045 − 15.532)/(-28.577) = 0.087 |
| S2 | Sb5 | HSE06 | +13.913 | +17.929 | -31.842 | (13.913 − 17.929)/(-31.842) = 0.126 |
| S2 | Sb6 | r²SCAN | +15.895 | +16.731 | -32.626 | (15.895 − 16.731)/(-32.626) = 0.026 |
| S2 | Sb6 | HSE06 | +17.241 | +17.896 | -35.137 | (17.241 − 17.896)/(-35.137) = 0.019 |
| Sb2S3 | Sb1 | r²SCAN | +5.521 | +11.970 | -17.491 | (5.521 − 11.970)/(-17.491) = 0.369 |
| Sb2S3 | Sb1 | HSE06 | +6.257 | +13.251 | -19.508 | (6.257 − 13.251)/(-19.508) = 0.359 |
| Sb2S3 | Sb2 | r²SCAN | +9.791 | +10.943 | -20.734 | (9.791 − 10.943)/(-20.734) = 0.056 |
| Sb2S3 | Sb2 | HSE06 | +11.596 | +12.417 | -24.013 | (11.596 − 12.417)/(-24.013) = 0.034 |
| SbF3 | Sb1 | r²SCAN | +17.032 | +18.307 | -35.340 | (17.032 − 18.307)/(-35.340) = 0.036 |
| SbF3 | Sb1 | HSE06 | +18.032 | +19.263 | -37.296 | (18.032 − 19.263)/(-37.296) = 0.033 |

Taken together, the runs give these gradients.

| Phase | Site | Atoms | Vzz (10²¹ V/m²) | η |
| --- | --- | --- | --- | --- |
| S2 | Sb1 | 1 | -33.97 ± 1.26 | 0.03 ± <0.01 |
| S2 | Sb2 | 1 | -27.41 ± 1.15 | 0.27 ± 0.03 |
| S2 | Sb3 | 1 | -27.59 ± 1.13 | 0.28 ± 0.03 |
| S2 | Sb4 | 1 | -30.20 ± 1.63 | 0.11 ± 0.02 |
| S2 | Sb5 | 1 | -30.21 ± 1.63 | 0.11 ± 0.02 |
| S2 | Sb6 | 1 | -33.88 ± 1.26 | 0.02 ± <0.01 |
| Sb2S3 | Sb1 | 4 | -18.50 ± 1.01 | 0.36 ± 0.01 |
| Sb2S3 | Sb2 | 4 | -22.37 ± 1.64 | 0.04 ± 0.01 |
| SbF3 | Sb1 | 2 | -36.32 ± 0.98 | 0.03 ± <0.01 |

The DFT code runs printed above had no spin, so they give no magnetic field at a nucleus.

### Pictures

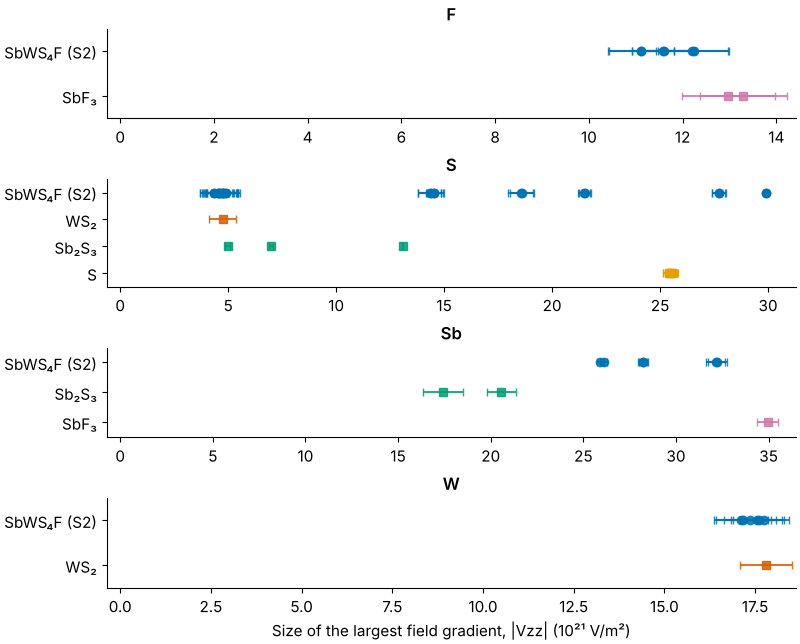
The size of the largest principal field gradient, |Vzz|, at each site of SbWS4F (S2), as circles, and of its competing phases, as squares, in VASP's r²SCAN. A bar is the change to LAK. Each element has its own scale.

Each is the whole time from the start to the converged result. Like runs can differ several times over from one machine to another.

```
Our DFT code, r²SCAN, densities at the nuclei, SbWS4F (S2), 42 atoms, 500 eV, 3×2×1 k-points: 0.42 min on 16 virtual CPU cores (Intel(R) Xeon(R) Processor @ 2.30GHz)
Our DFT code, HSE06, densities at the nuclei, SbWS4F (S2), 42 atoms, 500 eV, 3×2×1 k-points: 8.7 min on 16 virtual CPU cores (Intel(R) Xeon(R) Processor @ 2.30GHz)
Our DFT code, r²SCAN, densities at the nuclei, Sb2S3, 20 atoms, 500 eV, 5×2×2 k-points: 0.27 min on 16 virtual CPU cores (Intel(R) Xeon(R) Processor @ 2.30GHz)
Our DFT code, HSE06, densities at the nuclei, Sb2S3, 20 atoms, 500 eV, 5×2×2 k-points: 2.4 min on 16 virtual CPU cores (Intel(R) Xeon(R) Processor @ 2.30GHz)
Our DFT code, r²SCAN, densities at the nuclei, SbF3, 8 atoms, 500 eV, 5×5×3 k-points: 0.03 min on 16 virtual CPU cores (Intel(R) Xeon(R) Processor)
Our DFT code, HSE06, densities at the nuclei, SbF3, 8 atoms, 500 eV, 5×5×3 k-points: 0.47 min on 16 virtual CPU cores (Intel(R) Xeon(R) Processor @ 2.30GHz)
```

Further known sources of error: the PAW files or their frozen cores.

## Core-level photoemission of SbWS4F, polymorph S2

A core electron's binding energy is the cost of taking it out, and has two parts. The first is the depth of its level in the ground state, which follows the electrostatic potential at the atom. The second is the energy that the other electrons gain as they screen the hole. The second's change between crystals can outweigh the first's, so both are calculated. What the hole adds to the depth is E(hole) − E(ground) + the level in that supercell + the images' correction, or in a metal less the Fermi level in place of that correction. Softer PAW files move the zero of all levels, so a supercell's level differs from that in the crystal's own cell.

The depths come from the crystal's own cell, in r²SCAN at a cutoff of 500 eV, on the structure that r²SCAN+rVV10 relaxed. They are repeated in LAK, a meta-GGA of another design, for an error bar. A level includes exchange and correlation, and feels the potential over its own shell, so its shifts differ from shell to shell, and from those of the electrostatic potential at the core. The holes are made one at a time in supercells, in the same functional at 450 eV with the atoms held, and with softer PAW files for the atoms that only screen. They are made on sites that are picked to differ in depth and in neighbours, and each other site takes the screening of the one that is most like it in both.

Every energy with a hole holds a constant of that atom's PAW file, so the sums below aren't binding energies, and only their differences between crystals or sites have meaning. Each crystal's energies are counted from its own valence top, or from its Fermi level if it has no gap. A spectrometer counts from the Fermi level, whose place in a gap depends on the sample, so a measurement would shift all of one insulator's lines together, and their spacings are the safer test. Spin–orbit partners, multiplets and satellites aren't calculated.

Polymorph S2 has the space group P1 and 42 atoms in its cell.

For reference, WS2, Sb2S3, SbF3 and S are relaxed in the same way and put through the same calculation. They made up the lowest mixture of competing phases at 0 K in the learned potential of the structure search. DFT may favour another mixture, so a sample that split could hold other phases, with other spectra.

### SbWS4F, polymorph S2

Within 0.02 Å its space group is P1, and its cell of 42 atoms has these vectors in Å, which fix x, y and z: a₁ = (5.5084, 0.0058, 0.0057); a₂ = (0.0253, 9.4312, -0.0154); a₃ = (2.4056, 1.6040, 17.4742). Each atom's number in VASP's tables for this cell (a supercell has its own), its site and its fractional coordinates are:

(This output is printed above, under “Field gradients at the nuclei of SbWS4F, polymorph S2”.)

(This table is printed above, under “NMR shieldings of SbWS4F, polymorph S2”.)

The ground state in r²SCAN, on a 4×3×2 mesh, where the highest filled level is at 4.2073 and the lowest empty one at 5.9834 eV. Its core levels, by atom, are:

```
       N       E                     dE             d eps       ncg     rms          rms(c)
DAV:  11    -0.723097765985E+03    0.25623E-05   -0.48109E-05  5704   0.662E-02
   1 F= -.72309777E+03 E0= -.72309777E+03  d E =-.366777E-45

the core state eigenenergies are
   1-  1s   -665.8788
   2-  1s   -665.7289
   3-  1s   -665.8793
   4-  1s   -665.8703
   5-  1s   -665.7154
   6-  1s   -665.8821
   7-  1s  -2427.4423  2s   -211.3648  2p   -155.9919
   8-  1s  -2426.0778  2s   -210.1738  2p   -154.7870
   9-  1s  -2426.6614  2s   -210.6621  2p   -155.2831
  10-  1s  -2427.5153  2s   -211.4409  2p   -156.0679
  11-  1s  -2426.0573  2s   -210.1615  2p   -154.7737
  12-  1s  -2426.0525  2s   -210.1557  2p   -154.7680
  13-  1s  -2426.6644  2s   -210.6643  2p   -155.2854
  14-  1s  -2427.1867  2s   -211.2011  2p   -155.8207
  15-  1s  -2426.7175  2s   -210.8325  2p   -155.4437
  16-  1s  -2426.6933  2s   -210.8064  2p   -155.4179
  17-  1s  -2426.6664  2s   -210.7763  2p   -155.3881
  18-  1s  -2426.6972  2s   -210.8088  2p   -155.4204
  19-  1s  -2426.6660  2s   -210.7758  2p   -155.3876
  20-  1s  -2426.6642  2s   -210.7750  2p   -155.3867
  21-  1s  -2427.5082  2s   -211.4339  2p   -156.0608
  22-  1s  -2427.1970  2s   -211.2123  2p   -155.8319
  23-  1s  -2426.0750  2s   -210.1713  2p   -154.7844
  24-  1s  -2427.4369  2s   -211.3614  2p   -155.9882
  25-  1s  -2426.6922  2s   -210.8004  2p   -155.4122
  26-  1s  -2426.6673  2s   -210.7760  2p   -155.3878
  27-  1s  -2426.6588  2s   -210.7723  2p   -155.3838
  28-  1s  -2426.7162  2s   -210.8320  2p   -155.4432
  29-  1s  -2426.6597  2s   -210.7735  2p   -155.3850
  30-  1s  -2426.6952  2s   -210.8022  2p   -155.4141
  31-  1s -30411.5980  2s  -4646.9761  2p  -4177.3003  3s   -915.8891  3p   -761.5783
       3d   -526.2255  4s   -148.9503  4p   -101.2018
  32-  1s -30411.1086  2s  -4646.5312  2p  -4176.8540  3s   -915.4253  3p   -761.1147
       3d   -525.7668  4s   -148.4307  4p   -100.6759
  33-  1s -30411.1129  2s  -4646.5355  2p  -4176.8582  3s   -915.4295  3p   -761.1189
       3d   -525.7710  4s   -148.4348  4p   -100.6800
  34-  1s -30411.2106  2s  -4646.6404  2p  -4176.9621  3s   -915.5435  3p   -761.2330
       3d   -525.8845  4s   -148.5613  4p   -100.8070
  35-  1s -30411.2053  2s  -4646.6348  2p  -4176.9565  3s   -915.5377  3p   -761.2272
       3d   -525.8787  4s   -148.5551  4p   -100.8008
  36-  1s -30411.5940  2s  -4646.9721  2p  -4177.2963  3s   -915.8850  3p   -761.5742
       3d   -526.2213  4s   -148.9460  4p   -101.1975
  37-  1s -69653.5863  2s -12054.9432  2p -10549.8435  3s  -2788.0301  3p  -2340.8917
       3d  -1827.9621  4s   -579.3632  4p   -431.7832  4d   -244.2738  4f    -35.5733
  38-  1s -69653.6012  2s -12054.9577  2p -10549.8581  3s  -2788.0441  3p  -2340.9057
       3d  -1827.9762  4s   -579.3762  4p   -431.7962  4d   -244.2866  4f    -35.5857
  39-  1s -69653.5938  2s -12054.9504  2p -10549.8507  3s  -2788.0368  3p  -2340.8984
       3d  -1827.9689  4s   -579.3690  4p   -431.7890  4d   -244.2794  4f    -35.5786
  40-  1s -69653.6149  2s -12054.9712  2p -10549.8715  3s  -2788.0572  3p  -2340.9187
       3d  -1827.9893  4s   -579.3887  4p   -431.8085  4d   -244.2989  4f    -35.5978
  41-  1s -69653.5897  2s -12054.9464  2p -10549.8467  3s  -2788.0330  3p  -2340.8946
       3d  -1827.9650  4s   -579.3655  4p   -431.7855  4d   -244.2760  4f    -35.5753
  42-  1s -69653.6162  2s -12054.9724  2p -10549.8728  3s  -2788.0583  3p  -2340.9198
       3d  -1827.9904  4s   -579.3894  4p   -431.8092  4d   -244.2995  4f    -35.5982
```

The ground state in LAK, on a 4×3×2 mesh, where the highest filled level is at 4.2824 and the lowest empty one at 6.1852 eV. Its core levels, by atom, are:

```
       N       E                     dE             d eps       ncg     rms          rms(c)
DAV:  12     0.344048100971E+03   -0.67915E-05   -0.20929E-05  5088   0.459E-02
   1 F= 0.34404810E+03 E0= 0.34404810E+03  d E =-.300544E-73

the core state eigenenergies are
   1-  1s   -666.7470
   2-  1s   -666.5994
   3-  1s   -666.7577
   4-  1s   -666.7363
   5-  1s   -666.5828
   6-  1s   -666.7607
   7-  1s  -2431.6222  2s   -213.8535  2p   -158.2468
   8-  1s  -2430.1492  2s   -212.5566  2p   -156.9393
   9-  1s  -2430.7842  2s   -213.0978  2p   -157.4859
  10-  1s  -2431.7136  2s   -213.9464  2p   -158.3395
  11-  1s  -2430.1217  2s   -212.5371  2p   -156.9194
  12-  1s  -2430.1163  2s   -212.5307  2p   -156.9130
  13-  1s  -2430.7888  2s   -213.1015  2p   -157.4896
  14-  1s  -2431.3118  2s   -213.6406  2p   -158.0284
  15-  1s  -2430.8762  2s   -213.3048  2p   -157.6858
  16-  1s  -2430.8549  2s   -213.2812  2p   -157.6622
  17-  1s  -2430.8315  2s   -213.2533  2p   -157.6345
  18-  1s  -2430.8585  2s   -213.2832  2p   -157.6644
  19-  1s  -2430.8285  2s   -213.2507  2p   -157.6319
  20-  1s  -2430.8285  2s   -213.2510  2p   -157.6321
  21-  1s  -2431.7055  2s   -213.9382  2p   -158.3312
  22-  1s  -2431.3234  2s   -213.6534  2p   -158.0412
  23-  1s  -2430.1438  2s   -212.5524  2p   -156.9350
  24-  1s  -2431.6155  2s   -213.8493  2p   -158.2424
  25-  1s  -2430.8558  2s   -213.2766  2p   -157.6580
  26-  1s  -2430.8319  2s   -213.2529  2p   -157.6342
  27-  1s  -2430.8161  2s   -213.2429  2p   -157.6238
  28-  1s  -2430.8751  2s   -213.3041  2p   -157.6850
  29-  1s  -2430.8157  2s   -213.2433  2p   -157.6241
  30-  1s  -2430.8589  2s   -213.2784  2p   -157.6599
  31-  1s -30434.3308  2s  -4659.5064  2p  -4190.9591  3s   -920.7215  3p   -766.5325
       3d   -531.7197  4s   -151.1435  4p   -103.2945
  32-  1s -30433.7703  2s  -4658.9890  2p  -4190.4407  3s   -920.1955  3p   -766.0066
       3d   -531.1967  4s   -150.5839  4p   -102.7327
  33-  1s -30433.7764  2s  -4658.9949  2p  -4190.4466  3s   -920.2013  3p   -766.0125
       3d   -531.2026  4s   -150.5896  4p   -102.7384
  34-  1s -30433.8621  2s  -4659.0890  2p  -4190.5395  3s   -920.3081  3p   -766.1193
       3d   -531.3086  4s   -150.7176  4p   -102.8671
  35-  1s -30433.8568  2s  -4659.0834  2p  -4190.5340  3s   -920.3021  3p   -766.1133
       3d   -531.3026  4s   -150.7108  4p   -102.8602
  36-  1s -30434.3238  2s  -4659.4996  2p  -4190.9523  3s   -920.7150  3p   -766.5259
       3d   -531.7131  4s   -151.1374  4p   -103.2885
  37-  1s -69686.9265  2s -12075.3530  2p -10572.1109  3s  -2797.0646  3p  -2350.4170
       3d  -1838.8091  4s   -583.7903  4p   -436.1795  4d   -248.6403  4f    -38.9952
  38-  1s -69686.9418  2s -12075.3679  2p -10572.1259  3s  -2797.0789  3p  -2350.4313
       3d  -1838.8235  4s   -583.8035  4p   -436.1926  4d   -248.6533  4f    -39.0077
  39-  1s -69686.9324  2s -12075.3585  2p -10572.1165  3s  -2797.0696  3p  -2350.4220
       3d  -1838.8142  4s   -583.7943  4p   -436.1834  4d   -248.6441  4f    -38.9985
  40-  1s -69686.9565  2s -12075.3822  2p -10572.1402  3s  -2797.0925  3p  -2350.4449
       3d  -1838.8372  4s   -583.8162  4p   -436.2052  4d   -248.6657  4f    -39.0197
  41-  1s -69686.9296  2s -12075.3559  2p -10572.1139  3s  -2797.0671  3p  -2350.4195
       3d  -1838.8117  4s   -583.7921  4p   -436.1812  4d   -248.6419  4f    -38.9965
  42-  1s -69686.9576  2s -12075.3833  2p -10572.1413  3s  -2797.0936  3p  -2350.4460
       3d  -1838.8383  4s   -583.8171  4p   -436.2060  4d   -248.6665  4f    -39.0204
```

A level's depth is the highest filled level less its own energy:

| Site | Shell | Depth in r²SCAN (eV) | Depth in LAK (eV) |
| --- | --- | --- | --- |
| F1 | 1s | 670.086 | 671.029 |
| F2 | 1s | 669.936 | 670.882 |
| F3 | 1s | 670.087 | 671.040 |
| F4 | 1s | 670.078 | 671.019 |
| F5 | 1s | 669.923 | 670.865 |
| F6 | 1s | 670.089 | 671.043 |
| S1 | 2p | 160.199 | 162.529 |
| S2 | 2p | 158.994 | 161.222 |
| S3 | 2p | 159.490 | 161.768 |
| S4 | 2p | 160.275 | 162.622 |
| S5 | 2p | 158.981 | 161.202 |
| S6 | 2p | 158.975 | 161.195 |
| S7 | 2p | 159.493 | 161.772 |
| S8 | 2p | 160.028 | 162.311 |
| S9 | 2p | 159.651 | 161.968 |
| S10 | 2p | 159.625 | 161.945 |
| S11 | 2p | 159.595 | 161.917 |
| S12 | 2p | 159.628 | 161.947 |
| S13 | 2p | 159.595 | 161.914 |
| S14 | 2p | 159.594 | 161.915 |
| S15 | 2p | 160.268 | 162.614 |
| S16 | 2p | 160.039 | 162.324 |
| S17 | 2p | 158.992 | 161.217 |
| S18 | 2p | 160.196 | 162.525 |
| S19 | 2p | 159.620 | 161.940 |
| S20 | 2p | 159.595 | 161.917 |
| S21 | 2p | 159.591 | 161.906 |
| S22 | 2p | 159.650 | 161.967 |
| S23 | 2p | 159.592 | 161.906 |
| S24 | 2p | 159.621 | 161.942 |
| Sb1 | 3d | 530.433 | 536.002 |
| Sb2 | 3d | 529.974 | 535.479 |
| Sb3 | 3d | 529.978 | 535.485 |
| Sb4 | 3d | 530.092 | 535.591 |
| Sb5 | 3d | 530.086 | 535.585 |
| Sb6 | 3d | 530.429 | 535.996 |
| W1 | 4f | 39.781 | 43.278 |
| W2 | 4f | 39.793 | 43.290 |
| W3 | 4f | 39.786 | 43.281 |
| W4 | 4f | 39.805 | 43.302 |
| W5 | 4f | 39.783 | 43.279 |
| W6 | 4f | 39.805 | 43.303 |

Its holes are made in a supercell of 84 atoms, in which a hole's images lie at least 10.9 Å away. The electron leaves the cell, whose charge a uniform background cancels.

The charge's images are screened by the electrons' permittivity, which r²SCAN gives, for independent particles and at zero frequency, as:

```
  frequency dependent      REAL DIELECTRIC FUNCTION (independent particle, no local field effects) density-density
     E(ev)        X           Y           Z
  ------------------------------------------------
    0.000000    9.997662    8.817879    6.169674
```

Only the diagonal is shown and used.

With it, Ewald's sum for a point charge in this supercell gives 0.158 eV, which the images have taken off the hole's energy and is added back.

A hole in F5's 1s shell, on a 3×3×2 mesh. The settings with the hole are below, and then the last cycles without it and with it.

```
ENCUT = 450
LREAL = Auto
NBANDS = 313
ISMEAR = 0
SIGMA = 0.03
METAGGA = R2SCAN
ICORELEVEL = 2
CLNT = 1
CLN = 1
CLL = 0
CLZ = 1
NELECT = 600.0

       N       E                     dE             d eps       ncg     rms          rms(c)
DAV:   8    -0.142121509168E+04    0.27468E-03   -0.12405E-03  8575   0.113E-01    0.692E-02
DAV:   9    -0.142121505447E+04    0.37215E-04   -0.59897E-04  5840   0.589E-02
   1 F= -.14212151E+04 E0= -.14212151E+04  d E =-.839894E-52
the core state eigenenergies are
   1-  1s   -666.1228

       N       E                     dE             d eps       ncg     rms          rms(c)
DAV:  18    -0.160127988075E+04   -0.11523E-03   -0.16302E-03  5960   0.634E-02    0.141E-01
DAV:  19    -0.160127987143E+04    0.93202E-05   -0.17760E-04  4530   0.394E-02
   1 F= -.16012799E+04 E0= -.16012799E+04  d E =-.229514E-25
```

VASP's list of core levels for the supercell without the hole has it at -666.1228 eV. So the hole adds (-1601.280) − (-1421.215) + (-666.123) + 0.158 = -846.029 eV to the level's depth.

A hole in F6's 1s shell, on a 3×3×2 mesh. The settings with the hole are below, and then the last cycles without it and with it.

```
ENCUT = 450
LREAL = Auto
NBANDS = 313
ISMEAR = 0
SIGMA = 0.03
METAGGA = R2SCAN
ICORELEVEL = 2
CLNT = 1
CLN = 1
CLL = 0
CLZ = 1
NELECT = 600.0

       N       E                     dE             d eps       ncg     rms          rms(c)
DAV:   8    -0.142121109814E+04    0.26001E-03   -0.12848E-03  8535   0.113E-01    0.702E-02
DAV:   9    -0.142121106719E+04    0.30948E-04   -0.61136E-04  5850   0.590E-02
   1 F= -.14212111E+04 E0= -.14212111E+04  d E =-.406692E-50
the core state eigenenergies are
   1-  1s   -666.2838

       N       E                     dE             d eps       ncg     rms          rms(c)
DAV:  21    -0.160119796864E+04    0.24310E-04   -0.96991E-04  6070   0.595E-02    0.155E-01
DAV:  22    -0.160119796706E+04    0.15767E-05   -0.72092E-05  3600   0.175E-02
   1 F= -.16011980E+04 E0= -.16011980E+04  d E =-.106949E-24
```

VASP's list of core levels for the supercell without the hole has it at -666.2838 eV. So the hole adds (-1601.198) − (-1421.211) + (-666.284) + 0.158 = -846.112 eV to the level's depth.

A hole in S4's 2p shell, on a 3×3×2 mesh. The settings with the hole are below, and then the last cycles without it and with it.

```
ENCUT = 450
LREAL = Auto
NBANDS = 313
ISMEAR = 0
SIGMA = 0.03
METAGGA = R2SCAN
ICORELEVEL = 2
CLNT = 2
CLN = 2
CLL = 1
CLZ = 1
NELECT = 600.0

       N       E                     dE             d eps       ncg     rms          rms(c)
DAV:   8    -0.142119202754E+04    0.19833E-03   -0.93087E-04  7032   0.981E-02    0.738E-02
DAV:   9    -0.142119200517E+04    0.22371E-04   -0.56104E-04  5936   0.534E-02
   1 F= -.14211920E+04 E0= -.14211920E+04  d E =-.190376E-47
the core state eigenenergies are
  13-  1s  -2427.6332  2s   -211.5591  2p   -156.1859

       N       E                     dE             d eps       ncg     rms          rms(c)
DAV:  13    -0.148368226531E+04   -0.54333E-03   -0.61487E-03  6184   0.108E-01    0.201E-01
DAV:  14    -0.148368232958E+04   -0.64264E-04   -0.31771E-04  5312   0.318E-02
   1 F= -.14836823E+04 E0= -.14836823E+04  d E =-.149042E-12
```

VASP's list of core levels for the supercell without the hole has it at -156.1859 eV. So the hole adds (-1483.682) − (-1421.192) + (-156.186) + 0.158 = -218.518 eV to the level's depth.

A hole in S6's 2p shell, on a 3×3×2 mesh. The settings with the hole are below, and then the last cycles without it and with it.

```
ENCUT = 450
LREAL = Auto
NBANDS = 313
ISMEAR = 0
SIGMA = 0.03
METAGGA = R2SCAN
ICORELEVEL = 2
CLNT = 2
CLN = 2
CLL = 1
CLZ = 1
NELECT = 600.0

       N       E                     dE             d eps       ncg     rms          rms(c)
DAV:   8    -0.142121707841E+04    0.20191E-03   -0.97200E-04  7112   0.996E-02    0.772E-02
DAV:   9    -0.142121705453E+04    0.23882E-04   -0.57445E-04  5952   0.540E-02
   1 F= -.14212171E+04 E0= -.14212171E+04  d E =-.404140E-46
the core state eigenenergies are
  13-  1s  -2426.1538  2s   -210.2627  2p   -154.8744

       N       E                     dE             d eps       ncg     rms          rms(c)
DAV:  16    -0.148534298337E+04   -0.93058E-04   -0.13696E-03  6096   0.545E-02    0.827E-02
DAV:  17    -0.148534299117E+04   -0.78004E-05   -0.78389E-05  3752   0.160E-02
   1 F= -.14853430E+04 E0= -.14853430E+04  d E =-.717301E-24
```

VASP's list of core levels for the supercell without the hole has it at -154.8744 eV. So the hole adds (-1485.343) − (-1421.217) + (-154.874) + 0.158 = -218.842 eV to the level's depth.

A hole in S7's 2p shell, on a 3×3×2 mesh. The settings with the hole are below, and then the last cycles without it and with it.

```
ENCUT = 450
LREAL = Auto
NBANDS = 313
ISMEAR = 0
SIGMA = 0.03
METAGGA = R2SCAN
ICORELEVEL = 2
CLNT = 2
CLN = 2
CLL = 1
CLZ = 1
NELECT = 600.0

       N       E                     dE             d eps       ncg     rms          rms(c)
DAV:   8    -0.142120122616E+04    0.19635E-03   -0.91576E-04  6992   0.972E-02    0.733E-02
DAV:   9    -0.142120120447E+04    0.21689E-04   -0.55551E-04  5928   0.529E-02
   1 F= -.14212012E+04 E0= -.14212012E+04  d E =-.452415E-45
the core state eigenenergies are
  13-  1s  -2426.7722  2s   -210.7751  2p   -155.3959

       N       E                     dE             d eps       ncg     rms          rms(c)
DAV:  12    -0.148463024723E+04    0.31941E-04   -0.23668E-03  6272   0.790E-02    0.302E-01
DAV:  13    -0.148463017525E+04    0.71981E-04   -0.19615E-04  4432   0.299E-02
   1 F= -.14846302E+04 E0= -.14846302E+04  d E =-.343665E-13
```

VASP's list of core levels for the supercell without the hole has it at -155.3959 eV. So the hole adds (-1484.630) − (-1421.201) + (-155.396) + 0.158 = -218.667 eV to the level's depth.

A hole in S10's 2p shell, on a 3×3×2 mesh. The settings with the hole are below, and then the last cycles without it and with it.

```
ENCUT = 450
LREAL = Auto
NBANDS = 313
ISMEAR = 0
SIGMA = 0.03
METAGGA = R2SCAN
ICORELEVEL = 2
CLNT = 2
CLN = 2
CLL = 1
CLZ = 1
NELECT = 600.0

       N       E                     dE             d eps       ncg     rms          rms(c)
DAV:   8    -0.142120770663E+04    0.19841E-03   -0.97298E-04  7088   0.100E-01    0.742E-02
DAV:   9    -0.142120768246E+04    0.24169E-04   -0.57126E-04  5936   0.541E-02
   1 F= -.14212077E+04 E0= -.14212077E+04  d E =-.130803E-47
the core state eigenenergies are
  13-  1s  -2426.7989  2s   -210.9132  2p   -155.5243

       N       E                     dE             d eps       ncg     rms          rms(c)
DAV:  18    -0.148460811184E+04    0.15723E-03   -0.74009E-04  6520   0.662E-02    0.164E-01
DAV:  19    -0.148460809798E+04    0.13861E-04   -0.26687E-04  5096   0.315E-02
   1 F= -.14846081E+04 E0= -.14846081E+04  d E =-.114031E-31
```

VASP's list of core levels for the supercell without the hole has it at -155.5243 eV. So the hole adds (-1484.608) − (-1421.208) + (-155.524) + 0.158 = -218.766 eV to the level's depth.

A hole in S16's 2p shell, on a 3×3×2 mesh. The settings with the hole are below, and then the last cycles without it and with it.

```
ENCUT = 450
LREAL = Auto
NBANDS = 313
ISMEAR = 0
SIGMA = 0.03
METAGGA = R2SCAN
ICORELEVEL = 2
CLNT = 2
CLN = 2
CLL = 1
CLZ = 1
NELECT = 600.0

       N       E                     dE             d eps       ncg     rms          rms(c)
DAV:   8    -0.142120768522E+04    0.19943E-03   -0.95735E-04  7104   0.985E-02    0.769E-02
DAV:   9    -0.142120766241E+04    0.22808E-04   -0.56806E-04  5944   0.535E-02
   1 F= -.14212077E+04 E0= -.14212077E+04  d E =-.399272E-45
the core state eigenenergies are
  13-  1s  -2427.3176  2s   -211.3338  2p   -155.9531

       N       E                     dE             d eps       ncg     rms          rms(c)
DAV:  15    -0.148422412553E+04   -0.49074E-04   -0.20259E-03  6128   0.619E-02    0.149E-01
DAV:  16    -0.148422411019E+04    0.15337E-04   -0.10722E-04  4136   0.187E-02
   1 F= -.14842241E+04 E0= -.14842241E+04  d E =-.123380E-27
```

VASP's list of core levels for the supercell without the hole has it at -155.9531 eV. So the hole adds (-1484.224) − (-1421.208) + (-155.953) + 0.158 = -218.811 eV to the level's depth.

A hole in Sb1's 3d shell, on a 3×3×2 mesh. The settings with the hole are below, and then the last cycles without it and with it.

```
ENCUT = 450
LREAL = Auto
NBANDS = 318
ISMEAR = 0
SIGMA = 0.03
NELECT = 610.0
METAGGA = R2SCAN
ICORELEVEL = 2
CLNT = 3
CLN = 3
CLL = 2
CLZ = 1

       N       E                     dE             d eps       ncg     rms          rms(c)
DAV:   6    -0.142113927033E+04    0.94543E-04   -0.32964E-03  9008   0.164E-01    0.135E-01
DAV:   7    -0.142113926824E+04    0.20842E-05   -0.74369E-04  7312   0.993E-02
   1 F= -.14211393E+04 E0= -.14211393E+04  d E =-.950269E-59
the core state eigenenergies are
  61-  1s -30411.7774  2s  -4647.1566  2p  -4177.4806  3s   -916.0715  3p   -761.7607
       3d   -526.4076  4s   -149.1358  4p   -101.3877

       N       E                     dE             d eps       ncg     rms          rms(c)
DAV:  16    -0.170129282044E+04   -0.11164E-03   -0.48864E-03  7712   0.148E-01    0.112E-01
DAV:  17    -0.170129285323E+04   -0.32786E-04   -0.42174E-04  6392   0.500E-02
   1 F= -.17012929E+04 E0= -.17012929E+04  d E =-.380606E-22
```

VASP's list of core levels for the supercell without the hole has it at -526.4076 eV. So the hole adds (-1701.293) − (-1421.139) + (-526.408) + 0.158 = -806.403 eV to the level's depth.

A hole in Sb2's 3d shell, on a 3×3×2 mesh. The settings with the hole are below, and then the last cycles without it and with it.

```
ENCUT = 450
LREAL = Auto
NBANDS = 318
ISMEAR = 0
SIGMA = 0.03
NELECT = 610.0
METAGGA = R2SCAN
ICORELEVEL = 2
CLNT = 3
CLN = 3
CLL = 2
CLZ = 1

       N       E                     dE             d eps       ncg     rms          rms(c)
DAV:   7    -0.142125675199E+04    0.16403E-03   -0.15395E-03  9616   0.115E-01    0.779E-02
DAV:   8    -0.142125671096E+04    0.41024E-04   -0.65316E-04  6584   0.765E-02
   1 F= -.14212567E+04 E0= -.14212567E+04  d E =-.266137E-60
the core state eigenenergies are
  61-  1s -30411.2503  2s  -4646.6732  2p  -4176.9959  3s   -915.5685  3p   -761.2579
       3d   -525.9098  4s   -148.5757  4p   -100.8211

       N       E                     dE             d eps       ncg     rms          rms(c)
DAV:  19    -0.170271289413E+04   -0.16940E-03   -0.90522E-04  6392   0.637E-02    0.179E-01
DAV:  20    -0.170271289031E+04    0.38262E-05   -0.73543E-05  3512   0.304E-02
   1 F= -.17027129E+04 E0= -.17027129E+04  d E =-.169715E-13
```

VASP's list of core levels for the supercell without the hole has it at -525.9098 eV. So the hole adds (-1702.713) − (-1421.257) + (-525.910) + 0.158 = -807.208 eV to the level's depth.

A hole in Sb4's 3d shell, on a 3×3×2 mesh. The settings with the hole are below, and then the last cycles without it and with it.

```
ENCUT = 450
LREAL = Auto
NBANDS = 318
ISMEAR = 0
SIGMA = 0.03
NELECT = 610.0
METAGGA = R2SCAN
ICORELEVEL = 2
CLNT = 3
CLN = 3
CLL = 2
CLZ = 1

       N       E                     dE             d eps       ncg     rms          rms(c)
DAV:   7    -0.142125781396E+04   -0.18162E-04   -0.10639E-03  7824   0.101E-01    0.777E-02
DAV:   8    -0.142125781714E+04   -0.31808E-05   -0.28588E-04  4888   0.774E-02
   1 F= -.14212578E+04 E0= -.14212578E+04  d E =-.127452E-45
the core state eigenenergies are
  61-  1s -30411.3550  2s  -4646.7853  2p  -4177.1069  3s   -915.6899  3p   -761.3794
       3d   -526.0307  4s   -148.7098  4p   -100.9558

       N       E                     dE             d eps       ncg     rms          rms(c)
DAV:  16    -0.170259906020E+04   -0.37794E-03   -0.42407E-03  6656   0.101E-01    0.120E-01
DAV:  17    -0.170259902647E+04    0.33734E-04   -0.41793E-04  6184   0.110E-01
   1 F= -.17025990E+04 E0= -.17025990E+04  d E =-.903382E-16
```

VASP's list of core levels for the supercell without the hole has it at -526.0307 eV. So the hole adds (-1702.599) − (-1421.258) + (-526.031) + 0.158 = -807.214 eV to the level's depth.

The hole in W3 gave nothing, since the electrons didn't settle.

| Site | Depth (eV) | Hole taken from | What it adds (eV) | Sum (eV) |
| --- | --- | --- | --- | --- |
| F1 | 670.086 | F6 | -846.112 | -176.026 |
| F2 | 669.936 | F5 | -846.029 | -176.093 |
| F3 | 670.087 | F6 | -846.112 | -176.026 |
| F4 | 670.078 | F6 | -846.112 | -176.035 |
| F5 | 669.923 | F5 | -846.029 | -176.107 |
| F6 | 670.089 | F6 | -846.112 | -176.023 |
| S1 | 160.199 | S4 | -218.518 | -58.319 |
| S2 | 158.994 | S6 | -218.842 | -59.848 |
| S3 | 159.490 | S7 | -218.667 | -59.176 |
| S4 | 160.275 | S4 | -218.518 | -58.243 |
| S5 | 158.981 | S6 | -218.842 | -59.861 |
| S6 | 158.975 | S6 | -218.842 | -59.867 |
| S7 | 159.493 | S7 | -218.667 | -59.174 |
| S8 | 160.028 | S16 | -218.811 | -58.783 |
| S9 | 159.651 | S10 | -218.766 | -59.115 |
| S10 | 159.625 | S10 | -218.766 | -59.141 |
| S11 | 159.595 | S10 | -218.766 | -59.171 |
| S12 | 159.628 | S10 | -218.766 | -59.139 |
| S13 | 159.595 | S10 | -218.766 | -59.172 |
| S14 | 159.594 | S10 | -218.766 | -59.172 |
| S15 | 160.268 | S4 | -218.518 | -58.250 |
| S16 | 160.039 | S16 | -218.811 | -58.772 |
| S17 | 158.992 | S6 | -218.842 | -59.850 |
| S18 | 160.196 | S4 | -218.518 | -58.322 |
| S19 | 159.620 | S10 | -218.766 | -59.147 |
| S20 | 159.595 | S10 | -218.766 | -59.171 |
| S21 | 159.591 | S10 | -218.766 | -59.175 |
| S22 | 159.650 | S10 | -218.766 | -59.116 |
| S23 | 159.592 | S10 | -218.766 | -59.174 |
| S24 | 159.621 | S10 | -218.766 | -59.145 |
| Sb1 | 530.433 | Sb1 | -806.403 | -275.970 |
| Sb2 | 529.974 | Sb2 | -807.208 | -277.234 |
| Sb3 | 529.978 | Sb2 | -807.208 | -277.229 |
| Sb4 | 530.092 | Sb4 | -807.214 | -277.122 |
| Sb5 | 530.086 | Sb4 | -807.214 | -277.128 |
| Sb6 | 530.429 | Sb1 | -806.403 | -275.974 |

### WS2, a competing phase

Within 0.02 Å its space group is P63/mmc, and its cell of 6 atoms has these vectors in Å, which fix x, y and z: a₁ = (3.1708, 0.0000, 0.0000); a₂ = (-1.5854, 2.7460, 0.0000); a₃ = (0.0000, 0.0000, 12.4712). Each atom's number in VASP's tables for this cell (a supercell has its own), its site and its fractional coordinates are:

```
  1 S1    0.33333 0.66667 0.12481
  2 S1    0.66667 0.33333 0.62481
  3 S1    0.33333 0.66667 0.37519
  4 S1    0.66667 0.33333 0.87519
  5 W1    0.33333 0.66667 0.75000
  6 W1    0.66667 0.33333 0.25000
```

| Site | Atoms in the cell | Neighbours (within 1.2 times either atom's nearest, as they are or scaled by covalent radii, with no atom but hydrogen between; a cation among anions lists only those) |
| --- | --- | --- |
| S1 | 4 | 3 W at 2.41 Å |
| W1 | 2 | 6 S at 2.41 Å |

The ground state in r²SCAN, on a 8×8×2 mesh, where the highest filled level is at 7.8766 and the lowest empty one at 9.1768 eV. Its core levels, by atom, are:

```
       N       E                     dE             d eps       ncg     rms          rms(c)
DAV:   8    -0.144356954307E+03   -0.14156E-06   -0.69572E-07  1192   0.440E-03
   1 F= -.14435695E+03 E0= -.14435695E+03  d E =-.387346E-53

the core state eigenenergies are
   1-  1s  -2423.4640  2s   -207.5734  2p   -152.1852
   2-  1s  -2423.4640  2s   -207.5735  2p   -152.1852
   3-  1s  -2423.4640  2s   -207.5734  2p   -152.1852
   4-  1s  -2423.4640  2s   -207.5735  2p   -152.1852
   5-  1s -69650.4050  2s -12051.7609  2p -10546.6613  3s  -2784.8460  3p  -2337.7075
       3d  -1824.7782  4s   -576.1757  4p   -428.5954  4d   -241.0855  4f    -32.3837
   6-  1s -69650.4050  2s -12051.7609  2p -10546.6613  3s  -2784.8461  3p  -2337.7076
       3d  -1824.7782  4s   -576.1757  4p   -428.5954  4d   -241.0856  4f    -32.3837
```

The ground state in LAK, on a 8×8×2 mesh, where the highest filled level is at 8.0683 and the lowest empty one at 9.4238 eV. Its core levels, by atom, are:

```
       N       E                     dE             d eps       ncg     rms          rms(c)
DAV:  10     0.757917042179E+02   -0.77735E-08   -0.62473E-07  1168   0.506E-03
   1 F= 0.75791704E+02 E0= 0.75791704E+02  d E =-.170963E-38

the core state eigenenergies are
   1-  1s  -2427.5849  2s   -210.0086  2p   -154.3898
   2-  1s  -2427.5849  2s   -210.0086  2p   -154.3898
   3-  1s  -2427.5849  2s   -210.0086  2p   -154.3898
   4-  1s  -2427.5849  2s   -210.0086  2p   -154.3898
   5-  1s -69683.7097  2s -12072.1350  2p -10568.8931  3s  -2793.8446  3p  -2347.1969
       3d  -1835.5893  4s   -580.5666  4p   -432.9555  4d   -245.4158  4f    -35.7691
   6-  1s -69683.7098  2s -12072.1351  2p -10568.8931  3s  -2793.8446  3p  -2347.1970
       3d  -1835.5894  4s   -580.5667  4p   -432.9555  4d   -245.4159  4f    -35.7692
```

A level's depth is the highest filled level less its own energy:

| Site | Shell | Depth in r²SCAN (eV) | Depth in LAK (eV) |
| --- | --- | --- | --- |
| S1 | 2p | 160.062 | 162.458 |
| W1 | 4f | 40.260 | 43.837 |

Its holes are made in a supercell of 42 atoms, in which a hole's images lie at least 8.4 Å away. The electron leaves the cell, whose charge a uniform background cancels.

The charge's images are screened by the electrons' permittivity, which r²SCAN gives, for independent particles and at zero frequency, as:

```
  frequency dependent      REAL DIELECTRIC FUNCTION (independent particle, no local field effects) density-density
     E(ev)        X           Y           Z          XY          YZ          ZX
  --------------------------------------------------------------------------------------------------------------
    0.000000   13.335493   13.335493    8.234384   -0.000000   -0.000000   -0.000000
```

With it, Ewald's sum for a point charge in this supercell gives 0.158 eV, which the images have taken off the hole's energy and is added back.

A hole in S1's 2p shell, on a 3×3×2 mesh. The settings with the hole are below, and then the last cycles without it and with it.

```
ENCUT = 450
LREAL = Auto
NBANDS = 190
ISMEAR = 0
SIGMA = 0.03
METAGGA = R2SCAN
ICORELEVEL = 2
CLNT = 1
CLN = 2
CLL = 1
CLZ = 1
NELECT = 364.0

       N       E                     dE             d eps       ncg     rms          rms(c)
DAV:   6    -0.980969968051E+03   -0.44404E-04   -0.12209E-03  3696   0.110E-01    0.139E-01
DAV:   7    -0.980969960868E+03    0.71835E-05   -0.12625E-04  2936   0.317E-02
   1 F= -.98096996E+03 E0= -.98096996E+03  d E =-.428959E-51
the core state eigenenergies are
   1-  1s  -2424.2358  2s   -208.3489  2p   -152.9601

       N       E                     dE             d eps       ncg     rms          rms(c)
DAV:  14    -0.104698476115E+04    0.13447E-03   -0.35781E-04  3848   0.696E-02    0.495E-02
DAV:  15    -0.104698472558E+04    0.35570E-04   -0.33077E-04  3840   0.450E-02
   1 F= -.10469847E+04 E0= -.10469847E+04  d E =-.819893E-49
```

VASP's list of core levels for the supercell without the hole has it at -152.9601 eV. So the hole adds (-1046.985) − (-980.970) + (-152.960) + 0.158 = -218.817 eV to the level's depth.

A hole in W1's 4f shell, on a 3×3×2 mesh. The settings with the hole are below, and then the last cycles without it and with it.

```
ENCUT = 450
LREAL = Auto
NBANDS = 190
ISMEAR = 0
SIGMA = 0.03
METAGGA = R2SCAN
ICORELEVEL = 2
CLNT = 2
CLN = 4
CLL = 3
CLZ = 1
NELECT = 364.0

       N       E                     dE             d eps       ncg     rms          rms(c)
DAV:   6    -0.983132406789E+03   -0.74761E-04   -0.96160E-04  4696   0.953E-02    0.801E-02
DAV:   7    -0.983132395938E+03    0.10851E-04   -0.26307E-04  3480   0.628E-02
   1 F= -.98313240E+03 E0= -.98313240E+03  d E =-.790662E-50
the core state eigenenergies are
  29-  1s -69651.1874  2s -12052.5390  2p -10547.4398  3s  -2785.6177  3p  -2338.4792
       3d  -1825.5507  4s   -576.9375  4p   -429.3562  4d   -241.8451  4f    -33.1393

       N       E                     dE             d eps       ncg     rms          rms(c)
DAV:  23    -0.120790287440E+04    0.15087E-02   -0.34026E-03  4152   0.138E-01    0.466E-01
DAV:  24    -0.120790283884E+04    0.35557E-04   -0.39217E-04  4136   0.418E-02
   1 F= -.12079028E+04 E0= -.12079028E+04  d E =-.212849E-30
```

VASP's list of core levels for the supercell without the hole has it at -33.1393 eV. So the hole adds (-1207.903) − (-983.132) + (-33.139) + 0.158 = -257.752 eV to the level's depth.

| Site | Depth (eV) | Hole taken from | What it adds (eV) | Sum (eV) |
| --- | --- | --- | --- | --- |
| S1 | 160.062 | S1 | -218.817 | -58.755 |
| W1 | 40.260 | W1 | -257.752 | -217.492 |

### Sb2S3, a competing phase

Within 0.02 Å its space group is Pnma, and its cell of 20 atoms has these vectors in Å, which fix x, y and z: a₁ = (0.0000, 3.8445, 0.0000); a₂ = (0.0000, 0.0000, 11.2084); a₃ = (11.4760, 0.0000, 0.0000). Each atom's number in VASP's tables for this cell (a supercell has its own), its site and its fractional coordinates are:

(This output is printed above, under “NMR shieldings of SbWS4F, polymorph S2”.)

(This table is printed above, under “NMR shieldings of SbWS4F, polymorph S2”.)

The ground state in r²SCAN, on a 6×2×2 mesh, where the highest filled level is at 4.2953 and the lowest empty one at 5.7950 eV. Its core levels, by atom, are:

```
       N       E                     dE             d eps       ncg     rms          rms(c)
DAV:  11    -0.307848411448E+03    0.11696E-05   -0.29288E-06  2688   0.310E-02
   1 F= -.30784841E+03 E0= -.30784841E+03  d E =-.295097E-15

the core state eigenenergies are
   1-  1s  -2425.9571  2s   -210.0475  2p   -154.6609
   2-  1s  -2425.9571  2s   -210.0475  2p   -154.6609
   3-  1s  -2426.0832  2s   -210.1660  2p   -154.7802
   4-  1s  -2426.0832  2s   -210.1660  2p   -154.7802
   5-  1s  -2426.0051  2s   -210.1000  2p   -154.7132
   6-  1s  -2426.0051  2s   -210.1000  2p   -154.7132
   7-  1s  -2425.9571  2s   -210.0475  2p   -154.6609
   8-  1s  -2425.9571  2s   -210.0475  2p   -154.6609
   9-  1s  -2426.0832  2s   -210.1660  2p   -154.7802
  10-  1s  -2426.0832  2s   -210.1660  2p   -154.7802
  11-  1s  -2426.0051  2s   -210.1000  2p   -154.7132
  12-  1s  -2426.0051  2s   -210.1000  2p   -154.7132
  13-  1s -30411.1028  2s  -4646.5233  2p  -4176.8462  3s   -915.4201  3p   -761.1095
       3d   -525.7610  4s   -148.4335  4p   -100.6797
  14-  1s -30411.1028  2s  -4646.5233  2p  -4176.8462  3s   -915.4201  3p   -761.1095
       3d   -525.7610  4s   -148.4335  4p   -100.6797
  15-  1s -30411.0735  2s  -4646.4923  2p  -4176.8152  3s   -915.3907  3p   -761.0801
       3d   -525.7312  4s   -148.4089  4p   -100.6558
  16-  1s -30411.0735  2s  -4646.4923  2p  -4176.8152  3s   -915.3907  3p   -761.0801
       3d   -525.7312  4s   -148.4089  4p   -100.6558
  17-  1s -30411.1028  2s  -4646.5233  2p  -4176.8462  3s   -915.4201  3p   -761.1095
       3d   -525.7610  4s   -148.4335  4p   -100.6797
  18-  1s -30411.1028  2s  -4646.5233  2p  -4176.8462  3s   -915.4201  3p   -761.1095
       3d   -525.7610  4s   -148.4335  4p   -100.6797
  19-  1s -30411.0735  2s  -4646.4923  2p  -4176.8152  3s   -915.3907  3p   -761.0801
       3d   -525.7312  4s   -148.4089  4p   -100.6558
  20-  1s -30411.0735  2s  -4646.4923  2p  -4176.8152  3s   -915.3907  3p   -761.0801
       3d   -525.7312  4s   -148.4089  4p   -100.6558
```

The ground state in LAK, on a 6×2×2 mesh, where the highest filled level is at 4.5317 and the lowest empty one at 6.2183 eV. Its core levels, by atom, are:

```
       N       E                     dE             d eps       ncg     rms          rms(c)
DAV:  13     0.199032694449E+03   -0.12025E-05   -0.25631E-06  2688   0.260E-02
   1 F= 0.19903269E+03 E0= 0.19903269E+03  d E =-.317667E-13

the core state eigenenergies are
   1-  1s  -2429.9263  2s   -212.3371  2p   -156.7197
   2-  1s  -2429.9263  2s   -212.3371  2p   -156.7197
   3-  1s  -2430.1009  2s   -212.4976  2p   -156.8813
   4-  1s  -2430.1009  2s   -212.4976  2p   -156.8813
   5-  1s  -2429.9503  2s   -212.3687  2p   -156.7509
   6-  1s  -2429.9503  2s   -212.3687  2p   -156.7509
   7-  1s  -2429.9263  2s   -212.3371  2p   -156.7197
   8-  1s  -2429.9263  2s   -212.3371  2p   -156.7197
   9-  1s  -2430.1009  2s   -212.4976  2p   -156.8813
  10-  1s  -2430.1009  2s   -212.4976  2p   -156.8813
  11-  1s  -2429.9503  2s   -212.3687  2p   -156.7509
  12-  1s  -2429.9503  2s   -212.3687  2p   -156.7509
  13-  1s -30433.7151  2s  -4658.9368  2p  -4190.3883  3s   -920.1473  3p   -765.9585
       3d   -531.1480  4s   -150.5437  4p   -102.6938
  14-  1s -30433.7151  2s  -4658.9368  2p  -4190.3883  3s   -920.1473  3p   -765.9585
       3d   -531.1480  4s   -150.5437  4p   -102.6938
  15-  1s -30433.6721  2s  -4658.8919  2p  -4190.3434  3s   -920.1042  3p   -765.9153
       3d   -531.1045  4s   -150.5047  4p   -102.6547
  16-  1s -30433.6721  2s  -4658.8919  2p  -4190.3434  3s   -920.1042  3p   -765.9153
       3d   -531.1045  4s   -150.5047  4p   -102.6547
  17-  1s -30433.7151  2s  -4658.9368  2p  -4190.3883  3s   -920.1473  3p   -765.9585
       3d   -531.1480  4s   -150.5437  4p   -102.6938
  18-  1s -30433.7151  2s  -4658.9368  2p  -4190.3883  3s   -920.1473  3p   -765.9585
       3d   -531.1480  4s   -150.5437  4p   -102.6938
  19-  1s -30433.6721  2s  -4658.8919  2p  -4190.3434  3s   -920.1042  3p   -765.9153
       3d   -531.1045  4s   -150.5047  4p   -102.6547
  20-  1s -30433.6721  2s  -4658.8919  2p  -4190.3434  3s   -920.1042  3p   -765.9153
       3d   -531.1045  4s   -150.5047  4p   -102.6547
```

A level's depth is the highest filled level less its own energy:

| Site | Shell | Depth in r²SCAN (eV) | Depth in LAK (eV) |
| --- | --- | --- | --- |
| S1 | 2p | 158.956 | 161.251 |
| S2 | 2p | 159.076 | 161.413 |
| S3 | 2p | 159.008 | 161.283 |
| Sb1 | 3d | 530.056 | 535.680 |
| Sb2 | 3d | 530.026 | 535.636 |

Its holes are made in a supercell of 60 atoms, in which a hole's images lie at least 11.5 Å away. The electron leaves the cell, whose charge a uniform background cancels.

The charge's images are screened by the electrons' permittivity, which r²SCAN gives, for independent particles and at zero frequency, as:

```
  frequency dependent      REAL DIELECTRIC FUNCTION (independent particle, no local field effects) density-density
     E(ev)        X           Y           Z          XY          YZ          ZX
  --------------------------------------------------------------------------------------------------------------
    0.000000    9.790619   13.832316   13.359391    0.000000   -0.000000    0.000000
```

With it, Ewald's sum for a point charge in this supercell gives 0.146 eV, which the images have taken off the hole's energy and is added back.

A hole in S1's 2p shell, on a 2×2×2 mesh. The settings with the hole are below, and then the last cycles without it and with it.

```
ENCUT = 450
LREAL = Auto
NBANDS = 177
ISMEAR = 0
SIGMA = 0.03
METAGGA = R2SCAN
ICORELEVEL = 2
CLNT = 1
CLN = 2
CLL = 1
CLZ = 1
NELECT = 336.0

       N       E                     dE             d eps       ncg     rms          rms(c)
DAV:   6    -0.923181898341E+03   -0.40961E-04   -0.10838E-03  3728   0.652E-02    0.731E-02
DAV:   7    -0.923181915927E+03   -0.17587E-04   -0.11143E-04  1632   0.244E-02
   1 F= -.92318192E+03 E0= -.92318192E+03  d E =-.230374E-11
the core state eigenenergies are
   1-  1s  -2425.3022  2s   -209.3951  2p   -154.0082

       N       E                     dE             d eps       ncg     rms          rms(c)
DAV:  17    -0.988513136254E+03   -0.11943E-03   -0.12463E-03  2992   0.703E-02    0.162E-01
DAV:  18    -0.988513112667E+03    0.23587E-04   -0.67718E-05  1640   0.193E-02
   1 F= -.98851311E+03 E0= -.98851311E+03  d E =-.513906E-20
```

VASP's list of core levels for the supercell without the hole has it at -154.0082 eV. So the hole adds (-988.513) − (-923.182) + (-154.008) + 0.146 = -219.193 eV to the level's depth.

A hole in S3's 2p shell, on a 2×2×2 mesh. The settings with the hole are below, and then the last cycles without it and with it.

```
ENCUT = 450
LREAL = Auto
NBANDS = 177
ISMEAR = 0
SIGMA = 0.03
METAGGA = R2SCAN
ICORELEVEL = 2
CLNT = 1
CLN = 2
CLL = 1
CLZ = 1
NELECT = 336.0

       N       E                     dE             d eps       ncg     rms          rms(c)
DAV:   6    -0.923183287937E+03   -0.42344E-04   -0.11053E-03  3736   0.662E-02    0.715E-02
DAV:   7    -0.923183305196E+03   -0.17259E-04   -0.11054E-04  1664   0.244E-02
   1 F= -.92318331E+03 E0= -.92318331E+03  d E =-.117665E-11
the core state eigenenergies are
   1-  1s  -2425.3502  2s   -209.4471  2p   -154.0600

       N       E                     dE             d eps       ncg     rms          rms(c)
DAV:  20    -0.988473381143E+03    0.40445E-04   -0.11184E-03  3360   0.596E-02    0.674E-02
DAV:  21    -0.988473403439E+03   -0.22296E-04   -0.28001E-04  2416   0.299E-02
   1 F= -.98847340E+03 E0= -.98847340E+03  d E =-.243558E-17
```

VASP's list of core levels for the supercell without the hole has it at -154.0600 eV. So the hole adds (-988.473) − (-923.183) + (-154.060) + 0.146 = -219.204 eV to the level's depth.

A hole in Sb1's 3d shell, on a 2×2×2 mesh. The settings with the hole are below, and then the last cycles without it and with it.

```
ENCUT = 450
LREAL = Auto
NBANDS = 182
ISMEAR = 0
SIGMA = 0.03
NELECT = 346.0
METAGGA = R2SCAN
ICORELEVEL = 2
CLNT = 2
CLN = 3
CLL = 2
CLZ = 1

       N       E                     dE             d eps       ncg     rms          rms(c)
DAV:   6    -0.923215768227E+03   -0.13612E-03   -0.46537E-04  3194   0.613E-02    0.967E-02
DAV:   7    -0.923215766894E+03    0.13326E-05   -0.22585E-04  2332   0.670E-02
   1 F= -.92321577E+03 E0= -.92321577E+03  d E =-.598319E-15
the core state eigenenergies are
  37-  1s -30410.4875  2s  -4645.9082  2p  -4176.2310  3s   -914.8057  3p   -760.4952
       3d   -525.1465  4s   -147.8203  4p   -100.0666

       N       E                     dE             d eps       ncg     rms          rms(c)
DAV:  12    -0.120562728199E+04   -0.57525E-03   -0.51520E-03  4474   0.224E-01    0.407E-01
DAV:  13    -0.120562726250E+04    0.19489E-04   -0.21259E-04  2054   0.456E-02
   1 F= -.12056273E+04 E0= -.12056273E+04  d E =-.329829E-21
```

VASP's list of core levels for the supercell without the hole has it at -525.1465 eV. So the hole adds (-1205.627) − (-923.216) + (-525.146) + 0.146 = -807.412 eV to the level's depth.

A hole in Sb2's 3d shell, on a 2×2×2 mesh. The settings with the hole are below, and then the last cycles without it and with it.

```
ENCUT = 450
LREAL = Auto
NBANDS = 182
ISMEAR = 0
SIGMA = 0.03
NELECT = 346.0
METAGGA = R2SCAN
ICORELEVEL = 2
CLNT = 2
CLN = 3
CLL = 2
CLZ = 1

       N       E                     dE             d eps       ncg     rms          rms(c)
DAV:   6    -0.923211652970E+03   -0.13154E-03   -0.42155E-04  3196   0.608E-02    0.847E-02
DAV:   7    -0.923211647204E+03    0.57666E-05   -0.16715E-04  2032   0.712E-02
   1 F= -.92321165E+03 E0= -.92321165E+03  d E =-.163596E-13
the core state eigenenergies are
  37-  1s -30410.4578  2s  -4645.8769  2p  -4176.1997  3s   -914.7762  3p   -760.4656
       3d   -525.1166  4s   -147.7958  4p   -100.0428

       N       E                     dE             d eps       ncg     rms          rms(c)
DAV:  22    -0.120565386193E+04    0.14479E-03   -0.34092E-04  2972   0.671E-02    0.186E-01
DAV:  23    -0.120565387461E+04   -0.12686E-04   -0.45110E-05  1636   0.445E-02
   1 F= -.12056539E+04 E0= -.12056539E+04  d E =-.585578E-20
```

VASP's list of core levels for the supercell without the hole has it at -525.1166 eV. So the hole adds (-1205.654) − (-923.212) + (-525.117) + 0.146 = -807.413 eV to the level's depth.

| Site | Depth (eV) | Hole taken from | What it adds (eV) | Sum (eV) |
| --- | --- | --- | --- | --- |
| S1 | 158.956 | S1 | -219.193 | -60.237 |
| S2 | 159.076 | S3 | -219.204 | -60.128 |
| S3 | 159.008 | S3 | -219.204 | -60.195 |
| Sb1 | 530.056 | Sb1 | -807.412 | -277.355 |
| Sb2 | 530.026 | Sb2 | -807.413 | -277.386 |

### SbF3, a competing phase

Within 0.02 Å its space group is Ama2, and its cell of 8 atoms has these vectors in Å, which fix x, y and z: a₁ = (0.0000, 3.6495, 2.3664); a₂ = (0.0000, -3.6495, 2.3664); a₃ = (7.1920, 0.0000, 0.0000). Each atom's number in VASP's tables for this cell (a supercell has its own), its site and its fractional coordinates are:

```
  1 F1    0.60565 0.68277 0.25000
  2 F1    0.68277 0.60565 0.75000
  3 F2    0.42544 0.01425 0.57087
  4 F2    0.01425 0.42544 0.42913
  5 F2    0.42544 0.01425 0.92913
  6 F2    0.01425 0.42544 0.07087
  7 Sb1   0.21052 0.79964 0.25000
  8 Sb1   0.79964 0.21052 0.75000
```

(This table is printed above, under “NMR shieldings of SbWS4F, polymorph S2”.)

The ground state in r²SCAN, on a 6×6×3 mesh, where the highest filled level is at 0.4346 and the lowest empty one at 5.5249 eV. Its core levels, by atom, are:

```
       N       E                     dE             d eps       ncg     rms          rms(c)
DAV:  10    -0.898926694860E+02   -0.12596E-06   -0.10582E-06  1456   0.390E-02
   1 F= -.89892669E+02 E0= -.89892669E+02  d E =-.694332E-18

the core state eigenenergies are
   1-  1s   -667.8883
   2-  1s   -667.8883
   3-  1s   -667.7344
   4-  1s   -667.7344
   5-  1s   -667.7344
   6-  1s   -667.7344
   7-  1s -30413.6178  2s  -4648.9843  2p  -4179.3098  3s   -917.8874  3p   -763.5766
       3d   -528.2241  4s   -150.9353  4p   -103.1857
   8-  1s -30413.6178  2s  -4648.9843  2p  -4179.3098  3s   -917.8874  3p   -763.5766
       3d   -528.2241  4s   -150.9353  4p   -103.1857
```

The ground state in LAK, on a 6×6×3 mesh, where the highest filled level is at 0.6255 and the lowest empty one at 5.7406 eV. Its core levels, by atom, are:

```
       N       E                     dE             d eps       ncg     rms          rms(c)
DAV:   9     0.284970284078E+02    0.11899E-05   -0.19254E-06  1680   0.343E-02
   1 F= 0.28497028E+02 E0= 0.28497028E+02  d E =-.391658E-15

the core state eigenenergies are
   1-  1s   -668.7471
   2-  1s   -668.7471
   3-  1s   -668.5923
   4-  1s   -668.5923
   5-  1s   -668.5923
   6-  1s   -668.5923
   7-  1s -30436.3204  2s  -4661.4831  2p  -4192.9370  3s   -922.6867  3p   -768.4977
       3d   -533.6855  4s   -153.0904  4p   -105.2398
   8-  1s -30436.3204  2s  -4661.4831  2p  -4192.9370  3s   -922.6867  3p   -768.4977
       3d   -533.6855  4s   -153.0904  4p   -105.2398
```

A level's depth is the highest filled level less its own energy:

| Site | Shell | Depth in r²SCAN (eV) | Depth in LAK (eV) |
| --- | --- | --- | --- |
| F1 | 1s | 668.323 | 669.373 |
| F2 | 1s | 668.169 | 669.218 |
| Sb1 | 3d | 528.659 | 534.311 |

Its holes are made in a supercell of 32 atoms, in which a hole's images lie at least 8.6 Å away. The electron leaves the cell, whose charge a uniform background cancels.

The charge's images are screened by the electrons' permittivity, which r²SCAN gives, for independent particles and at zero frequency, as:

```
  frequency dependent      REAL DIELECTRIC FUNCTION (independent particle, no local field effects) density-density
     E(ev)        X           Y           Z
  ------------------------------------------------
    0.000000    3.125631    2.864733    2.949858
```

Only the diagonal is shown and used.

With it, Ewald's sum for a point charge in this supercell gives 0.881 eV, which the images have taken off the hole's energy and is added back.

A hole in F1's 1s shell, on a 3×3×3 mesh. The settings with the hole are below, and then the last cycles without it and with it.

```
ENCUT = 450
LREAL = Auto
NBANDS = 112
ISMEAR = 0
SIGMA = 0.03
METAGGA = R2SCAN
ICORELEVEL = 2
CLNT = 1
CLN = 1
CLL = 0
CLZ = 1
NELECT = 208.0

       N       E                     dE             d eps       ncg     rms          rms(c)
DAV:   6    -0.360003251655E+03    0.95535E-04   -0.49429E-04  2360   0.937E-02    0.390E-02
DAV:   7    -0.360003271334E+03   -0.19679E-04   -0.11142E-04  1624   0.399E-02
   1 F= -.36000327E+03 E0= -.36000327E+03  d E =-.233176E-17
the core state eigenenergies are
   1-  1s   -667.6607

       N       E                     dE             d eps       ncg     rms          rms(c)
DAV:  12    -0.538622508633E+03   -0.44217E-04   -0.74608E-04  2440   0.149E-01    0.443E-02
DAV:  13    -0.538622486733E+03    0.21900E-04   -0.13094E-04  2040   0.594E-02
   1 F= -.53862249E+03 E0= -.53862249E+03  d E =-.173150E-14
```

VASP's list of core levels for the supercell without the hole has it at -667.6607 eV. So the hole adds (-538.622) − (-360.003) + (-667.661) + 0.881 = -845.399 eV to the level's depth.

A hole in F2's 1s shell, on a 3×3×3 mesh. The settings with the hole are below, and then the last cycles without it and with it.

```
ENCUT = 450
LREAL = Auto
NBANDS = 112
ISMEAR = 0
SIGMA = 0.03
METAGGA = R2SCAN
ICORELEVEL = 2
CLNT = 1
CLN = 1
CLL = 0
CLZ = 1
NELECT = 208.0

       N       E                     dE             d eps       ncg     rms          rms(c)
DAV:   6    -0.360000056973E+03    0.10167E-03   -0.55116E-04  3336   0.913E-02    0.374E-02
DAV:   7    -0.360000066963E+03   -0.99906E-05   -0.12862E-04  2344   0.560E-02
   1 F= -.36000007E+03 E0= -.36000007E+03  d E =-.208646E-15
the core state eigenenergies are
   1-  1s   -667.5188

       N       E                     dE             d eps       ncg     rms          rms(c)
DAV:  12    -0.538741401505E+03    0.29019E-04   -0.71578E-04  3312   0.164E-01    0.349E-02
DAV:  13    -0.538741416422E+03   -0.14917E-04   -0.21775E-04  3016   0.766E-02
   1 F= -.53874142E+03 E0= -.53874142E+03  d E =-.165672E-17
```

VASP's list of core levels for the supercell without the hole has it at -667.5188 eV. So the hole adds (-538.741) − (-360.000) + (-667.519) + 0.881 = -845.379 eV to the level's depth.

A hole in Sb1's 3d shell, on a 3×3×3 mesh. The settings with the hole are below, and then the last cycles without it and with it.

```
ENCUT = 450
LREAL = Auto
NBANDS = 117
ISMEAR = 0
SIGMA = 0.03
NELECT = 218.0
METAGGA = R2SCAN
ICORELEVEL = 2
CLNT = 2
CLN = 3
CLL = 2
CLZ = 1

       N       E                     dE             d eps       ncg     rms          rms(c)
DAV:   6    -0.359931823253E+03    0.16470E-03   -0.70044E-04  3422   0.136E-01    0.375E-02
DAV:   7    -0.359931824686E+03   -0.14332E-05   -0.16333E-04  2039   0.570E-02
   1 F= -.35993182E+03 E0= -.35993182E+03  d E =-.198281E-25
the core state eigenenergies are
  25-  1s -30413.2511  2s  -4648.6185  2p  -4178.9438  3s   -917.5230  3p   -763.2122
       3d   -527.8596  4s   -150.5736  4p   -102.8244

       N       E                     dE             d eps       ncg     rms          rms(c)
DAV:  10    -0.638518008997E+03    0.45302E-04   -0.21219E-04  2815   0.735E-02    0.679E-02
DAV:  11    -0.638517984643E+03    0.24354E-04   -0.11719E-04  2084   0.112E-01
   1 F= -.63851798E+03 E0= -.63851798E+03  d E =-.125876E-20
```

VASP's list of core levels for the supercell without the hole has it at -527.8596 eV. So the hole adds (-638.518) − (-359.932) + (-527.860) + 0.881 = -805.565 eV to the level's depth.

| Site | Depth (eV) | Hole taken from | What it adds (eV) | Sum (eV) |
| --- | --- | --- | --- | --- |
| F1 | 668.323 | F1 | -845.399 | -177.076 |
| F2 | 668.169 | F2 | -845.379 | -177.210 |
| Sb1 | 528.659 | Sb1 | -805.565 | -276.906 |

### S, a competing phase

Within 0.02 Å its space group is Fddd, and its cell of 32 atoms has these vectors in Å, which fix x, y and z: a₁ = (5.1719, 6.3598, 0.0000); a₂ = (-5.1719, 6.3598, 0.0000); a₃ = (5.1719, 0.0000, 12.1859). Each atom's number in VASP's tables for this cell (a supercell has its own), its site and its fractional coordinates are:

(This output is printed above, under “Field gradients at the nuclei of SbWS4F, polymorph S2”.)

(This table is printed above, under “NMR shieldings of SbWS4F, polymorph S2”.)

The ground state in r²SCAN, on a 3×3×2 mesh, where the highest filled level is at 2.4831 and the lowest empty one at 4.7721 eV. Its core levels, by atom, are:

```
       N       E                     dE             d eps       ncg     rms          rms(c)
DAV:   8    -0.255742700842E+03    0.28546E-05   -0.36476E-06  1408   0.621E-03
   1 F= -.25574270E+03 E0= -.25574270E+03  d E =-.277058E-15

the core state eigenenergies are
   1-  1s  -2428.9444  2s   -212.8775  2p   -157.5039
   2-  1s  -2428.9443  2s   -212.8774  2p   -157.5038
   3-  1s  -2428.9444  2s   -212.8775  2p   -157.5038
   4-  1s  -2428.9443  2s   -212.8774  2p   -157.5037
   5-  1s  -2428.9443  2s   -212.8774  2p   -157.5038
   6-  1s  -2428.9443  2s   -212.8774  2p   -157.5037
   7-  1s  -2428.9443  2s   -212.8774  2p   -157.5038
   8-  1s  -2428.9443  2s   -212.8774  2p   -157.5038
   9-  1s  -2428.9817  2s   -212.9154  2p   -157.5417
  10-  1s  -2428.9817  2s   -212.9155  2p   -157.5418
  11-  1s  -2428.9816  2s   -212.9153  2p   -157.5415
  12-  1s  -2428.9817  2s   -212.9153  2p   -157.5416
  13-  1s  -2428.9815  2s   -212.9152  2p   -157.5414
  14-  1s  -2428.9817  2s   -212.9154  2p   -157.5416
  15-  1s  -2428.9816  2s   -212.9154  2p   -157.5417
  16-  1s  -2428.9818  2s   -212.9155  2p   -157.5418
  17-  1s  -2429.0115  2s   -212.9451  2p   -157.5714
  18-  1s  -2429.0115  2s   -212.9452  2p   -157.5714
  19-  1s  -2429.0115  2s   -212.9452  2p   -157.5714
  20-  1s  -2429.0116  2s   -212.9452  2p   -157.5715
  21-  1s  -2429.0116  2s   -212.9452  2p   -157.5715
  22-  1s  -2429.0116  2s   -212.9452  2p   -157.5715
  23-  1s  -2429.0116  2s   -212.9452  2p   -157.5715
  24-  1s  -2429.0116  2s   -212.9452  2p   -157.5715
  25-  1s  -2429.0010  2s   -212.9376  2p   -157.5637
  26-  1s  -2429.0009  2s   -212.9376  2p   -157.5637
  27-  1s  -2429.0009  2s   -212.9376  2p   -157.5636
  28-  1s  -2429.0009  2s   -212.9375  2p   -157.5636
  29-  1s  -2429.0009  2s   -212.9376  2p   -157.5636
  30-  1s  -2429.0008  2s   -212.9375  2p   -157.5635
  31-  1s  -2429.0009  2s   -212.9376  2p   -157.5637
  32-  1s  -2429.0008  2s   -212.9375  2p   -157.5636
```

The ground state in LAK, on a 3×3×2 mesh, where the highest filled level is at 2.4244 and the lowest empty one at 4.9112 eV. Its core levels, by atom, are:

```
       N       E                     dE             d eps       ncg     rms          rms(c)
DAV:   9    -0.670879623708E+02   -0.34706E-05   -0.79022E-06  1376   0.863E-03
   1 F= -.67087962E+02 E0= -.67087962E+02  d E =-.920117E-12

the core state eigenenergies are
   1-  1s  -2433.2372  2s   -215.4782  2p   -159.8710
   2-  1s  -2433.2357  2s   -215.4767  2p   -159.8694
   3-  1s  -2433.2372  2s   -215.4782  2p   -159.8709
   4-  1s  -2433.2357  2s   -215.4767  2p   -159.8693
   5-  1s  -2433.2372  2s   -215.4781  2p   -159.8708
   6-  1s  -2433.2357  2s   -215.4766  2p   -159.8693
   7-  1s  -2433.2371  2s   -215.4782  2p   -159.8709
   8-  1s  -2433.2357  2s   -215.4767  2p   -159.8694
   9-  1s  -2433.2832  2s   -215.5217  2p   -159.9146
  10-  1s  -2433.2838  2s   -215.5223  2p   -159.9152
  11-  1s  -2433.2831  2s   -215.5216  2p   -159.9144
  12-  1s  -2433.2837  2s   -215.5222  2p   -159.9150
  13-  1s  -2433.2830  2s   -215.5215  2p   -159.9143
  14-  1s  -2433.2837  2s   -215.5222  2p   -159.9150
  15-  1s  -2433.2831  2s   -215.5216  2p   -159.9145
  16-  1s  -2433.2838  2s   -215.5223  2p   -159.9152
  17-  1s  -2433.3088  2s   -215.5486  2p   -159.9414
  18-  1s  -2433.3093  2s   -215.5491  2p   -159.9419
  19-  1s  -2433.3088  2s   -215.5486  2p   -159.9414
  20-  1s  -2433.3093  2s   -215.5491  2p   -159.9418
  21-  1s  -2433.3089  2s   -215.5487  2p   -159.9414
  22-  1s  -2433.3093  2s   -215.5491  2p   -159.9419
  23-  1s  -2433.3089  2s   -215.5487  2p   -159.9415
  24-  1s  -2433.3093  2s   -215.5491  2p   -159.9420
  25-  1s  -2433.2912  2s   -215.5359  2p   -159.9283
  26-  1s  -2433.2914  2s   -215.5362  2p   -159.9286
  27-  1s  -2433.2911  2s   -215.5360  2p   -159.9285
  28-  1s  -2433.2914  2s   -215.5362  2p   -159.9288
  29-  1s  -2433.2911  2s   -215.5360  2p   -159.9285
  30-  1s  -2433.2913  2s   -215.5361  2p   -159.9287
  31-  1s  -2433.2912  2s   -215.5359  2p   -159.9283
  32-  1s  -2433.2914  2s   -215.5361  2p   -159.9285
```

A level's depth is the highest filled level less its own energy:

| Site | Shell | Depth in r²SCAN (eV) | Depth in LAK (eV) |
| --- | --- | --- | --- |
| S1 | 2p | 159.987 | 162.295 |
| S2 | 2p | 160.025 | 162.339 |
| S3 | 2p | 160.055 | 162.366 |
| S4 | 2p | 160.047 | 162.353 |

Its holes are made in a supercell of 64 atoms, in which a hole's images lie at least 10.3 Å away. The electron leaves the cell, whose charge a uniform background cancels.

The charge's images are screened by the electrons' permittivity, which r²SCAN gives, for independent particles and at zero frequency, as:

```
  frequency dependent      REAL DIELECTRIC FUNCTION (independent particle, no local field effects) density-density
     E(ev)        X           Y           Z          XY          YZ          ZX
  --------------------------------------------------------------------------------------------------------------
    0.000000    4.932275    5.476159    6.527650    0.000000   -0.000000   -0.000000
```

With it, Ewald's sum for a point charge in this supercell gives 0.313 eV, which the images have taken off the hole's energy and is added back.

A hole in S2's 2p shell, on a 2×2×2 mesh. The settings with the hole are below, and then the last cycles without it and with it.

```
ENCUT = 450
LREAL = Auto
NBANDS = 202
ISMEAR = 0
SIGMA = 0.03
METAGGA = R2SCAN
ICORELEVEL = 2
CLNT = 1
CLN = 2
CLL = 1
CLZ = 1
NELECT = 384.0

       N       E                     dE             d eps       ncg     rms          rms(c)
DAV:   6    -0.513689204690E+03    0.25344E-04   -0.64194E-04  3792   0.547E-02    0.184E-01
DAV:   7    -0.513689223631E+03   -0.18941E-04   -0.90634E-05  1864   0.216E-02
   1 F= -.51368922E+03 E0= -.51368922E+03  d E =-.268541E-17
the core state eigenenergies are
   1-  1s  -2429.4437  2s   -213.3780  2p   -158.0041

       N       E                     dE             d eps       ncg     rms          rms(c)
DAV:  14    -0.574436879246E+03   -0.44966E-03   -0.55129E-03  3392   0.143E-01    0.376E-01
DAV:  15    -0.574436864597E+03    0.14649E-04   -0.11672E-04  2144   0.217E-02
   1 F= -.57443686E+03 E0= -.57443686E+03  d E =-.433979E-21
```

VASP's list of core levels for the supercell without the hole has it at -158.0041 eV. So the hole adds (-574.437) − (-513.689) + (-158.004) + 0.313 = -218.439 eV to the level's depth.

| Site | Depth (eV) | Hole taken from | What it adds (eV) | Sum (eV) |
| --- | --- | --- | --- | --- |
| S1 | 159.987 | S2 | -218.439 | -58.452 |
| S2 | 160.025 | S2 | -218.439 | -58.414 |
| S3 | 160.055 | S2 | -218.439 | -58.384 |
| S4 | 160.047 | S2 | -218.439 | -58.392 |

### Shifts

The mean of F's sums in SbF3, weighted by atoms, is -177.165 eV. So F1's line lies at -176.026 − (-177.165) = +1.14 eV from it. The column without the hole is the same difference of the depths alone, and the error bar is how much that changes in LAK.

| Element | Reference | Mean of its sums (eV) |
| --- | --- | --- |
| F | SbF3 | -177.165 |
| S | WS2 | -58.755 |
| Sb | Sb2S3 | -277.371 |

| Line | Phase | Site | Atoms | Reference | Shift (eV) | That shell's level, without the hole (eV) | Own hole |
| --- | --- | --- | --- | --- | --- | --- | --- |
| F 1s | S2 | F1 | 1 | SbF3 | +1.14 ± 0.11 | +1.87 | no |
| F 1s | S2 | F2 | 1 | SbF3 | +1.07 ± 0.10 | +1.72 | no |
| F 1s | S2 | F3 | 1 | SbF3 | +1.14 ± 0.10 | +1.87 | no |
| F 1s | S2 | F4 | 1 | SbF3 | +1.13 ± 0.11 | +1.86 | no |
| F 1s | S2 | F5 | 1 | SbF3 | +1.06 ± 0.11 | +1.70 | yes |
| F 1s | S2 | F6 | 1 | SbF3 | +1.14 ± 0.10 | +1.87 | yes |
| F 1s | SbF3 | F1 | 2 | SbF3 | +0.09 ± <0.01 | +0.10 | yes |
| F 1s | SbF3 | F2 | 4 | SbF3 | -0.04 ± <0.01 | -0.05 | yes |
| S 2p | S2 | S1 | 1 | WS2 | +0.44 ± 0.07 | +0.14 | no |
| S 2p | S2 | S2 | 1 | WS2 | -1.09 ± 0.17 | -1.07 | no |
| S 2p | S2 | S3 | 1 | WS2 | -0.42 ± 0.12 | -0.57 | no |
| S 2p | S2 | S4 | 1 | WS2 | +0.51 ± 0.05 | +0.21 | yes |
| S 2p | S2 | S5 | 1 | WS2 | -1.11 ± 0.18 | -1.08 | no |
| S 2p | S2 | S6 | 1 | WS2 | -1.11 ± 0.18 | -1.09 | yes |
| S 2p | S2 | S7 | 1 | WS2 | -0.42 ± 0.12 | -0.57 | yes |
| S 2p | S2 | S8 | 1 | WS2 | -0.03 ± 0.11 | -0.03 | no |
| S 2p | S2 | S9 | 1 | WS2 | -0.36 ± 0.08 | -0.41 | no |
| S 2p | S2 | S10 | 1 | WS2 | -0.39 ± 0.08 | -0.44 | yes |
| S 2p | S2 | S11 | 1 | WS2 | -0.42 ± 0.07 | -0.47 | no |
| S 2p | S2 | S12 | 1 | WS2 | -0.38 ± 0.08 | -0.43 | no |
| S 2p | S2 | S13 | 1 | WS2 | -0.42 ± 0.08 | -0.47 | no |
| S 2p | S2 | S14 | 1 | WS2 | -0.42 ± 0.08 | -0.47 | no |
| S 2p | S2 | S15 | 1 | WS2 | +0.51 ± 0.05 | +0.21 | no |
| S 2p | S2 | S16 | 1 | WS2 | -0.02 ± 0.11 | -0.02 | yes |
| S 2p | S2 | S17 | 1 | WS2 | -1.10 ± 0.17 | -1.07 | no |
| S 2p | S2 | S18 | 1 | WS2 | +0.43 ± 0.07 | +0.13 | no |
| S 2p | S2 | S19 | 1 | WS2 | -0.39 ± 0.08 | -0.44 | no |
| S 2p | S2 | S20 | 1 | WS2 | -0.42 ± 0.07 | -0.47 | no |
| S 2p | S2 | S21 | 1 | WS2 | -0.42 ± 0.08 | -0.47 | no |
| S 2p | S2 | S22 | 1 | WS2 | -0.36 ± 0.08 | -0.41 | no |
| S 2p | S2 | S23 | 1 | WS2 | -0.42 ± 0.08 | -0.47 | no |
| S 2p | S2 | S24 | 1 | WS2 | -0.39 ± 0.08 | -0.44 | no |
| S 2p | Sb2S3 | S1 | 4 | WS2 | -1.48 ± 0.10 | -1.11 | yes |
| S 2p | Sb2S3 | S2 | 4 | WS2 | -1.37 ± 0.06 | -0.99 | no |
| S 2p | Sb2S3 | S3 | 4 | WS2 | -1.44 ± 0.12 | -1.05 | yes |
| S 2p | S | S1 | 8 | WS2 | +0.30 ± 0.09 | -0.07 | no |
| S 2p | S | S2 | 8 | WS2 | +0.34 ± 0.08 | -0.04 | yes |
| S 2p | S | S3 | 8 | WS2 | +0.37 ± 0.08 | -0.01 | no |
| S 2p | S | S4 | 8 | WS2 | +0.36 ± 0.09 | -0.02 | no |
| Sb 3d | S2 | Sb1 | 1 | Sb2S3 | +1.40 ± 0.05 | +0.39 | yes |
| Sb 3d | S2 | Sb2 | 1 | Sb2S3 | +0.14 ± 0.11 | -0.07 | yes |
| Sb 3d | S2 | Sb3 | 1 | Sb2S3 | +0.14 ± 0.11 | -0.06 | no |
| Sb 3d | S2 | Sb4 | 1 | Sb2S3 | +0.25 ± 0.12 | +0.05 | yes |
| Sb 3d | S2 | Sb5 | 1 | Sb2S3 | +0.24 ± 0.12 | +0.04 | no |
| Sb 3d | S2 | Sb6 | 1 | Sb2S3 | +1.40 ± 0.05 | +0.39 | no |
| Sb 3d | Sb2S3 | Sb1 | 4 | Sb2S3 | +0.02 ± 0.01 | +0.01 | yes |
| Sb 3d | Sb2S3 | Sb2 | 4 | Sb2S3 | -0.02 ± 0.01 | -0.01 | yes |
| Sb 3d | SbF3 | Sb1 | 2 | Sb2S3 | +0.46 ± 0.04 | -1.38 | yes |

The spacing of two elements' lines needs no valence top, and no correction for images while both holes stay compact, so its change from a competing phase is the surer mark. Its error bar is how much the same change, taken from the depths alone, differs in LAK.

| Lines | Phase | Competing phase | Difference of the mean sums (eV) | The same in the competing phase (eV) | Change (eV) |
| --- | --- | --- | --- | --- | --- |
| Sb 3d − F 1s | S2 | SbF3 | -100.725 | -99.741 | -0.98 ± 0.03 |
| Sb 3d − S 2p | S2 | Sb2S3 | -217.680 | -217.184 | -0.50 ± 0.09 |

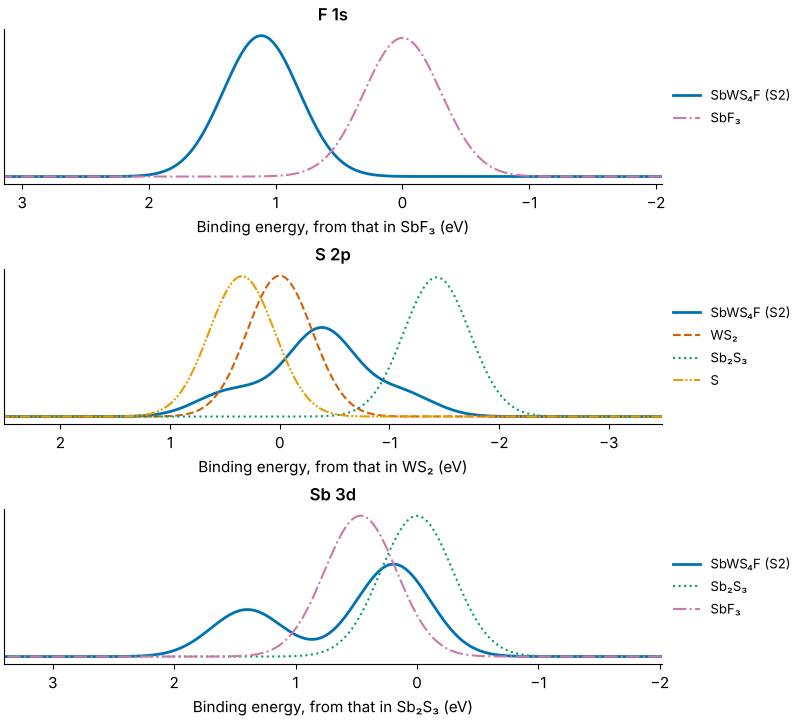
The core-level photoemission lines of SbWS4F (S2) and of its competing phases, with a core hole, in r²SCAN. Each crystal's energies are counted from its own valence top, or Fermi level if it has no gap, so unless both are metals, an offset between two crystals' lines includes the difference between those zeros. Each panel's zero is the mean line of the phase that its axis names. Lines are drawn 0.7 eV wide, without spin–orbit partners or satellites.

Each is the whole time from the start to the converged result. Like runs can differ several times over from one machine to another.

```
```

## Valence photoemission of SbWS4F, polymorph S2

An X-ray ejects a valence electron from close to a nucleus, where its orbital is much as in the free atom. So the spectrum is the density of filled states, with each element's s, p, d and f parts weighted by that atomic shell's cross-section: I(E) = Σ (σ/s) × D(E), with s the share that is explained below. The weights fall at different rates as the photons harden, so two photon energies tell the orbitals apart.

The states are from r²SCAN, at a cutoff of 500 eV, on the structure that r²SCAN+rVV10 relaxed, and are repeated in LAK, a meta-GGA of another design, for an error bar. Their energies are Kohn–Sham levels, which put localised bands at too small a binding energy. Spin–orbit splitting, satellites, lifetimes and the angle of emission are left out. Spectra are broadened to 0.6 eV at half height.

A cross-section is for a whole electron, while D(E) counts only the part of each state that lies inside the atoms' spheres. So each cross-section is divided by the share of the free atom's orbital that lies inside the same sphere. That is rough where the share is small, as for a cation's empty outer shells.

Nothing bound by more than 34 eV is shown, nor these shells, which lie near that limit or are frozen in the core: W 4f.

Polymorph S2 has the space group P1 and 42 atoms in its cell.

For reference, WS2, Sb2S3, SbF3 and S are relaxed in the same way and put through the same calculation. They made up the lowest mixture of competing phases at 0 K in the learned potential of the structure search. DFT may favour another mixture, so a sample that split could hold other phases, with other spectra.

The cross-sections are calculated for free atoms in their ground configurations, in the Hartree–Fock–Slater model, without relativity. For each electron of a shell l they are σ = (4π²αω/3)[l R(l − 1)² + (l + 1) R(l + 1)²]/(2l + 1), with R the radial dipole integral to the continuum. Each orbital is given the cross-section of the element's outermost shell of that kind. Where the filled s or p shell beneath is in the valence too, states within 6 eV of that deep band's peak are given the deep shell's cross-section instead. A d or f part with no such shell in the valence is mostly the neighbours' tails, and gets no weight.

| Shell | Level in the free atom (eV) | Barns per electron at 1.5 keV | Barns per electron at 6 keV | Radius set for the sphere (Å) | Share inside it |
| --- | --- | --- | --- | --- | --- |
| F 2s | -35.9 | 1400 | 29.8 | 0.85 | 0.908 |
| F 2p | -17.0 | 126 | 0.679 | 0.85 | 0.846 |
| S 3s | -20.8 | 975 | 33.4 | 1.1 | 0.783 |
| S 3p | -10.3 | 255 | 2.46 | 1.1 | 0.62 |
| Sb 5s | -14.9 | 737 | 50.7 | 1.39 | 0.737 |
| Sb 5p | -7.3 | 516 | 23.3 | 1.39 | 0.503 |
| Sb 4d | -43.0 | 4230 | 58.2 | 1.39 | 0.998 |
| W 6s | -6.6 | 271 | 20.8 | 1.45 | 0.309 |
| W 6p | -3.4 | 113 | 7.55 | 1.45 | 0.0901 |
| W 5d | -9.3 | 1600 | 50.6 | 1.45 | 0.881 |

### SbWS4F, polymorph S2

In r²SCAN, on a 5×3×2 mesh, the highest filled level is at 4.2077 eV. The settings and the last cycles are below, and then, as a sample of VASP's projections, those of the highest filled band at the first k-point. The atoms are 6 F, 24 S, 6 Sb, 6 W, in that order.

```
ENCUT = 500
ISMEAR = 0
SIGMA = 0.03
METAGGA = R2SCAN
LORBIT = 1
RWIGS = 0.85 1.1 1.39 1.45

       N       E                     dE             d eps       ncg     rms          rms(c)
DAV:   9    -0.723052888408E+03   -0.21762E-04   -0.46515E-04  8512   0.143E-01    0.347E-02
DAV:  10    -0.723052870466E+03    0.17942E-04   -0.60262E-05  5528   0.105E-01
   1 F= -.72305287E+03 E0= -.72305287E+03  d E =-.532322E-15

band   180 # energy    4.12738289 # occ.  2.00000000
ion      s     py     pz     px    dxy    dyz    dz2    dxz  x2-y2  fy3x2   fxyz   fyz2    fz3   fxz2   fzx2    fx3    tot
    1  0.000  0.001  0.000  0.000  0.000  0.000  0.000  0.000  0.000  0.000  0.000  0.000  0.000  0.000  0.000  0.000  0.001
    2  0.000  0.001  0.000  0.000  0.000  0.000  0.000  0.000  0.000  0.000  0.000  0.000  0.000  0.000  0.000  0.000  0.001
    3  0.000  0.001  0.000  0.000  0.000  0.000  0.000  0.000  0.000  0.000  0.000  0.000  0.000  0.000  0.000  0.000  0.001
    4  0.000  0.001  0.000  0.001  0.000  0.000  0.000  0.000  0.000  0.000  0.000  0.000  0.000  0.000  0.000  0.000  0.001
    5  0.000  0.002  0.000  0.000  0.000  0.000  0.000  0.000  0.000  0.000  0.000  0.000  0.000  0.000  0.000  0.000  0.003
    6  0.000  0.001  0.000  0.001  0.000  0.000  0.000  0.000  0.000  0.000  0.000  0.000  0.000  0.000  0.000  0.000  0.002
    7  0.000  0.000  0.014  0.000  0.000  0.000  0.000  0.000  0.000  0.000  0.000  0.000  0.000  0.000  0.000  0.000  0.015
    8  0.000  0.001  0.000  0.000  0.000  0.000  0.000  0.000  0.000  0.000  0.000  0.000  0.000  0.000  0.000  0.000  0.002
    9  0.004  0.000  0.018  0.003  0.000  0.002  0.000  0.000  0.000  0.000  0.000  0.000  0.000  0.000  0.000  0.000  0.027
   10  0.001  0.009  0.013  0.000  0.000  0.000  0.000  0.000  0.000  0.000  0.000  0.000  0.000  0.000  0.000  0.000  0.023
   11  0.000  0.000  0.002  0.000  0.000  0.000  0.000  0.000  0.000  0.000  0.000  0.000  0.000  0.000  0.000  0.000  0.002
   12  0.000  0.000  0.001  0.000  0.000  0.000  0.000  0.000  0.000  0.000  0.000  0.000  0.000  0.000  0.000  0.000  0.002
   13  0.001  0.000  0.007  0.001  0.000  0.001  0.000  0.000  0.000  0.000  0.000  0.000  0.000  0.000  0.000  0.000  0.010
   14  0.000  0.000  0.011  0.001  0.000  0.000  0.001  0.000  0.001  0.000  0.000  0.000  0.000  0.000  0.000  0.000  0.015
   15  0.000  0.001  0.005  0.000  0.000  0.000  0.001  0.000  0.000  0.000  0.000  0.000  0.000  0.000  0.000  0.000  0.007
   16  0.001  0.001  0.005  0.001  0.000  0.000  0.001  0.000  0.000  0.000  0.000  0.000  0.000  0.000  0.000  0.000  0.008
   17  0.001  0.001  0.007  0.001  0.000  0.000  0.001  0.000  0.000  0.000  0.000  0.000  0.000  0.000  0.000  0.000  0.010
   18  0.001  0.000  0.007  0.001  0.000  0.000  0.000  0.000  0.000  0.000  0.000  0.000  0.000  0.000  0.000  0.000  0.009
   19  0.000  0.000  0.005  0.002  0.000  0.000  0.001  0.000  0.000  0.000  0.000  0.000  0.000  0.000  0.000  0.000  0.009
   20  0.000  0.001  0.005  0.001  0.000  0.000  0.001  0.000  0.000  0.000  0.000  0.000  0.000  0.000  0.000  0.000  0.008
   21  0.001  0.020  0.032  0.000  0.000  0.000  0.000  0.000  0.000  0.000  0.000  0.000  0.000  0.000  0.000  0.000  0.055
   22  0.000  0.000  0.005  0.000  0.000  0.000  0.000  0.000  0.000  0.000  0.000  0.000  0.000  0.000  0.000  0.000  0.006
   23  0.001  0.002  0.001  0.000  0.000  0.000  0.000  0.000  0.000  0.000  0.000  0.000  0.000  0.000  0.000  0.000  0.004
   24  0.000  0.001  0.055  0.000  0.000  0.000  0.000  0.000  0.000  0.000  0.000  0.000  0.000  0.000  0.000  0.000  0.057
   25  0.000  0.001  0.006  0.001  0.000  0.000  0.001  0.000  0.000  0.000  0.000  0.000  0.000  0.000  0.000  0.000  0.009
   26  0.000  0.000  0.004  0.002  0.000  0.000  0.001  0.000  0.000  0.000  0.000  0.000  0.000  0.000  0.000  0.000  0.007
   27  0.000  0.001  0.005  0.000  0.000  0.000  0.001  0.000  0.000  0.000  0.000  0.000  0.000  0.000  0.000  0.000  0.007
   28  0.000  0.002  0.005  0.000  0.000  0.000  0.001  0.000  0.000  0.000  0.000  0.000  0.000  0.000  0.000  0.000  0.009
   29  0.000  0.001  0.005  0.000  0.000  0.000  0.001  0.000  0.000  0.000  0.000  0.000  0.000  0.000  0.000  0.000  0.008
   30  0.000  0.000  0.005  0.001  0.000  0.000  0.001  0.000  0.000  0.000  0.000  0.000  0.000  0.000  0.000  0.000  0.007
   31  0.001  0.000  0.000  0.000  0.000  0.000  0.000  0.000  0.000  0.000  0.000  0.000  0.000  0.000  0.000  0.000  0.002
   32  0.001  0.005  0.021  0.000  0.000  0.000  0.000  0.000  0.000  0.000  0.000  0.000  0.000  0.000  0.000  0.000  0.028
   33  0.001  0.001  0.009  0.000  0.000  0.000  0.000  0.000  0.000  0.000  0.000  0.000  0.000  0.000  0.000  0.000  0.011
   34  0.000  0.004  0.001  0.000  0.000  0.000  0.000  0.000  0.000  0.000  0.000  0.000  0.000  0.000  0.000  0.000  0.006
   35  0.000  0.009  0.002  0.000  0.000  0.000  0.000  0.000  0.000  0.000  0.000  0.000  0.000  0.000  0.000  0.000  0.011
   36  0.005  0.001  0.000  0.000  0.000  0.000  0.000  0.000  0.000  0.000  0.000  0.000  0.000  0.000  0.000  0.000  0.007
   37  0.001  0.000  0.000  0.000  0.004  0.000  0.030  0.000  0.011  0.000  0.000  0.000  0.000  0.000  0.000  0.000  0.047
   38  0.001  0.000  0.000  0.000  0.001  0.000  0.043  0.000  0.010  0.000  0.000  0.000  0.000  0.000  0.000  0.000  0.056
   39  0.000  0.000  0.000  0.000  0.005  0.000  0.036  0.000  0.008  0.000  0.000  0.000  0.000  0.000  0.000  0.000  0.051
   40  0.001  0.000  0.000  0.000  0.002  0.000  0.034  0.000  0.006  0.000  0.000  0.000  0.000  0.000  0.000  0.000  0.044
   41  0.001  0.000  0.000  0.000  0.015  0.000  0.035  0.000  0.000  0.000  0.000  0.000  0.000  0.000  0.000  0.000  0.051
   42  0.001  0.000  0.000  0.000  0.008  0.000  0.038  0.000  0.000  0.000  0.000  0.001  0.000  0.000  0.000  0.000  0.048
tot    0.026  0.070  0.256  0.020  0.036  0.004  0.227  0.001  0.038  0.000  0.000  0.002  0.001  0.001  0.001  0.001  0.685
```

In LAK, on a 5×3×2 mesh, the highest filled level is at 4.2829 eV. The settings and the last cycles are below, and then, as a sample of VASP's projections, those of the highest filled band at the first k-point. The atoms are 6 F, 24 S, 6 Sb, 6 W, in that order.

```
ENCUT = 500
ISMEAR = 0
SIGMA = 0.03
METAGGA = LAK
LORBIT = 1
RWIGS = 0.85 1.1 1.39 1.45

       N       E                     dE             d eps       ncg     rms          rms(c)
DAV:  11     0.344083707739E+03   -0.42302E-04   -0.19434E-04  7304   0.136E-01    0.180E-01
DAV:  12     0.344083699364E+03   -0.83749E-05   -0.45308E-05  5536   0.959E-02
   1 F= 0.34408370E+03 E0= 0.34408370E+03  d E =-.263366E-18

band   180 # energy    4.25752129 # occ.  2.00000000
ion      s     py     pz     px    dxy    dyz    dz2    dxz  x2-y2  fy3x2   fxyz   fyz2    fz3   fxz2   fzx2    fx3    tot
    1  0.000  0.001  0.000  0.000  0.000  0.000  0.000  0.000  0.000  0.000  0.000  0.000  0.000  0.000  0.000  0.000  0.001
    2  0.000  0.001  0.000  0.000  0.000  0.000  0.000  0.000  0.000  0.000  0.000  0.000  0.000  0.000  0.000  0.000  0.001
    3  0.000  0.001  0.000  0.000  0.000  0.000  0.000  0.000  0.000  0.000  0.000  0.000  0.000  0.000  0.000  0.000  0.001
    4  0.000  0.000  0.000  0.000  0.000  0.000  0.000  0.000  0.000  0.000  0.000  0.000  0.000  0.000  0.000  0.000  0.001
    5  0.000  0.001  0.000  0.000  0.000  0.000  0.000  0.000  0.000  0.000  0.000  0.000  0.000  0.000  0.000  0.000  0.002
    6  0.000  0.001  0.000  0.000  0.000  0.000  0.000  0.000  0.000  0.000  0.000  0.000  0.000  0.000  0.000  0.000  0.001
    7  0.000  0.000  0.007  0.000  0.000  0.000  0.000  0.000  0.000  0.000  0.000  0.000  0.000  0.000  0.000  0.000  0.008
    8  0.000  0.001  0.000  0.000  0.000  0.000  0.000  0.000  0.000  0.000  0.000  0.000  0.000  0.000  0.000  0.000  0.002
    9  0.003  0.000  0.012  0.002  0.000  0.001  0.000  0.000  0.000  0.000  0.000  0.000  0.000  0.000  0.000  0.000  0.017
   10  0.001  0.006  0.011  0.000  0.000  0.000  0.000  0.000  0.000  0.000  0.000  0.000  0.000  0.000  0.000  0.000  0.018
   11  0.000  0.000  0.002  0.000  0.000  0.000  0.000  0.000  0.000  0.000  0.000  0.000  0.000  0.000  0.000  0.000  0.002
   12  0.000  0.000  0.002  0.000  0.000  0.000  0.000  0.000  0.000  0.000  0.000  0.000  0.000  0.000  0.000  0.000  0.002
   13  0.001  0.000  0.006  0.001  0.000  0.000  0.000  0.000  0.000  0.000  0.000  0.000  0.000  0.000  0.000  0.000  0.009
   14  0.000  0.000  0.007  0.000  0.000  0.000  0.000  0.000  0.000  0.000  0.000  0.000  0.000  0.000  0.000  0.000  0.009
   15  0.000  0.001  0.007  0.000  0.000  0.000  0.001  0.000  0.000  0.000  0.000  0.000  0.000  0.000  0.000  0.000  0.010
   16  0.001  0.000  0.008  0.000  0.000  0.000  0.001  0.000  0.000  0.000  0.000  0.000  0.000  0.000  0.000  0.000  0.011
   17  0.001  0.000  0.009  0.001  0.000  0.000  0.001  0.000  0.000  0.000  0.000  0.000  0.000  0.000  0.000  0.000  0.012
   18  0.001  0.000  0.010  0.001  0.000  0.000  0.001  0.000  0.000  0.000  0.000  0.000  0.000  0.000  0.000  0.000  0.012
   19  0.000  0.000  0.009  0.001  0.000  0.000  0.001  0.000  0.000  0.000  0.000  0.000  0.000  0.000  0.000  0.000  0.011
   20  0.000  0.001  0.008  0.001  0.000  0.000  0.001  0.000  0.000  0.000  0.000  0.000  0.000  0.000  0.000  0.000  0.011
   21  0.001  0.011  0.017  0.000  0.000  0.000  0.000  0.000  0.000  0.000  0.000  0.000  0.000  0.000  0.000  0.000  0.029
   22  0.000  0.000  0.005  0.000  0.000  0.000  0.000  0.000  0.000  0.000  0.000  0.000  0.000  0.000  0.000  0.000  0.006
   23  0.000  0.001  0.000  0.000  0.000  0.000  0.000  0.000  0.000  0.000  0.000  0.000  0.000  0.000  0.000  0.000  0.002
   24  0.000  0.001  0.020  0.000  0.000  0.000  0.000  0.000  0.000  0.000  0.000  0.000  0.000  0.000  0.000  0.000  0.021
   25  0.000  0.000  0.008  0.001  0.000  0.000  0.001  0.000  0.000  0.000  0.000  0.000  0.000  0.000  0.000  0.000  0.011
   26  0.000  0.000  0.007  0.001  0.000  0.000  0.001  0.000  0.000  0.000  0.000  0.000  0.000  0.000  0.000  0.000  0.010
   27  0.000  0.001  0.009  0.000  0.000  0.000  0.001  0.000  0.000  0.000  0.000  0.000  0.000  0.000  0.000  0.000  0.011
   28  0.000  0.001  0.008  0.000  0.000  0.000  0.001  0.000  0.000  0.000  0.000  0.000  0.000  0.000  0.000  0.000  0.011
   29  0.000  0.001  0.009  0.000  0.000  0.000  0.001  0.000  0.000  0.000  0.000  0.000  0.000  0.000  0.000  0.000  0.011
   30  0.000  0.000  0.008  0.001  0.000  0.000  0.001  0.000  0.000  0.000  0.000  0.000  0.000  0.000  0.000  0.000  0.010
   31  0.001  0.000  0.000  0.000  0.000  0.000  0.000  0.000  0.000  0.000  0.000  0.000  0.000  0.000  0.000  0.000  0.001
   32  0.001  0.002  0.013  0.000  0.000  0.000  0.000  0.000  0.000  0.000  0.000  0.000  0.000  0.000  0.000  0.000  0.016
   33  0.001  0.001  0.008  0.000  0.000  0.000  0.000  0.000  0.000  0.000  0.000  0.000  0.000  0.000  0.000  0.000  0.009
   34  0.001  0.003  0.001  0.000  0.000  0.000  0.000  0.000  0.000  0.000  0.000  0.000  0.000  0.000  0.000  0.000  0.005
   35  0.001  0.004  0.001  0.000  0.000  0.000  0.000  0.000  0.000  0.000  0.000  0.000  0.000  0.000  0.000  0.000  0.007
   36  0.002  0.001  0.000  0.000  0.000  0.000  0.000  0.000  0.000  0.000  0.000  0.000  0.000  0.000  0.000  0.000  0.003
   37  0.001  0.000  0.000  0.000  0.002  0.000  0.054  0.000  0.006  0.000  0.000  0.000  0.000  0.000  0.000  0.000  0.063
   38  0.001  0.000  0.000  0.000  0.000  0.000  0.065  0.000  0.006  0.000  0.000  0.000  0.000  0.000  0.000  0.000  0.073
   39  0.001  0.000  0.000  0.000  0.003  0.000  0.060  0.000  0.004  0.000  0.000  0.000  0.000  0.000  0.000  0.000  0.068
   40  0.001  0.000  0.000  0.000  0.001  0.000  0.056  0.000  0.003  0.000  0.000  0.000  0.000  0.000  0.000  0.000  0.062
   41  0.001  0.000  0.000  0.000  0.008  0.000  0.058  0.000  0.000  0.000  0.000  0.000  0.000  0.000  0.000  0.000  0.068
   42  0.001  0.000  0.000  0.000  0.004  0.000  0.060  0.000  0.000  0.000  0.000  0.000  0.000  0.000  0.000  0.000  0.066
tot    0.025  0.041  0.211  0.013  0.019  0.002  0.369  0.001  0.020  0.000  0.000  0.001  0.001  0.001  0.000  0.002  0.707
```

The filled states of r²SCAN, per eV and atom, summed from VASP's projections with a Gaussian of standard deviation 0.15 eV, and the two spectra in barns per eV and atom, are below. Rows with next to no filled states are left out.

| Binding energy (eV) | F s | F p | S s | S p | S d | Sb s | Sb p | Sb d | W s | W p | W d | W f | At 1.5 keV | At 6 keV |
| --- | --- | --- | --- | --- | --- | --- | --- | --- | --- | --- | --- | --- | --- | --- |
| -0.4 | 0.000 | 0.000 | 0.000 | 0.000 | 0.000 | 0.000 | 0.000 | 0.000 | 0.000 | 0.000 | 0.000 | 0.000 | 7.45 | 0.191 |
| -0.2 | 0.000 | 0.000 | 0.000 | 0.010 | 0.000 | 0.000 | 0.001 | 0.000 | 0.000 | 0.000 | 0.002 | 0.000 | 30.3 | 0.793 |
| 0.0 | 0.000 | 0.002 | 0.001 | 0.067 | 0.002 | 0.002 | 0.010 | 0.001 | 0.000 | 0.000 | 0.014 | 0.000 | 75.3 | 2.02 |
| 0.2 | 0.000 | 0.003 | 0.002 | 0.111 | 0.004 | 0.004 | 0.016 | 0.001 | 0.001 | 0.000 | 0.040 | 0.000 | 126 | 3.51 |
| 0.4 | 0.000 | 0.002 | 0.002 | 0.067 | 0.003 | 0.003 | 0.008 | 0.000 | 0.001 | 0.001 | 0.060 | 0.001 | 175 | 5.03 |
| 0.6 | 0.000 | 0.002 | 0.002 | 0.092 | 0.003 | 0.005 | 0.007 | 0.001 | 0.001 | 0.002 | 0.089 | 0.002 | 241 | 6.97 |
| 0.8 | 0.000 | 0.004 | 0.004 | 0.180 | 0.006 | 0.009 | 0.013 | 0.002 | 0.002 | 0.005 | 0.120 | 0.003 | 321 | 9.21 |
| 1.0 | 0.000 | 0.005 | 0.006 | 0.238 | 0.008 | 0.011 | 0.016 | 0.002 | 0.001 | 0.007 | 0.147 | 0.004 | 376 | 10.7 |
| 1.2 | 0.000 | 0.006 | 0.006 | 0.236 | 0.008 | 0.011 | 0.018 | 0.002 | 0.001 | 0.008 | 0.139 | 0.003 | 373 | 10.6 |
| 1.4 | 0.000 | 0.007 | 0.007 | 0.238 | 0.006 | 0.012 | 0.021 | 0.003 | 0.001 | 0.010 | 0.084 | 0.003 | 320 | 8.97 |
| 1.6 | 0.000 | 0.008 | 0.007 | 0.238 | 0.005 | 0.013 | 0.023 | 0.003 | 0.001 | 0.011 | 0.037 | 0.003 | 265 | 7.29 |
| 1.8 | 0.000 | 0.011 | 0.007 | 0.238 | 0.004 | 0.014 | 0.025 | 0.003 | 0.000 | 0.011 | 0.025 | 0.003 | 246 | 6.7 |
| 2.0 | 0.000 | 0.013 | 0.009 | 0.265 | 0.005 | 0.014 | 0.027 | 0.003 | 0.000 | 0.013 | 0.039 | 0.004 | 268 | 7.3 |
| 2.2 | 0.000 | 0.015 | 0.010 | 0.293 | 0.006 | 0.012 | 0.029 | 0.002 | 0.001 | 0.015 | 0.056 | 0.004 | 310 | 8.49 |
| 2.4 | 0.000 | 0.013 | 0.011 | 0.309 | 0.006 | 0.009 | 0.022 | 0.002 | 0.001 | 0.018 | 0.089 | 0.005 | 344 | 9.58 |
| 2.6 | 0.000 | 0.014 | 0.010 | 0.273 | 0.006 | 0.007 | 0.015 | 0.001 | 0.002 | 0.018 | 0.110 | 0.006 | 346 | 9.81 |
| 2.8 | 0.000 | 0.028 | 0.007 | 0.194 | 0.005 | 0.012 | 0.023 | 0.002 | 0.002 | 0.010 | 0.082 | 0.004 | 317 | 9.16 |
| 3.0 | 0.000 | 0.036 | 0.007 | 0.186 | 0.005 | 0.014 | 0.032 | 0.002 | 0.001 | 0.007 | 0.075 | 0.003 | 286 | 8.3 |
| 3.2 | 0.000 | 0.030 | 0.007 | 0.165 | 0.005 | 0.011 | 0.025 | 0.002 | 0.001 | 0.006 | 0.062 | 0.002 | 265 | 7.62 |
| 3.4 | 0.000 | 0.025 | 0.007 | 0.168 | 0.005 | 0.007 | 0.023 | 0.002 | 0.001 | 0.006 | 0.058 | 0.002 | 277 | 7.79 |
| 3.6 | 0.000 | 0.038 | 0.009 | 0.230 | 0.006 | 0.008 | 0.027 | 0.002 | 0.001 | 0.008 | 0.090 | 0.002 | 328 | 9.08 |
| 3.8 | 0.000 | 0.063 | 0.010 | 0.284 | 0.007 | 0.008 | 0.025 | 0.002 | 0.002 | 0.014 | 0.121 | 0.003 | 370 | 10.1 |
| 4.0 | 0.000 | 0.146 | 0.009 | 0.253 | 0.006 | 0.006 | 0.021 | 0.002 | 0.002 | 0.013 | 0.110 | 0.003 | 352 | 9.32 |
| 4.2 | 0.000 | 0.272 | 0.008 | 0.166 | 0.003 | 0.005 | 0.020 | 0.002 | 0.001 | 0.006 | 0.054 | 0.002 | 297 | 7.5 |
| 4.4 | 0.000 | 0.318 | 0.011 | 0.137 | 0.003 | 0.004 | 0.019 | 0.003 | 0.003 | 0.004 | 0.036 | 0.001 | 278 | 6.96 |
| 4.6 | 0.000 | 0.253 | 0.019 | 0.177 | 0.004 | 0.004 | 0.017 | 0.003 | 0.011 | 0.009 | 0.067 | 0.002 | 316 | 8.38 |
| 4.8 | 0.000 | 0.212 | 0.030 | 0.235 | 0.006 | 0.004 | 0.015 | 0.004 | 0.019 | 0.016 | 0.099 | 0.003 | 351 | 9.69 |
| 5.0 | 0.000 | 0.217 | 0.027 | 0.205 | 0.005 | 0.004 | 0.014 | 0.004 | 0.019 | 0.015 | 0.068 | 0.002 | 324 | 8.93 |
| 5.2 | 0.000 | 0.189 | 0.016 | 0.155 | 0.003 | 0.004 | 0.017 | 0.005 | 0.010 | 0.007 | 0.033 | 0.001 | 258 | 6.85 |
| 5.4 | 0.000 | 0.137 | 0.010 | 0.140 | 0.002 | 0.004 | 0.015 | 0.004 | 0.002 | 0.005 | 0.030 | 0.001 | 211 | 5.36 |
| 5.6 | 0.000 | 0.078 | 0.009 | 0.141 | 0.003 | 0.004 | 0.010 | 0.003 | 0.001 | 0.006 | 0.035 | 0.001 | 204 | 5.22 |
| 5.8 | 0.000 | 0.073 | 0.011 | 0.168 | 0.004 | 0.007 | 0.013 | 0.003 | 0.004 | 0.005 | 0.045 | 0.001 | 233 | 6.25 |
| 6.0 | 0.001 | 0.107 | 0.010 | 0.174 | 0.005 | 0.006 | 0.020 | 0.003 | 0.010 | 0.007 | 0.077 | 0.001 | 273 | 7.67 |
| 6.2 | 0.002 | 0.162 | 0.008 | 0.148 | 0.004 | 0.003 | 0.030 | 0.004 | 0.019 | 0.007 | 0.075 | 0.001 | 283 | 8.24 |
| 6.4 | 0.003 | 0.217 | 0.007 | 0.109 | 0.003 | 0.003 | 0.041 | 0.005 | 0.022 | 0.006 | 0.045 | 0.001 | 249 | 7.45 |
| 6.6 | 0.002 | 0.144 | 0.007 | 0.079 | 0.002 | 0.003 | 0.027 | 0.003 | 0.020 | 0.004 | 0.031 | 0.001 | 185 | 5.77 |
| 6.8 | 0.000 | 0.037 | 0.006 | 0.052 | 0.001 | 0.003 | 0.007 | 0.001 | 0.017 | 0.003 | 0.020 | 0.000 | 119 | 4 |
| 7.0 | 0.000 | 0.004 | 0.006 | 0.034 | 0.001 | 0.007 | 0.001 | 0.000 | 0.011 | 0.002 | 0.010 | 0.000 | 72.6 | 2.73 |
| 7.2 | 0.000 | 0.002 | 0.008 | 0.013 | 0.000 | 0.014 | 0.001 | 0.000 | 0.003 | 0.000 | 0.002 | 0.000 | 49.4 | 2.16 |
| 7.4 | 0.000 | 0.002 | 0.010 | 0.007 | 0.000 | 0.020 | 0.001 | 0.000 | 0.000 | 0.000 | 0.000 | 0.000 | 44.5 | 2.17 |
| 7.6 | 0.000 | 0.003 | 0.015 | 0.011 | 0.000 | 0.032 | 0.002 | 0.000 | 0.000 | 0.000 | 0.000 | 0.000 | 44.3 | 2.25 |
| 7.8 | 0.000 | 0.002 | 0.009 | 0.007 | 0.000 | 0.021 | 0.001 | 0.000 | 0.000 | 0.000 | 0.000 | 0.000 | 35.5 | 1.82 |
| 8.0 | 0.000 | 0.000 | 0.002 | 0.002 | 0.000 | 0.005 | 0.000 | 0.000 | 0.000 | 0.000 | 0.000 | 0.000 | 27.6 | 1.43 |
| 8.2 | 0.000 | 0.001 | 0.008 | 0.005 | 0.000 | 0.018 | 0.001 | 0.000 | 0.000 | 0.000 | 0.000 | 0.000 | 34.1 | 1.79 |
| 8.4 | 0.000 | 0.001 | 0.015 | 0.010 | 0.000 | 0.035 | 0.001 | 0.000 | 0.000 | 0.000 | 0.000 | 0.000 | 45.1 | 2.37 |
| 8.6 | 0.000 | 0.001 | 0.009 | 0.005 | 0.000 | 0.020 | 0.001 | 0.000 | 0.000 | 0.000 | 0.000 | 0.000 | 55.2 | 2.89 |
| 8.8 | 0.000 | 0.001 | 0.020 | 0.010 | 0.001 | 0.040 | 0.001 | 0.000 | 0.000 | 0.000 | 0.000 | 0.000 | 76.6 | 4.03 |
| 9.0 | 0.000 | 0.002 | 0.033 | 0.019 | 0.001 | 0.077 | 0.001 | 0.000 | 0.000 | 0.000 | 0.000 | 0.000 | 95.8 | 5.1 |
| 9.2 | 0.001 | 0.006 | 0.018 | 0.013 | 0.001 | 0.058 | 0.001 | 0.000 | 0.000 | 0.000 | 0.000 | 0.000 | 90.8 | 4.9 |
| 9.4 | 0.004 | 0.023 | 0.006 | 0.004 | 0.000 | 0.045 | 0.001 | 0.000 | 0.000 | 0.000 | 0.000 | 0.000 | 75.7 | 4.13 |
| 9.6 | 0.005 | 0.033 | 0.003 | 0.001 | 0.000 | 0.048 | 0.001 | 0.000 | 0.000 | 0.000 | 0.000 | 0.000 | 68.5 | 3.76 |
| 9.8 | 0.005 | 0.033 | 0.004 | 0.001 | 0.000 | 0.048 | 0.001 | 0.000 | 0.000 | 0.000 | 0.000 | 0.000 | 68.4 | 3.67 |
| 10.0 | 0.004 | 0.029 | 0.010 | 0.002 | 0.000 | 0.044 | 0.001 | 0.000 | 0.000 | 0.000 | 0.000 | 0.000 | 74.2 | 3.65 |
| 10.2 | 0.001 | 0.010 | 0.038 | 0.005 | 0.000 | 0.020 | 0.001 | 0.000 | 0.000 | 0.000 | 0.000 | 0.000 | 91.9 | 3.93 |
| 10.4 | 0.001 | 0.004 | 0.090 | 0.012 | 0.001 | 0.020 | 0.002 | 0.000 | 0.000 | 0.000 | 0.000 | 0.000 | 110 | 4.32 |
| 10.6 | 0.000 | 0.002 | 0.076 | 0.011 | 0.001 | 0.020 | 0.002 | 0.000 | 0.000 | 0.000 | 0.000 | 0.000 | 95.2 | 3.68 |
| 10.8 | 0.000 | 0.000 | 0.020 | 0.003 | 0.000 | 0.006 | 0.000 | 0.000 | 0.000 | 0.000 | 0.000 | 0.000 | 51.9 | 2.02 |
| 11.0 | 0.000 | 0.000 | 0.001 | 0.000 | 0.000 | 0.000 | 0.000 | 0.000 | 0.000 | 0.000 | 0.000 | 0.000 | 16.9 | 0.663 |
| 11.8 | 0.000 | 0.000 | 0.002 | 0.000 | 0.000 | 0.000 | 0.000 | 0.000 | 0.000 | 0.000 | 0.000 | 0.000 | 25.7 | 0.859 |
| 12.0 | 0.000 | 0.000 | 0.036 | 0.004 | 0.000 | 0.000 | 0.001 | 0.000 | 0.000 | 0.000 | 0.000 | 0.000 | 79.7 | 2.67 |
| 12.2 | 0.000 | 0.000 | 0.144 | 0.013 | 0.002 | 0.002 | 0.003 | 0.001 | 0.000 | 0.000 | 0.000 | 0.000 | 144 | 4.83 |
| 12.4 | 0.000 | 0.000 | 0.143 | 0.010 | 0.001 | 0.003 | 0.004 | 0.002 | 0.000 | 0.000 | 0.000 | 0.000 | 162 | 5.48 |
| 12.6 | 0.000 | 0.000 | 0.085 | 0.004 | 0.000 | 0.004 | 0.003 | 0.001 | 0.000 | 0.000 | 0.000 | 0.000 | 138 | 4.72 |
| 12.8 | 0.000 | 0.000 | 0.052 | 0.002 | 0.000 | 0.003 | 0.002 | 0.001 | 0.000 | 0.000 | 0.001 | 0.000 | 146 | 5.08 |
| 13.0 | 0.000 | 0.000 | 0.119 | 0.003 | 0.000 | 0.005 | 0.002 | 0.000 | 0.000 | 0.001 | 0.011 | 0.001 | 250 | 8.73 |
| 13.2 | 0.000 | 0.000 | 0.322 | 0.006 | 0.000 | 0.007 | 0.003 | 0.001 | 0.001 | 0.007 | 0.034 | 0.003 | 404 | 14.2 |
| 13.4 | 0.000 | 0.000 | 0.375 | 0.007 | 0.000 | 0.005 | 0.001 | 0.000 | 0.003 | 0.014 | 0.036 | 0.003 | 491 | 17.4 |
| 13.6 | 0.000 | 0.000 | 0.328 | 0.007 | 0.000 | 0.009 | 0.002 | 0.000 | 0.005 | 0.016 | 0.022 | 0.002 | 471 | 17 |
| 13.8 | 0.000 | 0.000 | 0.274 | 0.007 | 0.000 | 0.013 | 0.003 | 0.000 | 0.006 | 0.015 | 0.012 | 0.001 | 392 | 14.4 |
| 14.0 | 0.000 | 0.000 | 0.194 | 0.005 | 0.000 | 0.016 | 0.003 | 0.000 | 0.005 | 0.009 | 0.005 | 0.001 | 294 | 11 |
| 14.2 | 0.000 | 0.000 | 0.120 | 0.004 | 0.000 | 0.014 | 0.002 | 0.000 | 0.005 | 0.004 | 0.002 | 0.000 | 201 | 7.66 |
| 14.4 | 0.000 | 0.000 | 0.079 | 0.003 | 0.000 | 0.005 | 0.001 | 0.000 | 0.007 | 0.003 | 0.002 | 0.000 | 132 | 5.07 |
| 14.6 | 0.000 | 0.000 | 0.050 | 0.002 | 0.000 | 0.001 | 0.000 | 0.000 | 0.006 | 0.002 | 0.001 | 0.000 | 96.3 | 3.66 |
| 14.8 | 0.000 | 0.000 | 0.040 | 0.002 | 0.000 | 0.000 | 0.000 | 0.000 | 0.004 | 0.001 | 0.001 | 0.000 | 109 | 4.03 |
| 15.0 | 0.000 | 0.000 | 0.140 | 0.012 | 0.002 | 0.004 | 0.001 | 0.000 | 0.008 | 0.001 | 0.001 | 0.000 | 157 | 5.66 |
| 15.2 | 0.000 | 0.000 | 0.172 | 0.016 | 0.002 | 0.005 | 0.001 | 0.000 | 0.007 | 0.001 | 0.000 | 0.000 | 167 | 6.01 |
| 15.4 | 0.000 | 0.000 | 0.065 | 0.005 | 0.001 | 0.002 | 0.000 | 0.000 | 0.006 | 0.000 | 0.000 | 0.000 | 117 | 4.26 |
| 15.6 | 0.000 | 0.000 | 0.033 | 0.001 | 0.000 | 0.000 | 0.000 | 0.000 | 0.007 | 0.000 | 0.000 | 0.000 | 61.3 | 2.31 |
| 15.8 | 0.000 | 0.000 | 0.015 | 0.000 | 0.000 | 0.000 | 0.000 | 0.000 | 0.003 | 0.000 | 0.000 | 0.000 | 28.6 | 1.11 |
| 16.0 | 0.000 | 0.000 | 0.003 | 0.000 | 0.000 | 0.000 | 0.000 | 0.000 | 0.001 | 0.000 | 0.000 | 0.000 | 17.1 | 0.636 |
| 16.2 | 0.000 | 0.000 | 0.004 | 0.000 | 0.000 | 0.000 | 0.000 | 0.000 | 0.000 | 0.000 | 0.000 | 0.000 | 35 | 1.2 |
| 16.4 | 0.000 | 0.000 | 0.058 | 0.005 | 0.001 | 0.000 | 0.000 | 0.000 | 0.000 | 0.000 | 0.000 | 0.000 | 84.6 | 2.86 |
| 16.6 | 0.000 | 0.000 | 0.155 | 0.012 | 0.002 | 0.001 | 0.000 | 0.000 | 0.000 | 0.000 | 0.000 | 0.000 | 119 | 4.02 |
| 16.8 | 0.000 | 0.000 | 0.074 | 0.006 | 0.001 | 0.000 | 0.000 | 0.000 | 0.000 | 0.000 | 0.000 | 0.000 | 91.5 | 3.09 |
| 17.0 | 0.000 | 0.000 | 0.006 | 0.000 | 0.000 | 0.000 | 0.000 | 0.000 | 0.000 | 0.000 | 0.000 | 0.000 | 38.2 | 1.29 |
| 24.0 | 0.001 | 0.000 | 0.000 | 0.000 | 0.000 | 0.000 | 0.000 | 0.000 | 0.000 | 0.000 | 0.000 | 0.000 | 45.7 | 0.933 |
| 24.2 | 0.038 | 0.000 | 0.000 | 0.000 | 0.000 | 0.000 | 0.001 | 0.002 | 0.000 | 0.000 | 0.000 | 0.000 | 167 | 3.4 |
| 24.4 | 0.233 | 0.001 | 0.000 | 0.000 | 0.000 | 0.000 | 0.004 | 0.014 | 0.000 | 0.000 | 0.000 | 0.000 | 343 | 7.01 |
| 24.6 | 0.338 | 0.001 | 0.000 | 0.000 | 0.000 | 0.000 | 0.006 | 0.020 | 0.000 | 0.000 | 0.000 | 0.000 | 406 | 8.31 |
| 24.8 | 0.135 | 0.000 | 0.000 | 0.000 | 0.000 | 0.000 | 0.002 | 0.008 | 0.000 | 0.000 | 0.000 | 0.000 | 292 | 6.02 |
| 25.0 | 0.030 | 0.000 | 0.000 | 0.000 | 0.000 | 0.001 | 0.001 | 0.001 | 0.000 | 0.000 | 0.000 | 0.000 | 179 | 3.83 |
| 25.2 | 0.117 | 0.001 | 0.000 | 0.000 | 0.000 | 0.005 | 0.002 | 0.000 | 0.000 | 0.000 | 0.000 | 0.000 | 176 | 3.95 |
| 25.4 | 0.173 | 0.002 | 0.000 | 0.000 | 0.000 | 0.008 | 0.003 | 0.000 | 0.000 | 0.000 | 0.000 | 0.000 | 182 | 4.14 |
| 25.6 | 0.061 | 0.001 | 0.000 | 0.000 | 0.000 | 0.003 | 0.001 | 0.000 | 0.000 | 0.000 | 0.000 | 0.000 | 119 | 2.71 |
| 25.8 | 0.005 | 0.000 | 0.000 | 0.000 | 0.000 | 0.000 | 0.000 | 0.000 | 0.000 | 0.000 | 0.000 | 0.000 | 44.6 | 1.02 |
| 29.2 | 0.000 | 0.000 | 0.000 | 0.000 | 0.000 | 0.000 | 0.000 | 0.001 | 0.000 | 0.000 | 0.000 | 0.000 | 269 | 3.7 |
| 29.4 | 0.000 | 0.000 | 0.000 | 0.000 | 0.000 | 0.000 | 0.000 | 0.052 | 0.000 | 0.000 | 0.000 | 0.000 | 1310 | 18 |
| 29.6 | 0.000 | 0.000 | 0.000 | 0.000 | 0.000 | 0.000 | 0.000 | 0.665 | 0.000 | 0.000 | 0.000 | 0.000 | 3650 | 50.2 |
| 29.8 | 0.000 | 0.000 | 0.000 | 0.000 | 0.000 | 0.000 | 0.000 | 2.003 | 0.000 | 0.000 | 0.000 | 0.000 | 5970 | 82.3 |
| 30.0 | 0.000 | 0.000 | 0.000 | 0.000 | 0.000 | 0.000 | 0.000 | 1.705 | 0.000 | 0.000 | 0.000 | 0.000 | 6160 | 84.9 |
| 30.2 | 0.001 | 0.000 | 0.000 | 0.000 | 0.000 | 0.000 | 0.000 | 0.888 | 0.000 | 0.000 | 0.000 | 0.000 | 4790 | 66 |
| 30.4 | 0.007 | 0.001 | 0.000 | 0.000 | 0.000 | 0.000 | 0.000 | 0.881 | 0.000 | 0.000 | 0.000 | 0.000 | 3540 | 48.8 |
| 30.6 | 0.014 | 0.002 | 0.000 | 0.000 | 0.000 | 0.000 | 0.000 | 0.636 | 0.000 | 0.000 | 0.000 | 0.000 | 2410 | 33.3 |
| 30.8 | 0.005 | 0.001 | 0.000 | 0.000 | 0.000 | 0.000 | 0.000 | 0.184 | 0.000 | 0.000 | 0.000 | 0.000 | 1220 | 16.8 |
| 31.0 | 0.000 | 0.000 | 0.000 | 0.000 | 0.000 | 0.000 | 0.000 | 0.011 | 0.000 | 0.000 | 0.000 | 0.000 | 390 | 5.41 |

The peaks at 1.5 keV are below. A peak's place in LAK is the energy that has the same share of the electrons above it.

| Phase | Binding energy (eV) | In LAK (eV) | Height (b/eV per atom) | Made of |
| --- | --- | --- | --- | --- |
| S2 | 1.1 ± <0.1 | 1.1 | 383 | W d 61%, S p 24% |
| S2 | 2.5 ± <0.1 | 2.5 | 350 | W d 47%, S p 32% |
| S2 | 3.8 ± <0.1 | 3.8 | 370 | W d 50%, S p 28% |
| S2 | 4.8 ± <0.1 | 4.8 | 351 | W d 39%, S p 24% |
| S2 | 6.1 ± <0.1 | 6.1 | 284 | W d 42%, S p 22% |
| S2 | 9.1 ± <0.1 | 9.1 | 96.2 | Sb s 62%, S s 28% |
| S2 | 10.4 ± 0.1 | 10.5 | 110 | S s 73%, Sb s 19% |
| S2 | 12.4 ± 0.2 | 12.6 | 162 | S s 90% |
| S2 | 13.5 ± 0.2 | 13.7 | 492 | S s 83% |
| S2 | 15.1 ± 0.2 | 15.3 | 171 | S s 90% |
| S2 | 16.6 ± 0.2 | 16.8 | 119 | S s 97% |
| S2 | 24.6 ± 0.7 | 25.3 | 406 | F s 85%, Sb d 14% |
| S2 | 29.9 ± 0.2 | 30.1 | 6380 | Sb d 100% |

### WS2, a competing phase

In r²SCAN, on a 10×10×2 mesh, the highest filled level is at 7.8769 eV. The settings and the last cycles are below, and then, as a sample of VASP's projections, those of the highest filled band at the first k-point. The atoms are 4 S, 2 W, in that order.

```
ENCUT = 500
ISMEAR = 0
SIGMA = 0.03
METAGGA = R2SCAN
LORBIT = 1
RWIGS = 1.1 1.45

       N       E                     dE             d eps       ncg     rms          rms(c)
DAV:   5    -0.144357383098E+03   -0.14887E-03   -0.67697E-04  2624   0.120E-01    0.787E-02
DAV:   6    -0.144357384516E+03   -0.14182E-05   -0.30323E-05  2504   0.250E-02
   1 F= -.14435738E+03 E0= -.14435738E+03  d E =-.703101E-42

band    26 # energy    7.87688907 # occ.  2.00000000
ion      s     py     pz     px    dxy    dyz    dz2    dxz  x2-y2  fy3x2   fxyz   fyz2    fz3   fxz2   fzx2    fx3    tot
    1  0.007  0.000  0.048  0.000  0.000  0.000  0.004  0.000  0.000  0.001  0.000  0.000  0.000  0.000  0.000  0.000  0.061
    2  0.007  0.000  0.048  0.000  0.000  0.000  0.004  0.000  0.000  0.001  0.000  0.000  0.000  0.000  0.000  0.000  0.061
    3  0.007  0.000  0.048  0.000  0.000  0.000  0.004  0.000  0.000  0.001  0.000  0.000  0.000  0.000  0.000  0.000  0.061
    4  0.007  0.000  0.048  0.000  0.000  0.000  0.004  0.000  0.000  0.001  0.000  0.000  0.000  0.000  0.000  0.000  0.061
    5  0.012  0.000  0.000  0.000  0.000  0.000  0.266  0.000  0.000  0.001  0.000  0.000  0.000  0.000  0.000  0.000  0.278
    6  0.012  0.000  0.000  0.000  0.000  0.000  0.266  0.000  0.000  0.001  0.000  0.000  0.000  0.000  0.000  0.000  0.278
tot    0.051  0.000  0.194  0.000  0.000  0.000  0.548  0.000  0.000  0.004  0.000  0.000  0.002  0.000  0.000  0.000  0.799
```

In LAK, on a 10×10×2 mesh, the highest filled level is at 8.0683 eV. The settings and the last cycles are below, and then, as a sample of VASP's projections, those of the highest filled band at the first k-point. The atoms are 4 S, 2 W, in that order.

```
ENCUT = 500
ISMEAR = 0
SIGMA = 0.03
METAGGA = LAK
LORBIT = 1
RWIGS = 1.1 1.45

       N       E                     dE             d eps       ncg     rms          rms(c)
DAV:   9     0.757913969279E+02    0.68484E-05   -0.30409E-06  1688   0.113E-02    0.132E-01
DAV:  10     0.757913946500E+02   -0.22779E-05   -0.15554E-06  1496   0.799E-03
   1 F= 0.75791395E+02 E0= 0.75791395E+02  d E =-.563109E-29

band    26 # energy    8.06833464 # occ.  2.00000000
ion      s     py     pz     px    dxy    dyz    dz2    dxz  x2-y2  fy3x2   fxyz   fyz2    fz3   fxz2   fzx2    fx3    tot
    1  0.006  0.000  0.048  0.000  0.000  0.000  0.004  0.000  0.000  0.001  0.000  0.000  0.000  0.000  0.000  0.000  0.060
    2  0.006  0.000  0.048  0.000  0.000  0.000  0.004  0.000  0.000  0.001  0.000  0.000  0.000  0.000  0.000  0.000  0.060
    3  0.006  0.000  0.048  0.000  0.000  0.000  0.004  0.000  0.000  0.001  0.000  0.000  0.000  0.000  0.000  0.000  0.060
    4  0.006  0.000  0.048  0.000  0.000  0.000  0.004  0.000  0.000  0.001  0.000  0.000  0.000  0.000  0.000  0.000  0.060
    5  0.011  0.000  0.000  0.000  0.000  0.000  0.268  0.000  0.000  0.001  0.000  0.000  0.000  0.000  0.000  0.000  0.280
    6  0.011  0.000  0.000  0.000  0.000  0.000  0.268  0.000  0.000  0.001  0.000  0.000  0.000  0.000  0.000  0.000  0.280
tot    0.047  0.000  0.192  0.000  0.000  0.000  0.554  0.000  0.000  0.004  0.000  0.000  0.002  0.000  0.000  0.000  0.798
```

The filled states of r²SCAN, per eV and atom, summed from VASP's projections with a Gaussian of standard deviation 0.15 eV, and the two spectra in barns per eV and atom, are below. Rows with next to no filled states are left out.

| Binding energy (eV) | S s | S p | S d | W s | W p | W d | W f | At 1.5 keV | At 6 keV |
| --- | --- | --- | --- | --- | --- | --- | --- | --- | --- |
| -0.2 | 0.000 | 0.000 | 0.000 | 0.000 | 0.000 | 0.001 | 0.000 | 5.34 | 0.164 |
| 0.0 | 0.000 | 0.002 | 0.000 | 0.000 | 0.000 | 0.004 | 0.000 | 16.8 | 0.515 |
| 0.2 | 0.001 | 0.006 | 0.001 | 0.001 | 0.000 | 0.016 | 0.000 | 39.7 | 1.22 |
| 0.4 | 0.002 | 0.015 | 0.001 | 0.001 | 0.000 | 0.035 | 0.000 | 75 | 2.3 |
| 0.6 | 0.001 | 0.018 | 0.001 | 0.001 | 0.001 | 0.048 | 0.001 | 133 | 4.08 |
| 0.8 | 0.002 | 0.032 | 0.003 | 0.002 | 0.001 | 0.107 | 0.003 | 230 | 7.08 |
| 1.0 | 0.003 | 0.053 | 0.005 | 0.003 | 0.003 | 0.174 | 0.004 | 365 | 11.3 |
| 1.2 | 0.003 | 0.086 | 0.008 | 0.003 | 0.008 | 0.254 | 0.006 | 523 | 16.2 |
| 1.4 | 0.005 | 0.146 | 0.012 | 0.003 | 0.016 | 0.353 | 0.009 | 653 | 20.2 |
| 1.6 | 0.008 | 0.171 | 0.013 | 0.004 | 0.020 | 0.380 | 0.009 | 654 | 20.2 |
| 1.8 | 0.006 | 0.130 | 0.009 | 0.003 | 0.019 | 0.221 | 0.005 | 510 | 15.7 |
| 2.0 | 0.004 | 0.161 | 0.005 | 0.002 | 0.020 | 0.088 | 0.005 | 360 | 10.7 |
| 2.2 | 0.006 | 0.294 | 0.005 | 0.000 | 0.031 | 0.065 | 0.009 | 314 | 8.81 |
| 2.4 | 0.008 | 0.317 | 0.005 | 0.000 | 0.030 | 0.081 | 0.009 | 359 | 9.82 |
| 2.6 | 0.012 | 0.374 | 0.006 | 0.001 | 0.032 | 0.126 | 0.010 | 463 | 12.8 |
| 2.8 | 0.019 | 0.505 | 0.009 | 0.005 | 0.046 | 0.178 | 0.013 | 586 | 16.4 |
| 3.0 | 0.019 | 0.533 | 0.012 | 0.006 | 0.048 | 0.245 | 0.014 | 637 | 18 |
| 3.2 | 0.010 | 0.322 | 0.010 | 0.002 | 0.021 | 0.231 | 0.009 | 566 | 16.1 |
| 3.4 | 0.002 | 0.179 | 0.008 | 0.001 | 0.012 | 0.166 | 0.006 | 443 | 12.7 |
| 3.6 | 0.001 | 0.130 | 0.006 | 0.001 | 0.009 | 0.128 | 0.004 | 386 | 11.2 |
| 3.8 | 0.005 | 0.206 | 0.008 | 0.004 | 0.018 | 0.151 | 0.005 | 447 | 13 |
| 4.0 | 0.010 | 0.348 | 0.012 | 0.006 | 0.032 | 0.224 | 0.008 | 574 | 16.6 |
| 4.2 | 0.010 | 0.427 | 0.014 | 0.005 | 0.030 | 0.301 | 0.007 | 631 | 18.1 |
| 4.4 | 0.007 | 0.316 | 0.009 | 0.003 | 0.020 | 0.216 | 0.005 | 552 | 15.7 |
| 4.6 | 0.008 | 0.200 | 0.005 | 0.004 | 0.012 | 0.129 | 0.005 | 445 | 12.9 |
| 4.8 | 0.019 | 0.207 | 0.006 | 0.012 | 0.016 | 0.138 | 0.004 | 429 | 12.9 |
| 5.0 | 0.034 | 0.264 | 0.009 | 0.023 | 0.025 | 0.162 | 0.005 | 481 | 14.9 |
| 5.2 | 0.044 | 0.318 | 0.010 | 0.032 | 0.033 | 0.178 | 0.005 | 509 | 16 |
| 5.4 | 0.037 | 0.265 | 0.008 | 0.035 | 0.024 | 0.144 | 0.005 | 466 | 14.8 |
| 5.6 | 0.030 | 0.230 | 0.006 | 0.035 | 0.020 | 0.110 | 0.004 | 377 | 12 |
| 5.8 | 0.015 | 0.155 | 0.003 | 0.015 | 0.015 | 0.069 | 0.002 | 302 | 9.36 |
| 6.0 | 0.008 | 0.154 | 0.003 | 0.004 | 0.014 | 0.084 | 0.002 | 296 | 8.85 |
| 6.2 | 0.011 | 0.222 | 0.005 | 0.008 | 0.017 | 0.134 | 0.002 | 347 | 10.3 |
| 6.4 | 0.009 | 0.217 | 0.006 | 0.022 | 0.013 | 0.141 | 0.002 | 398 | 12.2 |
| 6.6 | 0.011 | 0.250 | 0.008 | 0.039 | 0.015 | 0.160 | 0.003 | 417 | 13.2 |
| 6.8 | 0.013 | 0.246 | 0.008 | 0.052 | 0.016 | 0.137 | 0.003 | 377 | 12.3 |
| 7.0 | 0.009 | 0.152 | 0.004 | 0.041 | 0.011 | 0.069 | 0.002 | 286 | 9.7 |
| 7.2 | 0.010 | 0.126 | 0.003 | 0.040 | 0.008 | 0.049 | 0.001 | 199 | 7 |
| 7.4 | 0.007 | 0.084 | 0.002 | 0.028 | 0.005 | 0.030 | 0.001 | 127 | 4.57 |
| 7.6 | 0.003 | 0.031 | 0.001 | 0.011 | 0.002 | 0.011 | 0.000 | 65.7 | 2.38 |
| 7.8 | 0.001 | 0.008 | 0.000 | 0.003 | 0.000 | 0.003 | 0.000 | 25.6 | 0.931 |
| 8.0 | 0.000 | 0.001 | 0.000 | 0.000 | 0.000 | 0.000 | 0.000 | 7.42 | 0.27 |
| 13.2 | 0.007 | 0.000 | 0.000 | 0.000 | 0.000 | 0.001 | 0.000 | 107 | 3.66 |
| 13.4 | 0.127 | 0.002 | 0.000 | 0.000 | 0.002 | 0.018 | 0.002 | 356 | 12.3 |
| 13.6 | 0.549 | 0.009 | 0.000 | 0.001 | 0.012 | 0.070 | 0.007 | 733 | 25.5 |
| 13.8 | 0.814 | 0.014 | 0.001 | 0.005 | 0.030 | 0.088 | 0.009 | 996 | 34.9 |
| 14.0 | 0.739 | 0.014 | 0.001 | 0.011 | 0.040 | 0.059 | 0.006 | 976 | 34.7 |
| 14.2 | 0.499 | 0.009 | 0.000 | 0.010 | 0.032 | 0.029 | 0.003 | 767 | 27.7 |
| 14.4 | 0.356 | 0.007 | 0.000 | 0.014 | 0.024 | 0.014 | 0.002 | 536 | 19.6 |
| 14.6 | 0.227 | 0.006 | 0.000 | 0.014 | 0.015 | 0.008 | 0.001 | 349 | 13 |
| 14.8 | 0.103 | 0.003 | 0.000 | 0.010 | 0.006 | 0.003 | 0.001 | 226 | 8.52 |
| 15.0 | 0.119 | 0.004 | 0.000 | 0.015 | 0.005 | 0.003 | 0.001 | 176 | 6.72 |
| 15.2 | 0.117 | 0.004 | 0.000 | 0.016 | 0.005 | 0.003 | 0.001 | 154 | 5.94 |
| 15.4 | 0.070 | 0.003 | 0.000 | 0.011 | 0.002 | 0.001 | 0.000 | 133 | 5.19 |
| 15.6 | 0.091 | 0.003 | 0.000 | 0.017 | 0.002 | 0.001 | 0.001 | 124 | 4.85 |
| 15.8 | 0.082 | 0.003 | 0.000 | 0.016 | 0.002 | 0.001 | 0.001 | 113 | 4.47 |
| 16.0 | 0.065 | 0.002 | 0.000 | 0.014 | 0.001 | 0.000 | 0.000 | 91 | 3.61 |
| 16.2 | 0.043 | 0.001 | 0.000 | 0.010 | 0.000 | 0.000 | 0.000 | 59.3 | 2.36 |
| 16.4 | 0.011 | 0.000 | 0.000 | 0.002 | 0.000 | 0.000 | 0.000 | 27.9 | 1.11 |
| 16.6 | 0.001 | 0.000 | 0.000 | 0.000 | 0.000 | 0.000 | 0.000 | 8.48 | 0.338 |

The peaks at 1.5 keV are below. A peak's place in LAK is the energy that has the same share of the electrons above it.

| Phase | Binding energy (eV) | In LAK (eV) | Height (b/eV per atom) | Made of |
| --- | --- | --- | --- | --- |
| WS2 | 1.5 ± 0.1 | 1.6 | 675 | W d 87% |
| WS2 | 3.0 ± 0.1 | 3.1 | 637 | W d 61%, S p 28% |
| WS2 | 4.2 ± 0.1 | 4.3 | 631 | W d 70%, S p 23% |
| WS2 | 5.2 ± 0.1 | 5.3 | 509 | W d 57%, S p 23% |
| WS2 | 6.6 ± 0.1 | 6.7 | 417 | W d 62%, S p 23% |
| WS2 | 13.9 ± 0.3 | 14.2 | 1020 | S s 84%, W d 11% |

### Sb2S3, a competing phase

In r²SCAN, on a 7×3×3 mesh, the highest filled level is at 4.2955 eV. The settings and the last cycles are below, and then, as a sample of VASP's projections, those of the highest filled band at the first k-point. The atoms are 12 S, 8 Sb, in that order.

```
ENCUT = 500
ISMEAR = 0
SIGMA = 0.03
METAGGA = R2SCAN
LORBIT = 1
RWIGS = 1.1 1.39

       N       E                     dE             d eps       ncg     rms          rms(c)
DAV:   8    -0.307847309848E+03   -0.32178E-04   -0.11549E-05  2688   0.924E-02    0.799E-03
DAV:   9    -0.307847301385E+03    0.84629E-05   -0.97381E-06  2688   0.749E-02
   1 F= -.30784730E+03 E0= -.30784730E+03  d E =-.983622E-30

band    96 # energy    4.29552837 # occ.  2.00000000
ion      s     py     pz     px    dxy    dyz    dz2    dxz  x2-y2  fy3x2   fxyz   fyz2    fz3   fxz2   fzx2    fx3    tot
    1  0.000  0.000  0.048  0.008  0.000  0.000  0.000  0.000  0.000  0.000  0.000  0.000  0.000  0.000  0.000  0.000  0.057
    2  0.000  0.000  0.048  0.008  0.000  0.000  0.000  0.000  0.000  0.000  0.000  0.000  0.000  0.000  0.000  0.000  0.057
    3  0.000  0.000  0.005  0.000  0.000  0.000  0.000  0.000  0.000  0.000  0.000  0.000  0.000  0.000  0.000  0.000  0.005
    4  0.000  0.000  0.005  0.000  0.000  0.000  0.000  0.000  0.000  0.000  0.000  0.000  0.000  0.000  0.000  0.000  0.005
    5  0.000  0.000  0.023  0.022  0.000  0.000  0.000  0.000  0.000  0.000  0.000  0.000  0.000  0.000  0.000  0.000  0.045
    6  0.000  0.000  0.023  0.022  0.000  0.000  0.000  0.000  0.000  0.000  0.000  0.000  0.000  0.000  0.000  0.000  0.045
    7  0.000  0.000  0.048  0.008  0.000  0.000  0.000  0.000  0.000  0.000  0.000  0.000  0.000  0.000  0.000  0.000  0.057
    8  0.000  0.000  0.048  0.008  0.000  0.000  0.000  0.000  0.000  0.000  0.000  0.000  0.000  0.000  0.000  0.000  0.057
    9  0.000  0.000  0.005  0.000  0.000  0.000  0.000  0.000  0.000  0.000  0.000  0.000  0.000  0.000  0.000  0.000  0.005
   10  0.000  0.000  0.005  0.000  0.000  0.000  0.000  0.000  0.000  0.000  0.000  0.000  0.000  0.000  0.000  0.000  0.005
   11  0.000  0.000  0.023  0.022  0.000  0.000  0.000  0.000  0.000  0.000  0.000  0.000  0.000  0.000  0.000  0.000  0.045
   12  0.000  0.000  0.023  0.022  0.000  0.000  0.000  0.000  0.000  0.000  0.000  0.000  0.000  0.000  0.000  0.000  0.045
   13  0.022  0.000  0.000  0.002  0.000  0.000  0.000  0.000  0.002  0.000  0.000  0.000  0.000  0.000  0.000  0.001  0.028
   14  0.022  0.000  0.000  0.002  0.000  0.000  0.000  0.000  0.002  0.000  0.000  0.000  0.000  0.000  0.000  0.001  0.028
   15  0.022  0.000  0.001  0.001  0.000  0.000  0.000  0.000  0.000  0.000  0.000  0.000  0.000  0.000  0.000  0.000  0.025
   16  0.022  0.000  0.001  0.001  0.000  0.000  0.000  0.000  0.000  0.000  0.000  0.000  0.000  0.000  0.000  0.000  0.025
   17  0.022  0.000  0.000  0.002  0.000  0.000  0.000  0.000  0.002  0.000  0.000  0.000  0.000  0.000  0.000  0.001  0.028
   18  0.022  0.000  0.000  0.002  0.000  0.000  0.000  0.000  0.002  0.000  0.000  0.000  0.000  0.000  0.000  0.001  0.028
   19  0.022  0.000  0.001  0.001  0.000  0.000  0.000  0.000  0.000  0.000  0.000  0.000  0.000  0.000  0.000  0.000  0.025
   20  0.022  0.000  0.001  0.001  0.000  0.000  0.000  0.000  0.000  0.000  0.000  0.000  0.000  0.000  0.000  0.000  0.025
tot    0.177  0.000  0.308  0.134  0.000  0.000  0.003  0.002  0.012  0.000  0.000  0.000  0.001  0.001  0.001  0.002  0.641
```

In LAK, on a 7×3×3 mesh, the highest filled level is at 4.5320 eV. The settings and the last cycles are below, and then, as a sample of VASP's projections, those of the highest filled band at the first k-point. The atoms are 12 S, 8 Sb, in that order.

```
ENCUT = 500
ISMEAR = 0
SIGMA = 0.03
METAGGA = LAK
LORBIT = 1
RWIGS = 1.1 1.39

       N       E                     dE             d eps       ncg     rms          rms(c)
DAV:   9     0.199033453564E+03    0.20329E-03   -0.23549E-04  4648   0.119E-01    0.151E-02
DAV:  10     0.199033443942E+03   -0.96220E-05   -0.11949E-05  2688   0.848E-02
   1 F= 0.19903344E+03 E0= 0.19903344E+03  d E =-.512984E-25

band    96 # energy    4.53201891 # occ.  2.00000000
ion      s     py     pz     px    dxy    dyz    dz2    dxz  x2-y2  fy3x2   fxyz   fyz2    fz3   fxz2   fzx2    fx3    tot
    1  0.000  0.000  0.045  0.009  0.000  0.000  0.000  0.000  0.000  0.000  0.000  0.000  0.000  0.000  0.000  0.000  0.055
    2  0.000  0.000  0.045  0.009  0.000  0.000  0.000  0.000  0.000  0.000  0.000  0.000  0.000  0.000  0.000  0.000  0.055
    3  0.000  0.000  0.005  0.000  0.000  0.000  0.000  0.000  0.000  0.000  0.000  0.000  0.000  0.000  0.000  0.000  0.006
    4  0.000  0.000  0.005  0.000  0.000  0.000  0.000  0.000  0.000  0.000  0.000  0.000  0.000  0.000  0.000  0.000  0.006
    5  0.000  0.000  0.024  0.022  0.000  0.000  0.000  0.000  0.000  0.000  0.000  0.000  0.000  0.000  0.000  0.000  0.046
    6  0.000  0.000  0.024  0.022  0.000  0.000  0.000  0.000  0.000  0.000  0.000  0.000  0.000  0.000  0.000  0.000  0.046
    7  0.000  0.000  0.045  0.009  0.000  0.000  0.000  0.000  0.000  0.000  0.000  0.000  0.000  0.000  0.000  0.000  0.055
    8  0.000  0.000  0.045  0.009  0.000  0.000  0.000  0.000  0.000  0.000  0.000  0.000  0.000  0.000  0.000  0.000  0.055
    9  0.000  0.000  0.005  0.000  0.000  0.000  0.000  0.000  0.000  0.000  0.000  0.000  0.000  0.000  0.000  0.000  0.006
   10  0.000  0.000  0.005  0.000  0.000  0.000  0.000  0.000  0.000  0.000  0.000  0.000  0.000  0.000  0.000  0.000  0.006
   11  0.000  0.000  0.024  0.022  0.000  0.000  0.000  0.000  0.000  0.000  0.000  0.000  0.000  0.000  0.000  0.000  0.046
   12  0.000  0.000  0.024  0.022  0.000  0.000  0.000  0.000  0.000  0.000  0.000  0.000  0.000  0.000  0.000  0.000  0.046
   13  0.022  0.000  0.000  0.003  0.000  0.000  0.000  0.000  0.002  0.000  0.000  0.000  0.000  0.000  0.000  0.000  0.028
   14  0.022  0.000  0.000  0.003  0.000  0.000  0.000  0.000  0.002  0.000  0.000  0.000  0.000  0.000  0.000  0.000  0.028
   15  0.023  0.000  0.001  0.002  0.000  0.000  0.000  0.000  0.001  0.000  0.000  0.000  0.000  0.000  0.000  0.000  0.027
   16  0.023  0.000  0.001  0.002  0.000  0.000  0.000  0.000  0.001  0.000  0.000  0.000  0.000  0.000  0.000  0.000  0.027
   17  0.022  0.000  0.000  0.003  0.000  0.000  0.000  0.000  0.002  0.000  0.000  0.000  0.000  0.000  0.000  0.000  0.028
   18  0.022  0.000  0.000  0.003  0.000  0.000  0.000  0.000  0.002  0.000  0.000  0.000  0.000  0.000  0.000  0.000  0.028
   19  0.023  0.000  0.001  0.002  0.000  0.000  0.000  0.000  0.001  0.000  0.000  0.000  0.000  0.000  0.000  0.000  0.027
   20  0.023  0.000  0.001  0.002  0.000  0.000  0.000  0.000  0.001  0.000  0.000  0.000  0.000  0.000  0.000  0.000  0.027
tot    0.183  0.000  0.303  0.139  0.000  0.000  0.002  0.002  0.012  0.000  0.000  0.000  0.001  0.001  0.001  0.002  0.647
```

The filled states of r²SCAN, per eV and atom, summed from VASP's projections with a Gaussian of standard deviation 0.15 eV, and the two spectra in barns per eV and atom, are below. Rows with next to no filled states are left out.

| Binding energy (eV) | S s | S p | Sb s | Sb p | Sb d | At 1.5 keV | At 6 keV |
| --- | --- | --- | --- | --- | --- | --- | --- |
| -0.2 | 0.000 | 0.005 | 0.001 | 0.000 | 0.000 | 24.1 | 0.768 |
| 0.0 | 0.001 | 0.049 | 0.013 | 0.005 | 0.001 | 79.4 | 2.5 |
| 0.2 | 0.002 | 0.187 | 0.046 | 0.021 | 0.005 | 174 | 5.44 |
| 0.4 | 0.004 | 0.351 | 0.083 | 0.044 | 0.009 | 265 | 8.12 |
| 0.6 | 0.005 | 0.383 | 0.084 | 0.047 | 0.011 | 294 | 8.69 |
| 0.8 | 0.004 | 0.295 | 0.049 | 0.032 | 0.009 | 269 | 7.41 |
| 1.0 | 0.004 | 0.283 | 0.032 | 0.031 | 0.009 | 252 | 6.23 |
| 1.2 | 0.004 | 0.362 | 0.030 | 0.037 | 0.012 | 264 | 5.86 |
| 1.4 | 0.004 | 0.397 | 0.022 | 0.037 | 0.014 | 273 | 5.63 |
| 1.6 | 0.005 | 0.378 | 0.014 | 0.036 | 0.014 | 262 | 5.25 |
| 1.8 | 0.005 | 0.293 | 0.010 | 0.040 | 0.011 | 243 | 5.12 |
| 2.0 | 0.007 | 0.262 | 0.009 | 0.061 | 0.009 | 241 | 5.61 |
| 2.2 | 0.010 | 0.283 | 0.013 | 0.086 | 0.009 | 253 | 6.39 |
| 2.4 | 0.010 | 0.266 | 0.012 | 0.092 | 0.008 | 260 | 6.87 |
| 2.6 | 0.009 | 0.247 | 0.011 | 0.092 | 0.008 | 264 | 7.13 |
| 2.8 | 0.011 | 0.263 | 0.011 | 0.104 | 0.009 | 272 | 7.45 |
| 3.0 | 0.012 | 0.274 | 0.011 | 0.113 | 0.009 | 273 | 7.58 |
| 3.2 | 0.009 | 0.233 | 0.009 | 0.102 | 0.007 | 262 | 7.4 |
| 3.4 | 0.007 | 0.229 | 0.008 | 0.110 | 0.006 | 254 | 7.27 |
| 3.6 | 0.008 | 0.230 | 0.008 | 0.113 | 0.006 | 250 | 7.2 |
| 3.8 | 0.009 | 0.221 | 0.008 | 0.107 | 0.006 | 239 | 6.91 |
| 4.0 | 0.009 | 0.198 | 0.007 | 0.096 | 0.006 | 222 | 6.42 |
| 4.2 | 0.007 | 0.168 | 0.004 | 0.083 | 0.005 | 214 | 6.18 |
| 4.4 | 0.009 | 0.206 | 0.005 | 0.105 | 0.006 | 219 | 6.36 |
| 4.6 | 0.010 | 0.210 | 0.007 | 0.110 | 0.006 | 207 | 6.09 |
| 4.8 | 0.008 | 0.136 | 0.005 | 0.073 | 0.003 | 164 | 4.85 |
| 5.0 | 0.004 | 0.074 | 0.002 | 0.042 | 0.002 | 121 | 3.61 |
| 5.2 | 0.004 | 0.093 | 0.001 | 0.054 | 0.002 | 104 | 3.12 |
| 5.4 | 0.006 | 0.093 | 0.001 | 0.055 | 0.002 | 89.6 | 2.7 |
| 5.6 | 0.003 | 0.048 | 0.001 | 0.029 | 0.001 | 58.2 | 1.76 |
| 5.8 | 0.001 | 0.008 | 0.000 | 0.005 | 0.000 | 25.2 | 0.777 |
| 6.0 | 0.000 | 0.000 | 0.000 | 0.000 | 0.000 | 9.35 | 0.349 |
| 6.2 | 0.002 | 0.001 | 0.003 | 0.000 | 0.000 | 11.6 | 0.585 |
| 6.4 | 0.007 | 0.002 | 0.011 | 0.000 | 0.000 | 27.3 | 1.43 |
| 6.6 | 0.016 | 0.005 | 0.028 | 0.001 | 0.000 | 52.1 | 2.74 |
| 6.8 | 0.027 | 0.009 | 0.050 | 0.001 | 0.000 | 73.8 | 3.9 |
| 7.0 | 0.029 | 0.009 | 0.054 | 0.002 | 0.000 | 75.7 | 4.01 |
| 7.2 | 0.014 | 0.004 | 0.027 | 0.001 | 0.000 | 64.1 | 3.42 |
| 7.4 | 0.009 | 0.003 | 0.021 | 0.001 | 0.000 | 74.5 | 4.02 |
| 7.6 | 0.036 | 0.014 | 0.083 | 0.002 | 0.000 | 113 | 6.15 |
| 7.8 | 0.044 | 0.017 | 0.102 | 0.003 | 0.000 | 141 | 7.64 |
| 8.0 | 0.031 | 0.013 | 0.078 | 0.002 | 0.000 | 146 | 8.01 |
| 8.2 | 0.035 | 0.016 | 0.097 | 0.002 | 0.000 | 162 | 9.04 |
| 8.4 | 0.037 | 0.020 | 0.127 | 0.002 | 0.001 | 204 | 11.5 |
| 8.6 | 0.050 | 0.030 | 0.196 | 0.003 | 0.001 | 255 | 14.6 |
| 8.8 | 0.052 | 0.035 | 0.213 | 0.004 | 0.001 | 294 | 17 |
| 9.0 | 0.050 | 0.039 | 0.238 | 0.004 | 0.001 | 311 | 18.2 |
| 9.2 | 0.041 | 0.042 | 0.260 | 0.004 | 0.001 | 289 | 17.1 |
| 9.4 | 0.021 | 0.030 | 0.193 | 0.002 | 0.000 | 209 | 12.6 |
| 9.6 | 0.004 | 0.008 | 0.051 | 0.001 | 0.000 | 103 | 6.28 |
| 9.8 | 0.000 | 0.000 | 0.003 | 0.000 | 0.000 | 31.9 | 1.96 |
| 12.0 | 0.003 | 0.000 | 0.000 | 0.000 | 0.000 | 69.1 | 2.35 |
| 12.2 | 0.080 | 0.000 | 0.001 | 0.003 | 0.001 | 247 | 8.41 |
| 12.4 | 0.449 | 0.003 | 0.008 | 0.015 | 0.007 | 520 | 17.8 |
| 12.6 | 0.648 | 0.004 | 0.016 | 0.023 | 0.010 | 687 | 23.7 |
| 12.8 | 0.463 | 0.005 | 0.025 | 0.018 | 0.006 | 646 | 22.6 |
| 13.0 | 0.346 | 0.005 | 0.032 | 0.015 | 0.004 | 512 | 18.3 |
| 13.2 | 0.246 | 0.004 | 0.032 | 0.011 | 0.002 | 394 | 14.5 |
| 13.4 | 0.195 | 0.004 | 0.034 | 0.009 | 0.001 | 325 | 12.3 |
| 13.6 | 0.208 | 0.005 | 0.042 | 0.010 | 0.001 | 283 | 10.9 |
| 13.8 | 0.140 | 0.003 | 0.033 | 0.006 | 0.001 | 239 | 9.43 |
| 14.0 | 0.115 | 0.003 | 0.033 | 0.005 | 0.000 | 211 | 8.47 |
| 14.2 | 0.147 | 0.004 | 0.045 | 0.006 | 0.000 | 195 | 7.98 |
| 14.4 | 0.092 | 0.002 | 0.030 | 0.003 | 0.000 | 167 | 6.87 |
| 14.6 | 0.082 | 0.002 | 0.030 | 0.003 | 0.000 | 131 | 5.48 |
| 14.8 | 0.065 | 0.002 | 0.025 | 0.002 | 0.000 | 92 | 3.87 |
| 15.0 | 0.018 | 0.000 | 0.007 | 0.000 | 0.000 | 47.1 | 1.99 |
| 15.2 | 0.002 | 0.000 | 0.001 | 0.000 | 0.000 | 15.3 | 0.649 |
| 29.2 | 0.000 | 0.000 | 0.000 | 0.000 | 0.001 | 840 | 11.6 |
| 29.4 | 0.000 | 0.000 | 0.000 | 0.000 | 0.090 | 4760 | 65.6 |
| 29.6 | 0.000 | 0.000 | 0.000 | 0.000 | 2.112 | 14700 | 203 |
| 29.8 | 0.001 | 0.000 | 0.000 | 0.000 | 9.105 | 24900 | 343 |
| 30.0 | 0.001 | 0.000 | 0.000 | 0.000 | 7.329 | 23000 | 318 |
| 30.2 | 0.000 | 0.000 | 0.000 | 0.000 | 1.104 | 11700 | 161 |
| 30.4 | 0.000 | 0.000 | 0.000 | 0.000 | 0.031 | 3220 | 44.4 |

The peaks at 1.5 keV are below. A peak's place in LAK is the energy that has the same share of the electrons above it.

| Phase | Binding energy (eV) | In LAK (eV) | Height (b/eV per atom) | Made of |
| --- | --- | --- | --- | --- |
| Sb2S3 | 0.6 ± <0.1 | 0.6 | 294 | S p 47%, Sb s 24%, Sb p 14%, Sb d 14% |
| Sb2S3 | 1.4 ± 0.1 | 1.5 | 273 | S p 56%, Sb d 21%, Sb p 14% |
| Sb2S3 | 2.9 ± 0.1 | 3.0 | 274 | Sb p 39%, S p 39%, Sb d 13% |
| Sb2S3 | 9.0 ± <0.1 | 9.0 | 311 | Sb s 74%, S s 18% |
| Sb2S3 | 12.7 ± 0.3 | 13.0 | 688 | S s 90% |
| Sb2S3 | 29.9 ± 0.3 | 30.2 | 25800 | Sb d 100% |

### SbF3, a competing phase

In r²SCAN, on a 7×7×4 mesh, the highest filled level is at 0.4141 eV. The settings and the last cycles are below, and then, as a sample of VASP's projections, those of the highest filled band at the first k-point. The atoms are 6 F, 2 Sb, in that order.

```
ENCUT = 500
ISMEAR = 0
SIGMA = 0.03
METAGGA = R2SCAN
LORBIT = 1
RWIGS = 0.85 1.39

       N       E                     dE             d eps       ncg     rms          rms(c)
DAV:   7    -0.898935164074E+02    0.16741E-04   -0.51222E-06  3000   0.941E-02    0.242E-03
DAV:   8    -0.898935170646E+02   -0.65724E-06   -0.33833E-06  2744   0.886E-02
   1 F= -.89893517E+02 E0= -.89893517E+02  d E =-.102524E-23

band    36 # energy   -0.03233989 # occ.  2.00000000
ion      s     py     pz     px    dxy    dyz    dz2    dxz  x2-y2  fy3x2   fxyz   fyz2    fz3   fxz2   fzx2    fx3    tot
    1  0.003  0.014  0.024  0.000  0.000  0.000  0.000  0.000  0.000  0.000  0.000  0.000  0.000  0.000  0.000  0.000  0.041
    2  0.003  0.014  0.024  0.000  0.000  0.000  0.000  0.000  0.000  0.000  0.000  0.000  0.000  0.000  0.000  0.000  0.041
    3  0.000  0.006  0.010  0.066  0.000  0.000  0.000  0.000  0.000  0.000  0.000  0.000  0.000  0.000  0.000  0.000  0.082
    4  0.000  0.006  0.010  0.066  0.000  0.000  0.000  0.000  0.000  0.000  0.000  0.000  0.000  0.000  0.000  0.000  0.082
    5  0.000  0.006  0.010  0.066  0.000  0.000  0.000  0.000  0.000  0.000  0.000  0.000  0.000  0.000  0.000  0.000  0.082
    6  0.000  0.006  0.010  0.066  0.000  0.000  0.000  0.000  0.000  0.000  0.000  0.000  0.000  0.000  0.000  0.000  0.082
    7  0.111  0.036  0.035  0.000  0.000  0.000  0.000  0.000  0.001  0.000  0.000  0.001  0.000  0.000  0.000  0.000  0.187
    8  0.111  0.036  0.035  0.000  0.000  0.000  0.000  0.000  0.001  0.000  0.000  0.001  0.000  0.000  0.000  0.000  0.187
tot    0.229  0.126  0.159  0.263  0.000  0.000  0.001  0.000  0.004  0.000  0.000  0.003  0.000  0.000  0.001  0.000  0.785
```

In LAK, on a 7×7×4 mesh, the highest filled level is at 0.6037 eV. The settings and the last cycles are below, and then, as a sample of VASP's projections, those of the highest filled band at the first k-point. The atoms are 6 F, 2 Sb, in that order.

```
ENCUT = 500
ISMEAR = 0
SIGMA = 0.03
METAGGA = LAK
LORBIT = 1
RWIGS = 0.85 1.39

       N       E                     dE             d eps       ncg     rms          rms(c)
DAV:   9     0.284963168238E+02   -0.88212E-05   -0.35280E-06  2712   0.770E-02    0.716E-04
DAV:  10     0.284963157224E+02   -0.11014E-05   -0.29087E-06  2688   0.597E-02
   1 F= 0.28496316E+02 E0= 0.28496316E+02  d E =-.450005E-21

band    36 # energy    0.13580108 # occ.  2.00000000
ion      s     py     pz     px    dxy    dyz    dz2    dxz  x2-y2  fy3x2   fxyz   fyz2    fz3   fxz2   fzx2    fx3    tot
    1  0.003  0.013  0.022  0.000  0.000  0.000  0.000  0.000  0.000  0.000  0.000  0.000  0.000  0.000  0.000  0.000  0.037
    2  0.003  0.013  0.022  0.000  0.000  0.000  0.000  0.000  0.000  0.000  0.000  0.000  0.000  0.000  0.000  0.000  0.037
    3  0.000  0.006  0.010  0.065  0.000  0.000  0.000  0.000  0.000  0.000  0.000  0.000  0.000  0.000  0.000  0.000  0.081
    4  0.000  0.006  0.010  0.065  0.000  0.000  0.000  0.000  0.000  0.000  0.000  0.000  0.000  0.000  0.000  0.000  0.081
    5  0.000  0.006  0.010  0.065  0.000  0.000  0.000  0.000  0.000  0.000  0.000  0.000  0.000  0.000  0.000  0.000  0.081
    6  0.000  0.006  0.010  0.065  0.000  0.000  0.000  0.000  0.000  0.000  0.000  0.000  0.000  0.000  0.000  0.000  0.081
    7  0.116  0.036  0.035  0.000  0.000  0.000  0.000  0.000  0.001  0.000  0.000  0.001  0.000  0.000  0.000  0.000  0.191
    8  0.116  0.036  0.035  0.000  0.000  0.000  0.000  0.000  0.001  0.000  0.000  0.001  0.000  0.000  0.000  0.000  0.191
tot    0.237  0.123  0.152  0.260  0.000  0.000  0.001  0.000  0.003  0.000  0.000  0.003  0.000  0.000  0.001  0.000  0.781
```

The filled states of r²SCAN, per eV and atom, summed from VASP's projections with a Gaussian of standard deviation 0.15 eV, and the two spectra in barns per eV and atom, are below. Rows with next to no filled states are left out.

| Binding energy (eV) | F s | F p | Sb s | Sb p | Sb d | Sb f | At 1.5 keV | At 6 keV |
| --- | --- | --- | --- | --- | --- | --- | --- | --- |
| -0.4 | 0.000 | 0.000 | 0.000 | 0.000 | 0.000 | 0.000 | 6.09 | 0.308 |
| -0.2 | 0.000 | 0.007 | 0.004 | 0.003 | 0.000 | 0.000 | 24.9 | 1.25 |
| 0.0 | 0.000 | 0.044 | 0.025 | 0.017 | 0.000 | 0.000 | 68.1 | 3.42 |
| 0.2 | 0.001 | 0.119 | 0.066 | 0.039 | 0.001 | 0.001 | 133 | 6.67 |
| 0.4 | 0.003 | 0.219 | 0.118 | 0.061 | 0.002 | 0.002 | 193 | 9.59 |
| 0.6 | 0.004 | 0.246 | 0.130 | 0.061 | 0.003 | 0.003 | 205 | 10.2 |
| 0.8 | 0.003 | 0.171 | 0.088 | 0.039 | 0.002 | 0.002 | 167 | 8.25 |
| 1.0 | 0.002 | 0.113 | 0.055 | 0.023 | 0.001 | 0.001 | 113 | 5.53 |
| 1.2 | 0.002 | 0.073 | 0.031 | 0.013 | 0.001 | 0.001 | 69.8 | 3.36 |
| 1.4 | 0.001 | 0.051 | 0.018 | 0.007 | 0.000 | 0.001 | 43.7 | 1.98 |
| 1.6 | 0.001 | 0.046 | 0.012 | 0.004 | 0.000 | 0.001 | 36.2 | 1.23 |
| 1.8 | 0.000 | 0.119 | 0.005 | 0.002 | 0.000 | 0.001 | 57.4 | 0.968 |
| 2.0 | 0.001 | 0.587 | 0.003 | 0.004 | 0.002 | 0.003 | 114 | 1.21 |
| 2.2 | 0.001 | 1.209 | 0.005 | 0.007 | 0.004 | 0.007 | 184 | 1.76 |
| 2.4 | 0.002 | 1.344 | 0.007 | 0.009 | 0.006 | 0.010 | 232 | 2.24 |
| 2.6 | 0.002 | 1.410 | 0.007 | 0.011 | 0.008 | 0.013 | 253 | 2.52 |
| 2.8 | 0.002 | 1.358 | 0.006 | 0.012 | 0.011 | 0.013 | 252 | 2.6 |
| 3.0 | 0.002 | 1.089 | 0.006 | 0.011 | 0.012 | 0.011 | 232 | 2.54 |
| 3.2 | 0.002 | 0.771 | 0.005 | 0.011 | 0.012 | 0.009 | 218 | 2.6 |
| 3.4 | 0.003 | 0.872 | 0.004 | 0.016 | 0.018 | 0.011 | 235 | 3.09 |
| 3.6 | 0.005 | 0.972 | 0.007 | 0.028 | 0.022 | 0.011 | 260 | 3.87 |
| 3.8 | 0.007 | 0.891 | 0.013 | 0.041 | 0.021 | 0.008 | 258 | 4.42 |
| 4.0 | 0.007 | 0.599 | 0.016 | 0.039 | 0.015 | 0.005 | 225 | 4.42 |
| 4.2 | 0.005 | 0.402 | 0.016 | 0.038 | 0.013 | 0.004 | 188 | 4.09 |
| 4.4 | 0.004 | 0.333 | 0.012 | 0.038 | 0.012 | 0.003 | 165 | 3.79 |
| 4.6 | 0.003 | 0.319 | 0.008 | 0.042 | 0.012 | 0.003 | 158 | 3.71 |
| 4.8 | 0.003 | 0.320 | 0.006 | 0.050 | 0.011 | 0.003 | 167 | 4.05 |
| 5.0 | 0.003 | 0.377 | 0.007 | 0.068 | 0.011 | 0.004 | 192 | 4.85 |
| 5.2 | 0.004 | 0.517 | 0.008 | 0.103 | 0.014 | 0.005 | 208 | 5.38 |
| 5.4 | 0.003 | 0.422 | 0.004 | 0.089 | 0.011 | 0.004 | 176 | 4.6 |
| 5.6 | 0.001 | 0.180 | 0.001 | 0.040 | 0.004 | 0.002 | 105 | 2.78 |
| 5.8 | 0.000 | 0.042 | 0.000 | 0.010 | 0.001 | 0.000 | 43.4 | 1.16 |
| 6.0 | 0.000 | 0.003 | 0.000 | 0.001 | 0.000 | 0.000 | 12.5 | 0.349 |
| 6.2 | 0.000 | 0.001 | 0.001 | 0.000 | 0.000 | 0.000 | 3.57 | 0.133 |
| 6.4 | 0.000 | 0.002 | 0.001 | 0.000 | 0.000 | 0.000 | 3.74 | 0.188 |
| 6.6 | 0.001 | 0.005 | 0.004 | 0.000 | 0.000 | 0.000 | 7.88 | 0.41 |
| 6.8 | 0.001 | 0.011 | 0.010 | 0.001 | 0.000 | 0.000 | 15 | 0.789 |
| 7.0 | 0.002 | 0.016 | 0.014 | 0.002 | 0.000 | 0.000 | 26.1 | 1.39 |
| 7.2 | 0.003 | 0.028 | 0.027 | 0.003 | 0.000 | 0.000 | 44.6 | 2.39 |
| 7.4 | 0.005 | 0.045 | 0.045 | 0.003 | 0.000 | 0.000 | 73.7 | 3.99 |
| 7.6 | 0.009 | 0.075 | 0.081 | 0.005 | 0.001 | 0.001 | 110 | 6.01 |
| 7.8 | 0.012 | 0.103 | 0.113 | 0.006 | 0.001 | 0.001 | 140 | 7.66 |
| 8.0 | 0.011 | 0.102 | 0.114 | 0.006 | 0.001 | 0.001 | 151 | 8.34 |
| 8.2 | 0.010 | 0.091 | 0.104 | 0.005 | 0.001 | 0.000 | 156 | 8.67 |
| 8.4 | 0.012 | 0.113 | 0.132 | 0.005 | 0.001 | 0.000 | 162 | 9.09 |
| 8.6 | 0.012 | 0.113 | 0.135 | 0.005 | 0.001 | 0.000 | 151 | 8.54 |
| 8.8 | 0.007 | 0.071 | 0.086 | 0.003 | 0.000 | 0.000 | 115 | 6.54 |
| 9.0 | 0.004 | 0.041 | 0.051 | 0.002 | 0.000 | 0.000 | 72.4 | 4.16 |
| 9.2 | 0.002 | 0.022 | 0.028 | 0.001 | 0.000 | 0.000 | 38.9 | 2.25 |
| 9.4 | 0.000 | 0.006 | 0.008 | 0.000 | 0.000 | 0.000 | 16.6 | 0.969 |
| 9.6 | 0.000 | 0.001 | 0.001 | 0.000 | 0.000 | 0.000 | 5.03 | 0.295 |
| 22.2 | 0.020 | 0.000 | 0.000 | 0.000 | 0.001 | 0.000 | 253 | 5.16 |
| 22.4 | 0.267 | 0.001 | 0.000 | 0.003 | 0.015 | 0.002 | 802 | 16.4 |
| 22.6 | 1.021 | 0.002 | 0.000 | 0.012 | 0.057 | 0.006 | 1570 | 32.1 |
| 22.8 | 1.477 | 0.003 | 0.001 | 0.021 | 0.078 | 0.008 | 1950 | 39.9 |
| 23.0 | 0.975 | 0.002 | 0.001 | 0.016 | 0.047 | 0.005 | 1610 | 33.3 |
| 23.2 | 0.334 | 0.001 | 0.003 | 0.006 | 0.011 | 0.002 | 1090 | 23.1 |
| 23.4 | 0.531 | 0.003 | 0.018 | 0.010 | 0.003 | 0.002 | 941 | 20.8 |
| 23.6 | 0.790 | 0.005 | 0.031 | 0.014 | 0.003 | 0.003 | 931 | 20.9 |
| 23.8 | 0.447 | 0.003 | 0.019 | 0.008 | 0.001 | 0.001 | 680 | 15.4 |
| 24.0 | 0.093 | 0.001 | 0.004 | 0.002 | 0.000 | 0.000 | 315 | 7.15 |
| 24.2 | 0.006 | 0.000 | 0.000 | 0.000 | 0.000 | 0.000 | 89.8 | 2.04 |
| 28.0 | 0.000 | 0.000 | 0.000 | 0.000 | 0.022 | 0.000 | 1530 | 21 |
| 28.2 | 0.001 | 0.000 | 0.000 | 0.000 | 0.571 | 0.000 | 5480 | 75.5 |
| 28.4 | 0.010 | 0.002 | 0.000 | 0.000 | 3.150 | 0.000 | 11500 | 159 |
| 28.6 | 0.048 | 0.007 | 0.000 | 0.000 | 4.857 | 0.000 | 14600 | 202 |
| 28.8 | 0.061 | 0.008 | 0.000 | 0.001 | 2.986 | 0.001 | 11300 | 157 |
| 29.0 | 0.015 | 0.002 | 0.000 | 0.000 | 0.582 | 0.000 | 5360 | 74.1 |
| 29.2 | 0.001 | 0.000 | 0.000 | 0.000 | 0.024 | 0.000 | 1510 | 20.9 |

The peaks at 1.5 keV are below. A peak's place in LAK is the energy that has the same share of the electrons above it.

| Phase | Binding energy (eV) | In LAK (eV) | Height (b/eV per atom) | Made of |
| --- | --- | --- | --- | --- |
| SbF3 | 0.5 ± <0.1 | 0.5 | 206 | Sb s 52%, Sb p 26%, F p 15% |
| SbF3 | 2.7 ± 0.1 | 2.8 | 255 | F p 77%, Sb d 15% |
| SbF3 | 3.7 ± 0.1 | 3.8 | 263 | F p 49%, Sb d 32%, Sb p 12% |
| SbF3 | 5.2 ± 0.1 | 5.3 | 208 | Sb p 41%, F p 30%, Sb d 23% |
| SbF3 | 8.4 ± <0.1 | 8.4 | 162 | Sb s 75%, F s 10% |
| SbF3 | 22.8 ± 0.8 | 23.6 | 1950 | F s 87%, Sb d 12% |
| SbF3 | 28.6 ± 0.3 | 28.9 | 14600 | Sb d 100% |

### S, a competing phase

In r²SCAN, on a 4×4×3 mesh, the highest filled level is at 2.4827 eV. The settings and the last cycles are below, and then, as a sample of VASP's projections, those of the highest filled band at the first k-point. The atoms are 32 S, in that order.

```
ENCUT = 500
ISMEAR = 0
SIGMA = 0.03
METAGGA = R2SCAN
LORBIT = 1
RWIGS = 1.1

       N       E                     dE             d eps       ncg     rms          rms(c)
DAV:   5    -0.255742667071E+03   -0.42575E-04   -0.11856E-03  5804   0.851E-02    0.113E-01
DAV:   6    -0.255742669789E+03   -0.27186E-05   -0.11478E-04  4212   0.301E-02
   1 F= -.25574267E+03 E0= -.25574267E+03  d E =-.627896E-17

band    96 # energy    2.48268481 # occ.  2.00000000
ion      s     py     pz     px    dxy    dyz    dz2    dxz  x2-y2    tot
    1  0.001  0.005  0.001  0.013  0.000  0.000  0.000  0.000  0.000  0.020
    2  0.001  0.005  0.001  0.013  0.000  0.000  0.000  0.000  0.000  0.020
    3  0.001  0.005  0.001  0.013  0.000  0.000  0.000  0.000  0.000  0.020
    4  0.001  0.005  0.001  0.013  0.000  0.000  0.000  0.000  0.000  0.020
    5  0.001  0.005  0.001  0.013  0.000  0.000  0.000  0.000  0.000  0.020
    6  0.001  0.005  0.001  0.013  0.000  0.000  0.000  0.000  0.000  0.020
    7  0.001  0.005  0.001  0.013  0.000  0.000  0.000  0.000  0.000  0.020
    8  0.001  0.005  0.001  0.013  0.000  0.000  0.000  0.000  0.000  0.020
    9  0.001  0.004  0.000  0.012  0.000  0.000  0.001  0.000  0.000  0.017
   10  0.001  0.004  0.000  0.012  0.000  0.000  0.001  0.000  0.000  0.017
   11  0.001  0.004  0.000  0.012  0.000  0.000  0.001  0.000  0.000  0.017
   12  0.001  0.004  0.000  0.012  0.000  0.000  0.001  0.000  0.000  0.017
   13  0.001  0.004  0.000  0.012  0.000  0.000  0.001  0.000  0.000  0.017
   14  0.001  0.004  0.000  0.012  0.000  0.000  0.001  0.000  0.000  0.017
   15  0.001  0.004  0.000  0.012  0.000  0.000  0.001  0.000  0.000  0.017
   16  0.001  0.004  0.000  0.012  0.000  0.000  0.001  0.000  0.000  0.017
   17  0.000  0.006  0.000  0.013  0.000  0.000  0.001  0.000  0.000  0.020
   18  0.000  0.006  0.000  0.013  0.000  0.000  0.001  0.000  0.000  0.020
   19  0.000  0.006  0.000  0.013  0.000  0.000  0.001  0.000  0.000  0.020
   20  0.000  0.006  0.000  0.013  0.000  0.000  0.001  0.000  0.000  0.020
   21  0.000  0.006  0.000  0.013  0.000  0.000  0.001  0.000  0.000  0.020
   22  0.000  0.006  0.000  0.013  0.000  0.000  0.001  0.000  0.000  0.020
   23  0.000  0.006  0.000  0.013  0.000  0.000  0.001  0.000  0.000  0.020
   24  0.000  0.006  0.000  0.013  0.000  0.000  0.001  0.000  0.000  0.020
   25  0.001  0.006  0.000  0.014  0.000  0.000  0.000  0.000  0.000  0.022
   26  0.001  0.006  0.000  0.014  0.000  0.000  0.000  0.000  0.000  0.022
   27  0.001  0.006  0.000  0.014  0.000  0.000  0.000  0.000  0.000  0.022
   28  0.001  0.006  0.000  0.014  0.000  0.000  0.000  0.000  0.000  0.022
   29  0.001  0.006  0.000  0.014  0.000  0.000  0.000  0.000  0.000  0.022
   30  0.001  0.006  0.000  0.014  0.000  0.000  0.000  0.000  0.000  0.022
   31  0.001  0.006  0.000  0.014  0.000  0.000  0.000  0.000  0.000  0.022
   32  0.001  0.006  0.000  0.014  0.000  0.000  0.000  0.000  0.000  0.022
tot    0.023  0.171  0.011  0.410  0.005  0.005  0.011  0.004  0.001  0.641
```

In LAK, on a 4×4×3 mesh, the highest filled level is at 2.4244 eV. The settings and the last cycles are below, and then, as a sample of VASP's projections, those of the highest filled band at the first k-point. The atoms are 32 S, in that order.

```
ENCUT = 500
ISMEAR = 0
SIGMA = 0.03
METAGGA = LAK
LORBIT = 1
RWIGS = 1.1

       N       E                     dE             d eps       ncg     rms          rms(c)
DAV:   7    -0.670879490632E+02   -0.61420E-04   -0.15969E-04  4580   0.360E-02    0.197E-02
DAV:   8    -0.670879421960E+02    0.68672E-05   -0.13874E-05  2844   0.122E-02
   1 F= -.67087942E+02 E0= -.67087942E+02  d E =-.265431E-12

band    96 # energy    2.42436195 # occ.  2.00000000
ion      s     py     pz     px    dxy    dyz    dz2    dxz  x2-y2    tot
    1  0.001  0.005  0.001  0.013  0.000  0.000  0.000  0.000  0.000  0.020
    2  0.001  0.005  0.001  0.013  0.000  0.000  0.000  0.000  0.000  0.020
    3  0.001  0.005  0.001  0.013  0.000  0.000  0.000  0.000  0.000  0.020
    4  0.001  0.005  0.001  0.013  0.000  0.000  0.000  0.000  0.000  0.020
    5  0.001  0.005  0.001  0.013  0.000  0.000  0.000  0.000  0.000  0.020
    6  0.001  0.005  0.001  0.013  0.000  0.000  0.000  0.000  0.000  0.020
    7  0.001  0.005  0.001  0.013  0.000  0.000  0.000  0.000  0.000  0.020
    8  0.001  0.005  0.001  0.013  0.000  0.000  0.000  0.000  0.000  0.020
    9  0.001  0.004  0.000  0.011  0.000  0.000  0.001  0.000  0.000  0.017
   10  0.001  0.004  0.000  0.011  0.000  0.000  0.001  0.000  0.000  0.017
   11  0.001  0.004  0.000  0.011  0.000  0.000  0.001  0.000  0.000  0.017
   12  0.001  0.004  0.000  0.011  0.000  0.000  0.001  0.000  0.000  0.017
   13  0.001  0.004  0.000  0.011  0.000  0.000  0.001  0.000  0.000  0.017
   14  0.001  0.004  0.000  0.011  0.000  0.000  0.001  0.000  0.000  0.017
   15  0.001  0.004  0.000  0.011  0.000  0.000  0.001  0.000  0.000  0.017
   16  0.001  0.004  0.000  0.011  0.000  0.000  0.001  0.000  0.000  0.017
   17  0.000  0.006  0.000  0.013  0.000  0.000  0.001  0.000  0.000  0.020
   18  0.000  0.006  0.000  0.013  0.000  0.000  0.001  0.000  0.000  0.020
   19  0.000  0.006  0.000  0.013  0.000  0.000  0.001  0.000  0.000  0.020
   20  0.000  0.006  0.000  0.013  0.000  0.000  0.001  0.000  0.000  0.020
   21  0.000  0.006  0.000  0.013  0.000  0.000  0.001  0.000  0.000  0.020
   22  0.000  0.006  0.000  0.013  0.000  0.000  0.001  0.000  0.000  0.020
   23  0.000  0.006  0.000  0.013  0.000  0.000  0.001  0.000  0.000  0.020
   24  0.000  0.006  0.000  0.013  0.000  0.000  0.001  0.000  0.000  0.020
   25  0.001  0.006  0.000  0.014  0.000  0.000  0.000  0.000  0.000  0.022
   26  0.001  0.006  0.000  0.014  0.000  0.000  0.000  0.000  0.000  0.022
   27  0.001  0.006  0.000  0.014  0.000  0.000  0.000  0.000  0.000  0.022
   28  0.001  0.006  0.000  0.014  0.000  0.000  0.000  0.000  0.000  0.022
   29  0.001  0.006  0.000  0.014  0.000  0.000  0.000  0.000  0.000  0.022
   30  0.001  0.006  0.000  0.014  0.000  0.000  0.000  0.000  0.000  0.022
   31  0.001  0.006  0.000  0.014  0.000  0.000  0.000  0.000  0.000  0.022
   32  0.001  0.006  0.000  0.014  0.000  0.000  0.000  0.000  0.000  0.022
tot    0.023  0.170  0.011  0.409  0.005  0.005  0.011  0.004  0.001  0.639
```

The filled states of r²SCAN, per eV and atom, summed from VASP's projections with a Gaussian of standard deviation 0.15 eV, and the two spectra in barns per eV and atom, are below. Rows with next to no filled states are left out.

| Binding energy (eV) | S s | S p | S d | At 1.5 keV | At 6 keV |
| --- | --- | --- | --- | --- | --- |
| -0.2 | 0.000 | 0.006 | 0.000 | 10.6 | 0.127 |
| 0.0 | 0.002 | 0.050 | 0.002 | 29.6 | 0.355 |
| 0.2 | 0.005 | 0.134 | 0.006 | 58.7 | 0.703 |
| 0.4 | 0.006 | 0.165 | 0.008 | 105 | 1.26 |
| 0.6 | 0.012 | 0.350 | 0.017 | 187 | 2.23 |
| 0.8 | 0.024 | 0.723 | 0.035 | 285 | 3.39 |
| 1.0 | 0.028 | 0.852 | 0.040 | 341 | 4.04 |
| 1.2 | 0.025 | 0.764 | 0.034 | 335 | 3.97 |
| 1.4 | 0.022 | 0.659 | 0.026 | 293 | 3.5 |
| 1.6 | 0.020 | 0.544 | 0.021 | 233 | 2.8 |
| 1.8 | 0.013 | 0.351 | 0.013 | 155 | 1.87 |
| 2.0 | 0.004 | 0.110 | 0.004 | 77 | 0.935 |
| 2.2 | 0.000 | 0.014 | 0.001 | 30.8 | 0.384 |
| 2.4 | 0.002 | 0.021 | 0.002 | 24.1 | 0.34 |
| 2.6 | 0.007 | 0.079 | 0.006 | 42.4 | 0.645 |
| 2.8 | 0.013 | 0.131 | 0.009 | 67.5 | 1.08 |
| 3.0 | 0.023 | 0.170 | 0.012 | 85.8 | 1.41 |
| 3.2 | 0.021 | 0.146 | 0.009 | 98.9 | 1.61 |
| 3.4 | 0.018 | 0.185 | 0.006 | 131 | 2.06 |
| 3.6 | 0.037 | 0.374 | 0.009 | 187 | 2.92 |
| 3.8 | 0.053 | 0.469 | 0.011 | 237 | 3.75 |
| 4.0 | 0.057 | 0.482 | 0.011 | 257 | 4.11 |
| 4.2 | 0.056 | 0.487 | 0.011 | 242 | 3.85 |
| 4.4 | 0.039 | 0.368 | 0.008 | 193 | 3.04 |
| 4.6 | 0.020 | 0.210 | 0.005 | 139 | 2.11 |
| 4.8 | 0.015 | 0.191 | 0.005 | 106 | 1.56 |
| 5.0 | 0.014 | 0.192 | 0.005 | 91.7 | 1.34 |
| 5.2 | 0.011 | 0.130 | 0.003 | 90.7 | 1.42 |
| 5.4 | 0.025 | 0.167 | 0.004 | 113 | 1.93 |
| 5.6 | 0.045 | 0.263 | 0.006 | 150 | 2.64 |
| 5.8 | 0.049 | 0.313 | 0.007 | 172 | 3 |
| 6.0 | 0.045 | 0.313 | 0.007 | 164 | 2.77 |
| 6.2 | 0.026 | 0.211 | 0.005 | 142 | 2.15 |
| 6.4 | 0.006 | 0.272 | 0.013 | 131 | 1.63 |
| 6.6 | 0.002 | 0.399 | 0.022 | 115 | 1.24 |
| 6.8 | 0.001 | 0.135 | 0.007 | 70.7 | 0.718 |
| 7.0 | 0.000 | 0.009 | 0.001 | 25.6 | 0.256 |
| 8.2 | 0.002 | 0.000 | 0.000 | 27 | 0.903 |
| 8.4 | 0.038 | 0.004 | 0.000 | 89.1 | 2.97 |
| 8.6 | 0.166 | 0.018 | 0.001 | 177 | 5.92 |
| 8.8 | 0.215 | 0.024 | 0.001 | 231 | 7.71 |
| 9.0 | 0.189 | 0.024 | 0.001 | 217 | 7.22 |
| 9.2 | 0.126 | 0.016 | 0.000 | 151 | 5.03 |
| 9.4 | 0.035 | 0.005 | 0.000 | 73.9 | 2.46 |
| 9.6 | 0.003 | 0.000 | 0.000 | 23.3 | 0.775 |
| 10.4 | 0.001 | 0.000 | 0.000 | 47.1 | 1.51 |
| 10.6 | 0.041 | 0.012 | 0.001 | 192 | 6.18 |
| 10.8 | 0.349 | 0.098 | 0.011 | 440 | 14.1 |
| 11.0 | 0.663 | 0.185 | 0.020 | 567 | 18.3 |
| 11.2 | 0.297 | 0.082 | 0.009 | 413 | 13.3 |
| 11.4 | 0.031 | 0.009 | 0.001 | 170 | 5.47 |
| 11.6 | 0.001 | 0.000 | 0.000 | 39.6 | 1.27 |
| 13.6 | 0.016 | 0.003 | 0.000 | 143 | 4.68 |
| 13.8 | 0.236 | 0.044 | 0.006 | 389 | 12.8 |
| 14.0 | 0.711 | 0.132 | 0.018 | 590 | 19.4 |
| 14.2 | 0.454 | 0.084 | 0.012 | 498 | 16.3 |
| 14.4 | 0.061 | 0.011 | 0.002 | 234 | 7.67 |
| 14.6 | 0.002 | 0.000 | 0.000 | 60.9 | 2 |
| 15.8 | 0.007 | 0.001 | 0.000 | 109 | 3.64 |
| 16.0 | 0.159 | 0.016 | 0.003 | 339 | 11.3 |
| 16.2 | 0.677 | 0.067 | 0.011 | 585 | 19.6 |
| 16.4 | 0.605 | 0.060 | 0.009 | 567 | 19 |
| 16.6 | 0.121 | 0.012 | 0.002 | 337 | 11.3 |
| 16.8 | 0.044 | 0.003 | 0.000 | 221 | 7.41 |
| 17.0 | 0.267 | 0.020 | 0.003 | 282 | 9.5 |
| 17.2 | 0.371 | 0.027 | 0.004 | 305 | 10.3 |
| 17.4 | 0.111 | 0.008 | 0.001 | 192 | 6.47 |
| 17.6 | 0.008 | 0.001 | 0.000 | 67.8 | 2.28 |

The peaks at 1.5 keV are below. A peak's place in LAK is the energy that has the same share of the electrons above it.

| Phase | Binding energy (eV) | In LAK (eV) | Height (b/eV per atom) | Made of |
| --- | --- | --- | --- | --- |
| S | 1.1 ± <0.1 | 1.1 | 344 | S p 91% |
| S | 4.0 ± <0.1 | 4.0 | 257 | S p 74%, S s 26% |
| S | 5.8 ± <0.1 | 5.8 | 172 | S p 68%, S s 32% |
| S | 8.9 ± <0.1 | 8.9 | 232 | S s 96% |
| S | 11.0 ± 0.1 | 11.1 | 567 | S s 92% |
| S | 14.0 ± 0.1 | 14.1 | 590 | S s 94% |
| S | 16.3 ± 0.1 | 16.4 | 618 | S s 97% |
| S | 17.1 ± 0.1 | 17.2 | 311 | S s 98% |

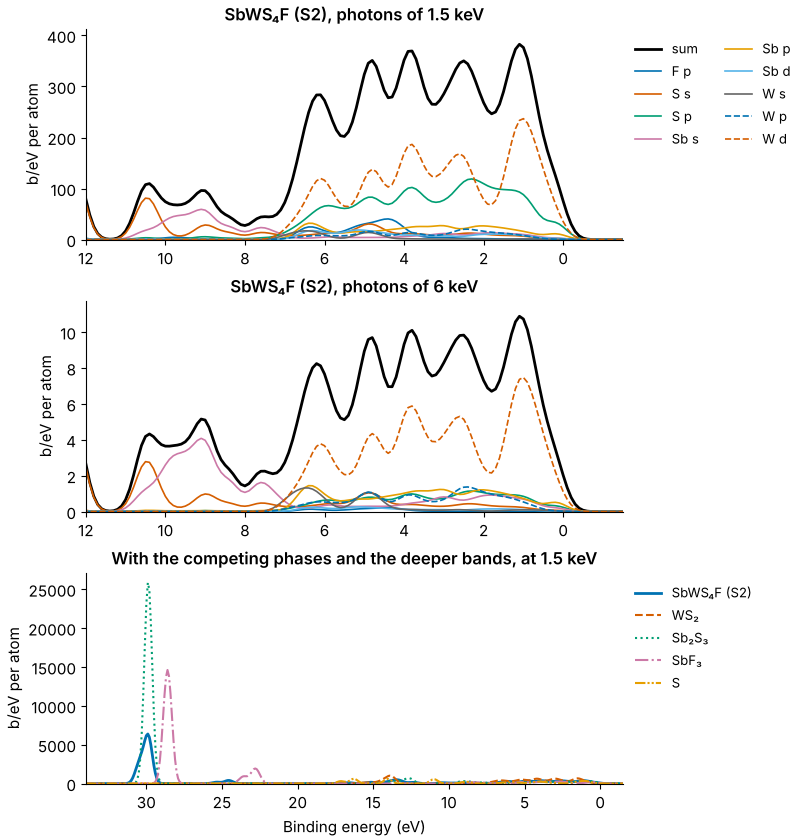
The valence photoemission of SbWS4F (S2) in r²SCAN without spin–orbit coupling, by orbital at two photon energies, and beside its competing phases. Each crystal's energies are counted from its own valence top, or Fermi level if it has no gap, and lines are drawn 0.6 eV wide. The first two panels are scaled to the upper band, so a deeper peak may run off them.

Each is the whole time from the start to the converged result. Like runs can differ several times over from one machine to another.

```
```

## X-ray absorption at the K edges of SbWS4F, polymorph S2

At a K edge an X-ray lifts a 1s electron into the empty states that have p character at the same atom. The edge's place follows the atom's charge, and its shape the neighbours' arrangement, so it is a fingerprint of the site that needs no long-range order. An electron-loss spectrum at small angles has the same shape.

The hole pulls those states down, so it is put in. For each absorbing site a supercell is converged in r²SCAN at a cutoff of 450 eV, with the atoms held and one electron taken from that atom's 1s shell. With that density held, many more bands are found on a mesh at least as fine, and VASP sums the dipole transitions into the imaginary permittivity ε₂. It prints that multiplied by the factor CH_AMPLIFICATION, and the cross-section is σ = ωε₂V/c, with V the supercell's volume.

A transition's energy is the cost of making the hole, plus the empty level's own energy, which in a metal is counted from the Fermi level. That holds a constant of the absorber's PAW file, so only differences between crystals have meaning. The absorbing atom can have a fuller PAW file than the others, with its hole or without, so one supercell's energy and count of electrons can differ from one absorbing element to the next. The holes are made on sites that are picked to differ in the ground state's core levels and in neighbours, and each stands for the sites that are most like it in both. Quadrupole transitions, spin–orbit coupling, vibrations, multiplets and the hole's lifetime are left out.

Polymorph S2 has the space group P1 and 42 atoms in its cell.

For reference, WS2, Sb2S3, SbF3 and S are relaxed in the same way and put through the same calculation. They made up the lowest mixture of competing phases at 0 K in the learned potential of the structure search. DFT may favour another mixture, so a sample that split could hold other phases, with other spectra.

### SbWS4F, polymorph S2

Within 0.02 Å its space group is P1, and its cell of 42 atoms has these vectors in Å, which fix x, y and z: a₁ = (5.5084, 0.0058, 0.0057); a₂ = (0.0253, 9.4312, -0.0154); a₃ = (2.4056, 1.6040, 17.4742). Each atom's number in VASP's tables for this cell (a supercell has its own), its site and its fractional coordinates are:

(This output is printed above, under “Field gradients at the nuclei of SbWS4F, polymorph S2”.)

(This table is printed above, under “NMR shieldings of SbWS4F, polymorph S2”.)

Its holes are made in a supercell of 84 atoms, in which a hole's images lie at least 10.9 Å away. The electron leaves the cell, whose charge a uniform background cancels.

With this electronic permittivity, from r²SCAN for independent particles, the images' energy is 0.158 eV.

```
  frequency dependent      REAL DIELECTRIC FUNCTION (independent particle, no local field effects) density-density
     E(ev)        X           Y           Z
  ------------------------------------------------
    0.000000    9.997662    8.817879    6.169674
```

Only the diagonal is shown and used.

A hole in F5's 1s shell, on a 3×3×2 mesh. The settings with the hole are below, and then the last cycles without it and with it.

(This output is printed above, under “Core-level photoemission of SbWS4F, polymorph S2”.)

The transitions use 1320 bands on a 3×3×2 mesh, and are amplified 20000 times. These are VASP's rows round the strongest, with the energy in eV on its own scale and ε₂ along xx, yy and zz, cut of the off-diagonal columns, which aren't used:

```
    668.974738456528      0.000003433996      0.001493622280      0.000174308934
    669.004622157597      0.000064227724      0.024543960217      0.002853527180
    669.034505858666      0.000600140673      0.202390944488      0.023384674037
    669.064389559735      0.002865852518      0.859200031750      0.098071797175
    669.094273260804      0.007343109889      2.000115418583      0.222547309104
    669.124156961872      0.010976773379      2.885919962330      0.306601367396
    669.154040662941      0.010475192775      2.934404929574      0.294549983333
    669.183924364010      0.006568703938      2.102120304694      0.202072873425
    669.213808065079      0.002684419430      0.950341404158      0.089158604471
    669.243691766148      0.002379930675      0.245414909005      0.022748637777
    669.273575467217      0.015973637185      0.038936917967      0.003622588857
    669.303459168286      0.073342225468      0.039810675392      0.003655496578
    669.333342869355      0.186127591601      0.139647965725      0.012447897850
```

In the strongest row the mean of xx, yy and zz is 1.08, so before any further broadening σ = 669.2 eV × (1.08/20000) × 1816 Å³/(ħc = 1973.3 eV Å) = 3.32 Mb, as 1 Å² is 100 Mb. The table's scale differs from the bands' by a constant, and on theirs that row is at 5.77 eV.

With the PAW file's arbitrary constant, the hole changes the energy by (-1601.280) − (-1421.215) = -180.065 eV, and the lowest empty level is at 5.719 eV. So on the scale with that constant, which isn't the photon's energy, the transitions begin at -174.345 eV. This site stands for F2, F5.

A hole in F6's 1s shell, on a 3×3×2 mesh. The settings with the hole are below, and then the last cycles without it and with it.

(This output is printed above, under “Core-level photoemission of SbWS4F, polymorph S2”.)

The transitions use 1320 bands on a 3×3×2 mesh, and are amplified 20000 times. These are VASP's rows round the strongest, with the energy in eV on its own scale and ε₂ along xx, yy and zz, cut of the off-diagonal columns, which aren't used:

```
    668.975003683316      0.000606379999      0.000103442767      0.001644184821
    669.004875084354      0.007920982088      0.001344556268      0.021431453332
    669.034746485392      0.053718591579      0.008996480435      0.144518188039
    669.064617886430      0.204581467603      0.033201476804      0.543594652350
    669.094489287468      0.491691297164      0.075511795661      1.282471693337
    669.124360688506      0.796642232277      0.114370076002      2.046064750806
    669.154232089544      0.832172650341      0.111707474572      2.125919919263
    669.184103490582      0.522374764245      0.065505893016      1.337756930134
    669.213974891620      0.189180156379      0.022186041412      0.487166944119
    669.243846292658      0.038308643727      0.004251916688      0.099182605967
    669.273717693696      0.004286572287      0.000557696059      0.011115934666
    669.303589094735      0.001393690356      0.001293684753      0.003304287186
    669.333460495773      0.006949740890      0.008389681595      0.015701295208
```

In the strongest row the mean of xx, yy and zz is 1.02, so before any further broadening σ = 669.2 eV × (1.02/20000) × 1816 Å³/(ħc = 1973.3 eV Å) = 3.15 Mb, as 1 Å² is 100 Mb. The table's scale differs from the bands' by a constant, and on theirs that row is at 5.77 eV.

With the PAW file's arbitrary constant, the hole changes the energy by (-1601.198) − (-1421.211) = -179.987 eV, and the lowest empty level is at 5.712 eV. So on the scale with that constant, which isn't the photon's energy, the transitions begin at -174.275 eV. This site stands for F1, F3, F4, F6.

A hole in S4's 1s shell, on a 3×3×2 mesh. The settings with the hole are below, and then the last cycles without it and with it.

```
ENCUT = 450
LREAL = Auto
NBANDS = 313
ISMEAR = 0
SIGMA = 0.03
METAGGA = R2SCAN
ICORELEVEL = 2
CLNT = 2
CLN = 1
CLL = 0
CLZ = 1
NELECT = 600.0

       N       E                     dE             d eps       ncg     rms          rms(c)
DAV:   8    -0.142119203491E+04    0.23685E-03   -0.10821E-03  7650   0.102E-01    0.771E-02
DAV:   9    -0.142119200382E+04    0.31088E-04   -0.58770E-04  5840   0.544E-02
   1 F= -.14211920E+04 E0= -.14211920E+04  d E =-.107903E-44
the core state eigenenergies are
  13-  1s  -2427.6338  2s   -211.5595  2p   -156.1862

       N       E                     dE             d eps       ncg     rms          rms(c)
DAV:  17    -0.137378985060E+04    0.25235E-04   -0.10565E-03  6760   0.580E-02    0.899E-02
DAV:  18    -0.137378983518E+04    0.15423E-04   -0.16724E-04  4570   0.234E-02
   1 F= -.13737898E+04 E0= -.13737898E+04  d E =-.377504E-05
```

The transitions use 1320 bands on a 3×3×2 mesh, and are amplified 200000 times. These are VASP's rows round the strongest, with the energy in eV on its own scale and ε₂ along xx, yy and zz, cut of the off-diagonal columns, which aren't used:

```
   2410.545117424974      0.270705469308      0.256681894364      0.204158254462
   2410.572357215464      0.976937788469      0.919373390372      0.730581474992
   2410.599597005953      2.063404436712      1.881522951140      1.489382676601
   2410.626836796443      2.941304657899      2.406907303599      1.876682131263
   2410.654076586933      3.825019764858      2.509195233018      1.881221744098
   2410.681316377422      5.114233929376      2.817512329233      2.024072037635
   2410.708556167911      5.538710100675      2.885842772814      2.032211559220
   2410.735795958401      4.010168552183      2.059473486283      1.437510409992
   2410.763035748891      1.786533986670      0.910399994287      0.631682344677
   2410.790275539380      0.469437868968      0.237575806133      0.164054755596
   2410.817515329869      0.070986843055      0.035701365439      0.024556491255
   2410.844755120359      0.006089867133      0.003046316369      0.002088670539
   2410.871994910849      0.000293921042      0.000146373773      0.000100102321
```

In the strongest row the mean of xx, yy and zz is 3.49, so before any further broadening σ = 2410.7 eV × (3.49/200000) × 1816 Å³/(ħc = 1973.3 eV Å) = 3.87 Mb, as 1 Å² is 100 Mb. The table's scale differs from the bands' by a constant, and on theirs that row is at 4.84 eV.

With the PAW file's arbitrary constant, the hole changes the energy by (-1373.790) − (-1421.192) = 47.402 eV, and the lowest empty level is at 4.460 eV. So on the scale with that constant, which isn't the photon's energy, the transitions begin at 51.862 eV. This site stands for S1, S4, S15, S18.

A hole in S6's 1s shell, on a 3×3×2 mesh. The settings with the hole are below, and then the last cycles without it and with it.

```
ENCUT = 450
LREAL = Auto
NBANDS = 313
ISMEAR = 0
SIGMA = 0.03
METAGGA = R2SCAN
ICORELEVEL = 2
CLNT = 2
CLN = 1
CLL = 0
CLZ = 1
NELECT = 600.0

       N       E                     dE             d eps       ncg     rms          rms(c)
DAV:   8    -0.142121708424E+04    0.24395E-03   -0.11220E-03  7650   0.102E-01    0.810E-02
DAV:   9    -0.142121705292E+04    0.31329E-04   -0.60199E-04  5850   0.546E-02
   1 F= -.14212171E+04 E0= -.14212171E+04  d E =-.581987E-45
the core state eigenenergies are
  13-  1s  -2426.1538  2s   -210.2627  2p   -154.8744

       N       E                     dE             d eps       ncg     rms          rms(c)
DAV:  18    -0.137571990215E+04   -0.89736E-04   -0.79083E-04  6430   0.525E-02    0.184E-01
DAV:  19    -0.137571987904E+04    0.23110E-04   -0.10973E-04  3950   0.242E-02
   1 F= -.13757199E+04 E0= -.13757199E+04  d E =-.263200E-15
```

The transitions use 1320 bands on a 3×3×2 mesh, and are amplified 200000 times. These are VASP's rows round the strongest, with the energy in eV on its own scale and ε₂ along xx, yy and zz, cut of the off-diagonal columns, which aren't used:

```
   2411.269748319505      0.041571922936      0.080959356764      0.072457636497
   2411.296998979133      0.058729666975      0.266192230925      0.232012033746
   2411.324249638761      0.161556531723      0.592811569267      0.541836909859
   2411.351500298389      0.359870794561      0.972044888472      0.912789556830
   2411.378750958017      0.608100606287      1.240507890111      1.153695541645
   2411.406001617645      0.830607386476      1.300417059345      1.208667084039
   2411.433252277273      0.973763916707      1.225918737195      1.195083268442
   2411.460502936901      0.864377748441      0.968629501196      0.991387038280
   2411.487753596529      0.487564163377      0.521089305195      0.544834617982
   2411.515004256157      0.159557022457      0.166945393647      0.175454168759
   2411.542254915785      0.029333562657      0.030295132367      0.031810089901
   2411.569505575413      0.002999342167      0.003067429128      0.003209587406
   2411.596756235041      0.000178557252      0.000223607774      0.000181081227
```

In the strongest row the mean of xx, yy and zz is 1.13, so before any further broadening σ = 2411.4 eV × (1.13/200000) × 1816 Å³/(ħc = 1973.3 eV Å) = 1.26 Mb, as 1 Å² is 100 Mb. The table's scale differs from the bands' by a constant, and on theirs that row is at 5.57 eV.

With the PAW file's arbitrary constant, the hole changes the energy by (-1375.720) − (-1421.217) = 45.497 eV, and the lowest empty level is at 5.225 eV. So on the scale with that constant, which isn't the photon's energy, the transitions begin at 50.722 eV. This site stands for S2, S5, S6, S17.

A hole in S7's 1s shell, on a 3×3×2 mesh. The settings with the hole are below, and then the last cycles without it and with it.

```
ENCUT = 450
LREAL = Auto
NBANDS = 313
ISMEAR = 0
SIGMA = 0.03
METAGGA = R2SCAN
ICORELEVEL = 2
CLNT = 2
CLN = 1
CLL = 0
CLZ = 1
NELECT = 600.0

       N       E                     dE             d eps       ncg     rms          rms(c)
DAV:   8    -0.142120123445E+04    0.24249E-03   -0.11522E-03  7910   0.103E-01    0.749E-02
DAV:   9    -0.142120120308E+04    0.31375E-04   -0.57953E-04  5790   0.540E-02
   1 F= -.14212012E+04 E0= -.14212012E+04  d E =-.865468E-45
the core state eigenenergies are
  13-  1s  -2426.7726  2s   -210.7753  2p   -155.3960

       N       E                     dE             d eps       ncg     rms          rms(c)
DAV:  13    -0.137485218239E+04    0.25942E-04   -0.36204E-03  6800   0.993E-02    0.139E-01
DAV:  14    -0.137485216645E+04    0.15938E-04   -0.44066E-04  5950   0.327E-02
   1 F= -.13748522E+04 E0= -.13748522E+04  d E =-.252206E-25
```

The transitions use 1320 bands on a 3×3×2 mesh, and are amplified 200000 times. These are VASP's rows round the strongest, with the energy in eV on its own scale and ε₂ along xx, yy and zz, cut of the off-diagonal columns, which aren't used:

```
   2410.608939340808      0.000005884805      0.000096934263      0.000013411985
   2410.636183193722      0.000155646402      0.002581341651      0.000353831428
   2410.663427046635      0.002318519692      0.038753611177      0.005255355710
   2410.690670899548      0.019499211951      0.328738930275      0.044056823627
   2410.717914752461      0.092747906050      1.577827357558      0.208847714160
   2410.745158605374      0.249680266268      4.286202230074      0.560315312018
   2410.772402458288      0.380451939397      6.588856265742      0.851035366638
   2410.799646311201      0.330197581602      5.775272908138      0.736817704329
   2410.826890164114      0.179359601634      3.228558094783      0.401840583530
   2410.854134017027      0.117800723005      2.345225119701      0.272087715805
   2410.881377869940      0.153841263581      3.234289781061      0.362315102278
   2410.908621722854      0.161091275537      3.403825107527      0.380219484428
   2410.935865575767      0.096745994556      2.042511308399      0.228336336608
```

In the strongest row the mean of xx, yy and zz is 2.61, so before any further broadening σ = 2410.8 eV × (2.61/200000) × 1816 Å³/(ħc = 1973.3 eV Å) = 2.89 Mb, as 1 Å² is 100 Mb. The table's scale differs from the bands' by a constant, and on theirs that row is at 4.91 eV.

With the PAW file's arbitrary constant, the hole changes the energy by (-1374.852) − (-1421.201) = 46.349 eV, and the lowest empty level is at 4.904 eV. So on the scale with that constant, which isn't the photon's energy, the transitions begin at 51.253 eV. This site stands for S3, S7.

A hole in S10's 1s shell, on a 3×3×2 mesh. The settings with the hole are below, and then the last cycles without it and with it.

```
ENCUT = 450
LREAL = Auto
NBANDS = 313
ISMEAR = 0
SIGMA = 0.03
METAGGA = R2SCAN
ICORELEVEL = 2
CLNT = 2
CLN = 1
CLL = 0
CLZ = 1
NELECT = 600.0

       N       E                     dE             d eps       ncg     rms          rms(c)
DAV:   8    -0.142120771124E+04    0.25148E-03   -0.12123E-03  7990   0.106E-01    0.803E-02
DAV:   9    -0.142120768040E+04    0.30835E-04   -0.60992E-04  5800   0.549E-02
   1 F= -.14212077E+04 E0= -.14212077E+04  d E =-.151980E-45
the core state eigenenergies are
  13-  1s  -2426.7993  2s   -210.9136  2p   -155.5247

       N       E                     dE             d eps       ncg     rms          rms(c)
DAV:  14    -0.137492608654E+04    0.24790E-03   -0.64407E-03  6450   0.144E-01    0.331E-01
DAV:  15    -0.137492608569E+04    0.85043E-06   -0.41245E-04  5730   0.341E-02
   1 F= -.13749261E+04 E0= -.13749261E+04  d E =-.499208E-21
```

The transitions use 1320 bands on a 3×3×2 mesh, and are amplified 200000 times. These are VASP's rows round the strongest, with the energy in eV on its own scale and ε₂ along xx, yy and zz, cut of the off-diagonal columns, which aren't used:

```
   2411.321826646860      0.076206642859      0.053543173034      0.002133351112
   2411.349140565908      0.079233150921      0.056168270333      0.011574558934
   2411.376454484957      0.227185938622      0.165464414375      0.042264839025
   2411.403768404005      0.689531225989      0.491156847020      0.096826339143
   2411.431082323054      1.663128934270      1.297606866369      0.136562180400
   2411.458396242102      2.680647801495      2.468455331360      0.121327884285
   2411.485710161151      2.822523548289      3.008700894957      0.076974858104
   2411.513024080200      2.249919052845      2.522994173367      0.071483302090
   2411.540337999248      1.658387946586      1.834865589092      0.215446487273
   2411.567651918297      1.069560173683      1.231272714807      0.609431256397
   2411.594965837345      0.530556786266      0.603690731728      1.015429144207
   2411.622279756394      0.219910098506      0.186723581899      0.957888191566
   2411.649593675442      0.082260296246      0.038019775698      0.538742559281
```

In the strongest row the mean of xx, yy and zz is 1.97, so before any further broadening σ = 2411.5 eV × (1.97/200000) × 1816 Å³/(ħc = 1973.3 eV Å) = 2.18 Mb, as 1 Å² is 100 Mb. The table's scale differs from the bands' by a constant, and on theirs that row is at 5.62 eV.

With the PAW file's arbitrary constant, the hole changes the energy by (-1374.926) − (-1421.208) = 46.282 eV, and the lowest empty level is at 5.398 eV. So on the scale with that constant, which isn't the photon's energy, the transitions begin at 51.679 eV. This site stands for S9, S10, S11, S12, S13, S14, S19, S20, S21, S22, S23, S24.

A hole in S16's 1s shell, on a 3×3×2 mesh. The settings with the hole are below, and then the last cycles without it and with it.

```
ENCUT = 450
LREAL = Auto
NBANDS = 313
ISMEAR = 0
SIGMA = 0.03
METAGGA = R2SCAN
ICORELEVEL = 2
CLNT = 2
CLN = 1
CLL = 0
CLZ = 1
NELECT = 600.0

       N       E                     dE             d eps       ncg     rms          rms(c)
DAV:   8    -0.142120769109E+04    0.23889E-03   -0.10951E-03  7620   0.101E-01    0.787E-02
DAV:   9    -0.142120766109E+04    0.29992E-04   -0.59219E-04  5830   0.541E-02
   1 F= -.14212077E+04 E0= -.14212077E+04  d E =-.228670E-45
the core state eigenenergies are
  13-  1s  -2427.3182  2s   -211.3342  2p   -155.9535

       N       E                     dE             d eps       ncg     rms          rms(c)
DAV:  14    -0.137450323472E+04   -0.11888E-03   -0.41631E-03  6250   0.100E-01    0.281E-01
DAV:  15    -0.137450323491E+04   -0.18666E-06   -0.17150E-04  4490   0.208E-02
   1 F= -.13745032E+04 E0= -.13745032E+04  d E =-.237901E-22
```

The transitions use 1320 bands on a 3×3×2 mesh, and are amplified 200000 times. These are VASP's rows round the strongest, with the energy in eV on its own scale and ε₂ along xx, yy and zz, cut of the off-diagonal columns, which aren't used:

```
   2410.570479402660      0.000022089560      0.001044116935      0.001169194849
   2410.597718984620      0.000365615608      0.017213767373      0.019212153349
   2410.624958566579      0.003418529916      0.160314767150      0.177757528036
   2410.652198148539      0.018262071197      0.853489525561      0.935200879456
   2410.679437730498      0.056701593485      2.644645842933      2.840773551580
   2410.706677312458      0.104724296315      4.886113510467      5.091790777822
   2410.733916894417      0.117978314345      5.520651785818      5.525848708020
   2410.761156476377      0.082457748489      3.875182184792      3.708542225913
   2410.788396058336      0.035725963567      1.684812394259      1.547295714102
   2410.815635640296      0.009424595893      0.444881711717      0.395844362935
   2410.842875222255      0.001476604664      0.069572691896      0.060604250044
   2410.870114804215      0.000134376605      0.006305930133      0.005421963186
   2410.897354386174      0.000006989727      0.000326268555      0.000278406503
```

In the strongest row the mean of xx, yy and zz is 3.72, so before any further broadening σ = 2410.7 eV × (3.72/200000) × 1816 Å³/(ħc = 1973.3 eV Å) = 4.13 Mb, as 1 Å² is 100 Mb. The table's scale differs from the bands' by a constant, and on theirs that row is at 4.87 eV.

With the PAW file's arbitrary constant, the hole changes the energy by (-1374.503) − (-1421.208) = 46.704 eV, and the lowest empty level is at 4.845 eV. So on the scale with that constant, which isn't the photon's energy, the transitions begin at 51.549 eV. This site stands for S8, S16.

The K edge of Sb1 gave nothing, since it ran out of time.

The K edge of Sb2 gave nothing, since it stopped with an error.

The K edge of Sb4 gave nothing, since it ran out of time.

### WS2, a competing phase

Within 0.02 Å its space group is P63/mmc, and its cell of 6 atoms has these vectors in Å, which fix x, y and z: a₁ = (3.1708, 0.0000, 0.0000); a₂ = (-1.5854, 2.7460, 0.0000); a₃ = (0.0000, 0.0000, 12.4712). Each atom's number in VASP's tables for this cell (a supercell has its own), its site and its fractional coordinates are:

```
  1 S1    0.33333 0.66667 0.12481
  2 S1    0.66667 0.33333 0.62481
  3 S1    0.33333 0.66667 0.37519
  4 S1    0.66667 0.33333 0.87519
  5 W1    0.33333 0.66667 0.75000
  6 W1    0.66667 0.33333 0.25000
```

| Site | Atoms in the cell | Neighbours (within 1.2 times either atom's nearest, as they are or scaled by covalent radii, with no atom but hydrogen between; a cation among anions lists only those) |
| --- | --- | --- |
| S1 | 4 | 3 W at 2.41 Å |
| W1 | 2 | 6 S at 2.41 Å |

Its holes are made in a supercell of 42 atoms, in which a hole's images lie at least 8.4 Å away. The electron leaves the cell, whose charge a uniform background cancels.

With this electronic permittivity, from r²SCAN for independent particles, the images' energy is 0.158 eV.

(This output is printed above, under “Core-level photoemission of SbWS4F, polymorph S2”.)

A hole in S1's 1s shell, on a 3×3×2 mesh. The settings with the hole are below, and then the last cycles without it and with it.

```
ENCUT = 450
LREAL = Auto
NBANDS = 190
ISMEAR = 0
SIGMA = 0.03
METAGGA = R2SCAN
ICORELEVEL = 2
CLNT = 1
CLN = 1
CLL = 0
CLZ = 1
NELECT = 364.0

       N       E                     dE             d eps       ncg     rms          rms(c)
DAV:   6    -0.980969968054E+03   -0.44405E-04   -0.12209E-03  3696   0.110E-01    0.139E-01
DAV:   7    -0.980969960871E+03    0.71836E-05   -0.12625E-04  2936   0.317E-02
   1 F= -.98096996E+03 E0= -.98096996E+03  d E =-.428960E-51
the core state eigenenergies are
   1-  1s  -2424.2358  2s   -208.3489  2p   -152.9601

       N       E                     dE             d eps       ncg     rms          rms(c)
DAV:  17    -0.937285220582E+03   -0.36771E-04   -0.56397E-04  3592   0.465E-02    0.698E-02
DAV:  18    -0.937285221998E+03   -0.14154E-05   -0.54388E-05  2560   0.164E-02
   1 F= -.93728522E+03 E0= -.93728522E+03  d E =-.190488E-43
```

The transitions use 624 bands on a 4×4×2 mesh, and are amplified 200000 times. These are VASP's rows round the strongest, with the energy in eV on its own scale and ε₂ along xx, yy and zz, cut of the off-diagonal columns, which aren't used:

```
   2413.814916140461      0.001072568847      0.000995893708      0.000183578128
   2413.842188923550      0.014669001314      0.014108990837      0.002751093852
   2413.869461706638      0.115538967413      0.114463286465      0.023713810254
   2413.896734489726      0.532047854213      0.537993613600      0.118395957609
   2413.924007272814      1.468930627578      1.496622234952      0.346582216810
   2413.951280055902      2.547289747264      2.580996632283      0.610482077657
   2413.978552838991      3.030690483677      3.050253435350      0.687831105356
   2414.005825622079      2.860793023808      2.895317231207      0.566364597492
   2414.033098405167      2.550298381140      2.538457715254      0.417208221208
   2414.060371188255      2.440869256721      2.315835108289      0.320886184622
   2414.087643971344      2.395584698742      2.285856875854      0.269909765044
   2414.114916754432      2.007496960421      2.003925600438      0.266951478882
   2414.142189537520      1.334999817525      1.418656088820      0.319336736764
```

In the strongest row the mean of xx, yy and zz is 2.26, so before any further broadening σ = 2414.0 eV × (2.26/200000) × 760 Å³/(ħc = 1973.3 eV Å) = 1.05 Mb, as 1 Å² is 100 Mb. The table's scale differs from the bands' by a constant, and on theirs that row is at 8.11 eV.

With the PAW file's arbitrary constant, the hole changes the energy by (-937.285) − (-980.970) = 43.685 eV, and the lowest empty level is at 8.076 eV. So on the scale with that constant, which isn't the photon's energy, the transitions begin at 51.761 eV. This site stands for S1.

### Sb2S3, a competing phase

Within 0.02 Å its space group is Pnma, and its cell of 20 atoms has these vectors in Å, which fix x, y and z: a₁ = (0.0000, 3.8445, 0.0000); a₂ = (0.0000, 0.0000, 11.2084); a₃ = (11.4760, 0.0000, 0.0000). Each atom's number in VASP's tables for this cell (a supercell has its own), its site and its fractional coordinates are:

(This output is printed above, under “NMR shieldings of SbWS4F, polymorph S2”.)

(This table is printed above, under “NMR shieldings of SbWS4F, polymorph S2”.)

Its holes are made in a supercell of 60 atoms, in which a hole's images lie at least 11.5 Å away. The electron leaves the cell, whose charge a uniform background cancels.

With this electronic permittivity, from r²SCAN for independent particles, the images' energy is 0.146 eV.

(This output is printed above, under “Core-level photoemission of SbWS4F, polymorph S2”.)

A hole in S1's 1s shell, on a 2×2×2 mesh. The settings with the hole are below, and then the last cycles without it and with it.

```
ENCUT = 450
LREAL = Auto
NBANDS = 177
ISMEAR = 0
SIGMA = 0.03
METAGGA = R2SCAN
ICORELEVEL = 2
CLNT = 1
CLN = 1
CLL = 0
CLZ = 1
NELECT = 336.0

       N       E                     dE             d eps       ncg     rms          rms(c)
DAV:   6    -0.923181902484E+03   -0.60235E-04   -0.95924E-04  3855   0.626E-02    0.653E-02
DAV:   7    -0.923181916329E+03   -0.13845E-04   -0.88902E-05  1800   0.217E-02
   1 F= -.92318192E+03 E0= -.92318192E+03  d E =-.421890E-13
the core state eigenenergies are
   1-  1s  -2425.3020  2s   -209.3951  2p   -154.0081

       N       E                     dE             d eps       ncg     rms          rms(c)
DAV:  14    -0.878899910944E+03   -0.16477E-03   -0.65392E-04  3210   0.487E-02    0.159E+00
DAV:  15    -0.878899964404E+03   -0.53461E-04   -0.76575E-05  2160   0.170E-02
   1 F= -.87889996E+03 E0= -.87889996E+03  d E =-.120406E-10
```

The transitions use 1020 bands on a 3×3×2 mesh, and are amplified 200000 times. These are VASP's rows round the strongest, with the energy in eV on its own scale and ε₂ along xx, yy and zz, cut of the off-diagonal columns, which aren't used:

```
   2412.575344521980      0.195267935078      1.043208298889      0.206352190449
   2412.597344103927      0.164943255662      1.121900921477      0.207616013442
   2412.619343685874      0.134475174047      1.108423316286      0.181072959232
   2412.641343267821      0.129440671236      1.177455411004      0.153538103572
   2412.663342849768      0.160005859440      1.413458667054      0.157209746836
   2412.685342431715      0.201096251007      1.689789096265      0.185444768120
   2412.707342013662      0.215360852505      1.816967164681      0.201719356246
   2412.729341595608      0.193212676254      1.697712329022      0.187057356708
   2412.751341177555      0.159252952057      1.359028156303      0.158179618010
   2412.773340759502      0.145847956243      0.957502804118      0.142630641359
   2412.795340341449      0.161681067828      0.672432399584      0.146583172792
   2412.817339923396      0.181334696698      0.538420155548      0.149789120098
   2412.839339505343      0.175605719757      0.472536143455      0.137451615629
```

In the strongest row the mean of xx, yy and zz is 0.745, so before any further broadening σ = 2412.7 eV × (0.745/200000) × 1484 Å³/(ħc = 1973.3 eV Å) = 0.675 Mb, as 1 Å² is 100 Mb. The table's scale differs from the bands' by a constant, and on theirs that row is at 6.84 eV.

With the PAW file's arbitrary constant, the hole changes the energy by (-878.900) − (-923.182) = 44.282 eV, and the lowest empty level is at 6.200 eV. So on the scale with that constant, which isn't the photon's energy, the transitions begin at 50.482 eV. This site stands for S1.

A hole in S3's 1s shell, on a 2×2×2 mesh. The settings with the hole are below, and then the last cycles without it and with it.

```
ENCUT = 450
LREAL = Auto
NBANDS = 177
ISMEAR = 0
SIGMA = 0.03
METAGGA = R2SCAN
ICORELEVEL = 2
CLNT = 1
CLN = 1
CLL = 0
CLZ = 1
NELECT = 336.0

       N       E                     dE             d eps       ncg     rms          rms(c)
DAV:   6    -0.923183290638E+03   -0.54688E-04   -0.96871E-04  3855   0.627E-02    0.662E-02
DAV:   7    -0.923183305656E+03   -0.15018E-04   -0.88141E-05  1800   0.218E-02
   1 F= -.92318331E+03 E0= -.92318331E+03  d E =-.108266E-12
the core state eigenenergies are
   1-  1s  -2425.3507  2s   -209.4474  2p   -154.0603

       N       E                     dE             d eps       ncg     rms          rms(c)
DAV:  17    -0.878857708608E+03    0.14355E-03   -0.33119E-04  2790   0.433E-02    0.240E-01
DAV:  18    -0.878857703678E+03    0.49295E-05   -0.15340E-04  2565   0.243E-02
   1 F= -.87885770E+03 E0= -.87885770E+03  d E =-.635090E-17
```

The transitions use 1020 bands on a 3×3×2 mesh, and are amplified 200000 times. These are VASP's rows round the strongest, with the energy in eV on its own scale and ε₂ along xx, yy and zz, cut of the off-diagonal columns, which aren't used:

```
   2412.352321199597      0.392348051970      0.000956207655      0.106420357831
   2412.374326389955      0.624672790794      0.002212393663      0.172999333831
   2412.396331580313      0.886304208245      0.004410515833      0.236828502330
   2412.418336770671      1.165310818725      0.007589300912      0.291311738790
   2412.440341961029      1.463292050256      0.011497655252      0.342351927007
   2412.462347151388      1.705975287715      0.015337880040      0.380764272062
   2412.484352341746      1.787721454559      0.017961244754      0.382116750795
   2412.506357532104      1.708124838715      0.018567982680      0.341728747593
   2412.528362722463      1.510321075638      0.016671082433      0.276784218817
   2412.550367912821      1.181989515619      0.012740270674      0.200147575925
   2412.572373103179      0.768639890043      0.009447907071      0.123136081794
   2412.594378293537      0.424136382370      0.010095397594      0.065226906151
   2412.616383483895      0.250876668551      0.015671097667      0.038513588351
```

In the strongest row the mean of xx, yy and zz is 0.729, so before any further broadening σ = 2412.5 eV × (0.729/200000) × 1484 Å³/(ħc = 1973.3 eV Å) = 0.661 Mb, as 1 Å² is 100 Mb. The table's scale differs from the bands' by a constant, and on theirs that row is at 6.62 eV.

With the PAW file's arbitrary constant, the hole changes the energy by (-878.858) − (-923.183) = 44.326 eV, and the lowest empty level is at 6.351 eV. So on the scale with that constant, which isn't the photon's energy, the transitions begin at 50.677 eV. This site stands for S2, S3.

A hole in Sb1's 1s shell, on a 2×2×2 mesh. The settings with the hole are below, and then the last cycles without it and with it.

```
ENCUT = 450
LREAL = Auto
NBANDS = 182
ISMEAR = 0
SIGMA = 0.03
NELECT = 346.0
METAGGA = R2SCAN
ICORELEVEL = 2
CLNT = 2
CLN = 1
CLL = 0
CLZ = 1

       N       E                     dE             d eps       ncg     rms          rms(c)
DAV:   6    -0.923215770892E+03   -0.86142E-04   -0.63916E-04  4620   0.661E-02    0.602E-02
DAV:   7    -0.923215779549E+03   -0.86572E-05   -0.72293E-05  2235   0.221E-02
   1 F= -.92321578E+03 E0= -.92321578E+03  d E =-.713675E-18
the core state eigenenergies are
  37-  1s -30410.4877  2s  -4645.9084  2p  -4176.2312  3s   -914.8060  3p   -760.4954
       3d   -525.1468  4s   -147.8206  4p   -100.0669

       N       E                     dE             d eps       ncg     rms          rms(c)
DAV:  15    -0.691600925017E+03    0.28664E-03   -0.14303E-03  4815   0.124E-01    0.904E-02
DAV:  16    -0.691600957494E+03   -0.32478E-04   -0.38355E-04  3375   0.436E-02
   1 F= -.69160096E+03 E0= -.69160096E+03  d E =-.629433E-27
```

The transitions use 1020 bands on a 3×3×2 mesh, and are amplified 4e+07 times. These are VASP's rows round the strongest, with the energy in eV on its own scale and ε₂ along xx, yy and zz, cut of the off-diagonal columns, which aren't used:

```
  30304.574728035059      1.419006188718      2.904007453922      5.978065785131
  30304.599564143355      1.442487685559      3.152170784141      5.498629624318
  30304.624400251647      1.047881264424      2.815998345911      3.635698491445
  30304.649236359939      0.697444344171      3.050799415070      2.067217846031
  30304.674072468231      0.706760298134      4.680778247947      1.894034232829
  30304.698908576527      0.901043716820      7.129874719628      2.777837808194
  30304.723744684819      0.943206794978      8.655954191489      3.479209735816
  30304.748580793112      0.834675237787      8.219865086375      3.258561447718
  30304.773416901404      0.981126343463      6.604487956822      2.551259366690
  30304.798253009696      1.818351359219      4.794313307466      2.033820881875
  30304.823089117992      3.385650468501      3.131854163436      1.913410092324
  30304.847925226284      5.085119869312      1.867239723839      2.067140893161
  30304.872761334576      6.065484646746      1.119215995767      2.203951566474
```

In the strongest row the mean of xx, yy and zz is 4.36, so before any further broadening σ = 30304.7 eV × (4.36/4e+07) × 1484 Å³/(ħc = 1973.3 eV Å) = 0.248 Mb, as 1 Å² is 100 Mb. The table's scale differs from the bands' by a constant, and on theirs that row is at 6.30 eV.

With the PAW file's arbitrary constant, the hole changes the energy by (-691.601) − (-923.216) = 231.615 eV, and the lowest empty level is at 5.893 eV. So on the scale with that constant, which isn't the photon's energy, the transitions begin at 237.508 eV. This site stands for Sb1.

A hole in Sb2's 1s shell, on a 2×2×2 mesh. The settings with the hole are below, and then the last cycles without it and with it.

```
ENCUT = 450
LREAL = Auto
NBANDS = 182
ISMEAR = 0
SIGMA = 0.03
NELECT = 346.0
METAGGA = R2SCAN
ICORELEVEL = 2
CLNT = 2
CLN = 1
CLL = 0
CLZ = 1

       N       E                     dE             d eps       ncg     rms          rms(c)
DAV:   6    -0.923211654068E+03   -0.75808E-04   -0.69987E-04  4860   0.597E-02    0.653E-02
DAV:   7    -0.923211662201E+03   -0.81332E-05   -0.62967E-05  2175   0.222E-02
   1 F= -.92321166E+03 E0= -.92321166E+03  d E =-.335202E-14
the core state eigenenergies are
  37-  1s -30410.4582  2s  -4645.8773  2p  -4176.2001  3s   -914.7766  3p   -760.4660
       3d   -525.1170  4s   -147.7962  4p   -100.0433

       N       E                     dE             d eps       ncg     rms          rms(c)
DAV:  16    -0.691623604146E+03   -0.40555E-04   -0.98121E-04  4740   0.109E-01    0.160E-01
DAV:  17    -0.691623607042E+03   -0.28966E-05   -0.19136E-05  2340   0.115E-02
   1 F= -.69162361E+03 E0= -.69162361E+03  d E =-.122715E-14
```

The transitions use 1020 bands on a 3×3×2 mesh, and are amplified 4e+07 times. These are VASP's rows round the strongest, with the energy in eV on its own scale and ε₂ along xx, yy and zz, cut of the off-diagonal columns, which aren't used:

```
  30304.647939445949      1.453676922171      0.210949265005      0.692536953979
  30304.672782249996      2.808948380396      0.730836117381      0.478953001808
  30304.697625054043      5.311092663271      1.817134290254      0.662283903385
  30304.722467858090      7.253304390749      3.615643608029      1.074265757964
  30304.747310662133      7.440176088361      6.453755570897      1.523422906868
  30304.772153466180      6.365357804765     10.050834809542      1.827351314581
  30304.796996270226      4.727738284138     12.428721037809      1.813173605395
  30304.821839074273      2.976221807767     11.764952132244      1.517905932690
  30304.846681878316      1.600916294986      8.880175326806      1.205013972736
  30304.871524682363      0.829407782270      6.100227836171      1.321402045311
  30304.896367486410      0.574703499459      4.275848193241      2.486014417674
  30304.921210290457      0.590758769268      2.755835990205      4.972336594990
  30304.946053094500      0.662379532109      1.480198050840      8.048776667926
```

In the strongest row the mean of xx, yy and zz is 6.32, so before any further broadening σ = 30304.8 eV × (6.32/4e+07) × 1484 Å³/(ħc = 1973.3 eV Å) = 0.36 Mb, as 1 Å² is 100 Mb. The table's scale differs from the bands' by a constant, and on theirs that row is at 6.37 eV.

With the PAW file's arbitrary constant, the hole changes the energy by (-691.624) − (-923.212) = 231.588 eV, and the lowest empty level is at 6.134 eV. So on the scale with that constant, which isn't the photon's energy, the transitions begin at 237.722 eV. This site stands for Sb2.

### SbF3, a competing phase

Within 0.02 Å its space group is Ama2, and its cell of 8 atoms has these vectors in Å, which fix x, y and z: a₁ = (0.0000, 3.6495, 2.3664); a₂ = (0.0000, -3.6495, 2.3664); a₃ = (7.1920, 0.0000, 0.0000). Each atom's number in VASP's tables for this cell (a supercell has its own), its site and its fractional coordinates are:

```
  1 F1    0.60565 0.68277 0.25000
  2 F1    0.68277 0.60565 0.75000
  3 F2    0.42544 0.01425 0.57087
  4 F2    0.01425 0.42544 0.42913
  5 F2    0.42544 0.01425 0.92913
  6 F2    0.01425 0.42544 0.07087
  7 Sb1   0.21052 0.79964 0.25000
  8 Sb1   0.79964 0.21052 0.75000
```

(This table is printed above, under “NMR shieldings of SbWS4F, polymorph S2”.)

Its holes are made in a supercell of 32 atoms, in which a hole's images lie at least 8.6 Å away. The electron leaves the cell, whose charge a uniform background cancels.

With this electronic permittivity, from r²SCAN for independent particles, the images' energy is 0.881 eV.

```
  frequency dependent      REAL DIELECTRIC FUNCTION (independent particle, no local field effects) density-density
     E(ev)        X           Y           Z
  ------------------------------------------------
    0.000000    3.125631    2.864733    2.949858
```

Only the diagonal is shown and used.

A hole in F1's 1s shell, on a 3×3×3 mesh. The settings with the hole are below, and then the last cycles without it and with it.

(This output is printed above, under “Core-level photoemission of SbWS4F, polymorph S2”.)

The transitions use 400 bands on a 4×4×4 mesh, and are amplified 20000 times. These are VASP's rows round the strongest, with the energy in eV on its own scale and ε₂ along xx, yy and zz, cut of the off-diagonal columns, which aren't used:

```
    674.984743009828      0.386730942769      0.041179374602      0.007722808041
    675.007843209302      1.465947044644      0.036724913741      0.012355155939
    675.030943408776      4.001240474664      0.061291637945      0.024330712106
    675.054043608250      8.061504572675      0.098026720865      0.037928267595
    675.077143807725     12.355380834460      0.120208172491      0.045344210325
    675.100244007199     15.035631064955      0.118927283092      0.045378093701
    675.123344206673     15.424178372499      0.110978094381      0.042664320853
    675.146444406147     14.216748902089      0.121489408048      0.040681297382
    675.169544605622     12.241112139804      0.158766220082      0.039617847900
    675.192644805096      9.735277594802      0.198682075974      0.037718382267
    675.215745004570      6.749615907498      0.209313290608      0.034634213150
    675.238845204045      3.935334372015      0.207462840542      0.037704823590
    675.261945403519      2.123397050677      0.242364455300      0.056253495009
```

In the strongest row the mean of xx, yy and zz is 5.19, so before any further broadening σ = 675.1 eV × (5.19/20000) × 497 Å³/(ħc = 1973.3 eV Å) = 4.41 Mb, as 1 Å² is 100 Mb. The table's scale differs from the bands' by a constant, and on theirs that row is at 11.74 eV.

With the PAW file's arbitrary constant, the hole changes the energy by (-538.622) − (-360.003) = -178.619 eV, and the lowest empty level is at 4.878 eV. So on the scale with that constant, which isn't the photon's energy, the transitions begin at -173.741 eV. This site stands for F1.

A hole in F2's 1s shell, on a 3×3×3 mesh. The settings with the hole are below, and then the last cycles without it and with it.

(This output is printed above, under “Core-level photoemission of SbWS4F, polymorph S2”.)

The transitions use 400 bands on a 4×4×4 mesh, and are amplified 20000 times. These are VASP's rows round the strongest, with the energy in eV on its own scale and ε₂ along xx, yy and zz, cut of the off-diagonal columns, which aren't used:

```
    668.389035670638      0.363675443475      0.846560347156      1.850836178399
    668.412116992439      0.408052108831      0.938675310005      2.023422844403
    668.435198314240      0.440113509277      0.874315071851      1.852897613736
    668.458279636041      0.640828493967      0.933388483107      1.924908426253
    668.481360957842      1.117324348313      1.336833374109      2.684953727140
    668.504442279643      1.663197762770      1.893412022786      3.742588474500
    668.527523601444      1.889028057084      2.143834290043      4.191074491539
    668.550604923245      1.660675747121      1.895308085734      3.671567552459
    668.573686245046      1.192393371528      1.358541971561      2.612614730403
    668.596767566847      0.794672617922      0.856730737526      1.631546097814
    668.619848888648      0.745472505878      0.662478427707      1.224272938655
    668.642930210449      1.150408626325      0.883388077092      1.573116140593
    668.666011532250      1.733059395135      1.307965284567      2.282432181193
```

In the strongest row the mean of xx, yy and zz is 2.74, so before any further broadening σ = 668.5 eV × (2.74/20000) × 497 Å³/(ħc = 1973.3 eV Å) = 2.31 Mb, as 1 Å² is 100 Mb. The table's scale differs from the bands' by a constant, and on theirs that row is at 5.14 eV.

With the PAW file's arbitrary constant, the hole changes the energy by (-538.741) − (-360.000) = -178.741 eV, and the lowest empty level is at 4.985 eV. So on the scale with that constant, which isn't the photon's energy, the transitions begin at -173.756 eV. This site stands for F2.

A hole in Sb1's 1s shell, on a 3×3×3 mesh. The settings with the hole are below, and then the last cycles without it and with it.

```
ENCUT = 450
LREAL = Auto
NBANDS = 117
ISMEAR = 0
SIGMA = 0.03
NELECT = 218.0
METAGGA = R2SCAN
ICORELEVEL = 2
CLNT = 2
CLN = 1
CLL = 0
CLZ = 1

       N       E                     dE             d eps       ncg     rms          rms(c)
DAV:   6    -0.359931823977E+03    0.16853E-03   -0.73309E-04  3415   0.141E-01    0.371E-02
DAV:   7    -0.359931824722E+03   -0.74493E-06   -0.16505E-04  2014   0.603E-02
   1 F= -.35993182E+03 E0= -.35993182E+03  d E =-.715426E-25
the core state eigenenergies are
  25-  1s -30413.2510  2s  -4648.6184  2p  -4178.9438  3s   -917.5230  3p   -763.2122
       3d   -527.8596  4s   -150.5735  4p   -102.8243

       N       E                     dE             d eps       ncg     rms          rms(c)
DAV:  10    -0.124265128184E+03   -0.68374E-04   -0.11036E-03  3434   0.218E-01    0.882E-02
DAV:  11    -0.124265111603E+03    0.16581E-04   -0.10768E-04  2135   0.844E-02
   1 F= -.12426511E+03 E0= -.12426511E+03  d E =-.434501E-23
```

The transitions use 400 bands on a 4×4×4 mesh, and are amplified 4e+07 times. These are VASP's rows round the strongest, with the energy in eV on its own scale and ε₂ along xx, yy and zz, cut of the off-diagonal columns, which aren't used:

```
  30301.912648598893      8.070192897141      5.311328060589     10.164965658106
  30301.937545416207     18.171456813305      9.222410143216     18.099050414240
  30301.962442233522     30.724024924425     11.562127613702     23.922558316350
  30301.987339050836     39.964784175561     11.931860377403     26.322298717810
  30302.012235868155     42.418837374226     12.479896149202     27.907325791309
  30302.037132685469     42.361915756730     14.194928912191     29.969041988337
  30302.062029502784     44.540966453421     15.067073069065     29.460641106801
  30302.086926320098     45.898378088556     13.735936887104     24.999501471396
  30302.111823137413     42.931171032757     11.764424971826     20.527871660220
  30302.136719954728     37.022515931722     10.646039556326     19.155190199627
  30302.161616772042     29.816405094374      9.713697196413     18.717023713563
  30302.186513589360     22.103717462301      7.775972083471     15.689288288813
  30302.211410406675     14.107891673306      4.868297162588      9.967801179949
```

In the strongest row the mean of xx, yy and zz is 29.7, so before any further broadening σ = 30302.1 eV × (29.7/4e+07) × 497 Å³/(ħc = 1973.3 eV Å) = 0.566 Mb, as 1 Å² is 100 Mb. The table's scale differs from the bands' by a constant, and on theirs that row is at 3.64 eV.

With the PAW file's arbitrary constant, the hole changes the energy by (-124.265) − (-359.932) = 235.667 eV, and the lowest empty level is at 3.510 eV. So on the scale with that constant, which isn't the photon's energy, the transitions begin at 239.177 eV. This site stands for Sb1.

### S, a competing phase

Within 0.02 Å its space group is Fddd, and its cell of 32 atoms has these vectors in Å, which fix x, y and z: a₁ = (5.1719, 6.3598, 0.0000); a₂ = (-5.1719, 6.3598, 0.0000); a₃ = (5.1719, 0.0000, 12.1859). Each atom's number in VASP's tables for this cell (a supercell has its own), its site and its fractional coordinates are:

(This output is printed above, under “Field gradients at the nuclei of SbWS4F, polymorph S2”.)

(This table is printed above, under “NMR shieldings of SbWS4F, polymorph S2”.)

Its holes are made in a supercell of 64 atoms, in which a hole's images lie at least 10.3 Å away. The electron leaves the cell, whose charge a uniform background cancels.

With this electronic permittivity, from r²SCAN for independent particles, the images' energy is 0.313 eV.

(This output is printed above, under “Core-level photoemission of SbWS4F, polymorph S2”.)

A hole in S2's 1s shell, on a 2×2×2 mesh. The settings with the hole are below, and then the last cycles without it and with it.

```
ENCUT = 450
LREAL = Auto
NBANDS = 202
ISMEAR = 0
SIGMA = 0.03
METAGGA = R2SCAN
ICORELEVEL = 2
CLNT = 1
CLN = 1
CLL = 0
CLZ = 1
NELECT = 384.0

       N       E                     dE             d eps       ncg     rms          rms(c)
DAV:   5    -0.513689221585E+03    0.21604E-03   -0.71612E-04  3915   0.602E-02    0.359E-01
DAV:   6    -0.513689205534E+03    0.16051E-04   -0.45238E-04  3960   0.464E-02
   1 F= -.51368921E+03 E0= -.51368921E+03  d E =-.151908E-12
the core state eigenenergies are
   1-  1s  -2429.4455  2s   -213.3795  2p   -158.0056

       N       E                     dE             d eps       ncg     rms          rms(c)
DAV:  19    -0.464567048037E+03    0.55370E-04   -0.94717E-04  3690   0.572E-02    0.778E-01
DAV:  20    -0.464567015645E+03    0.32392E-04   -0.17146E-05  2400   0.877E-03
   1 F= -.46456702E+03 E0= -.46456702E+03  d E =-.107468E-12
```

The transitions use 1140 bands on a 3×3×2 mesh, and are amplified 200000 times. These are VASP's rows round the strongest, with the energy in eV on its own scale and ε₂ along xx, yy and zz, cut of the off-diagonal columns, which aren't used:

```
   2409.334136844283      0.001735563195      0.002170362341      0.018593866347
   2409.356707462333      0.013375880137      0.016877007179      0.144828894811
   2409.379278080385      0.070341364426      0.089595423894      0.770233441380
   2409.401848698436      0.252325688471      0.324572181800      2.795487814605
   2409.424419316487      0.617073516500      0.801827395264      6.919057819375
   2409.446989934538      1.028107216213      1.349694605691     11.668319530676
   2409.469560552589      1.166061057444      1.546546099454     13.393921914102
   2409.492131170640      0.899488486291      1.205036610763     10.453546987254
   2409.514701788692      0.471432121858      0.637722976639      5.540454421663
   2409.537272406742      0.167683744450      0.228923015715      1.991468784019
   2409.559843024794      0.040425094325      0.055661667982      0.484759384940
   2409.582413642845      0.006596134090      0.009153396474      0.079790762631
   2409.604984260896      0.000727383310      0.001016489020      0.008867290070
```

In the strongest row the mean of xx, yy and zz is 5.37, so before any further broadening σ = 2409.5 eV × (5.37/200000) × 1603 Å³/(ħc = 1973.3 eV Å) = 5.26 Mb, as 1 Å² is 100 Mb. The table's scale differs from the bands' by a constant, and on theirs that row is at 3.61 eV.

With the PAW file's arbitrary constant, the hole changes the energy by (-464.567) − (-513.689) = 49.122 eV, and the lowest empty level is at 2.996 eV. So on the scale with that constant, which isn't the photon's energy, the transitions begin at 52.118 eV. This site stands for S1, S2, S3, S4.

### The spectra

Each is the mean over directions and sites, broadened by a Gaussian of 0.7 eV and a Lorentzian of 0.4 eV. Energies are counted from where the reference's curve first reaches half its greatest height. Two crystals' maxima need not be the same features. So the reference's whole curve is moved, in steps of 0.01 eV up to 4 either way, and scaled, until it fits the other best by least squares, leaving out the last 4 eV. The misfit is the root mean square of what is left, as a share of the curve's own, and the shift is given only where that is under 15%. Transitions are kept up to 20 eV above the lowest empty level, or until bands run out, so an edge with weak low states ends soon after its main peak. A charged cell's images would raise a tightly bound final state by their energy and lower a free one by as much, so they aren't corrected for. The error bar is the largest of the difference between two crystals' image energies, the fit's own uncertainty, taken as half the range of shifts whose misfit is within a tenth of the best, and the spectra's step of 0.05 eV. Sb's edge in SbWS4F has no result. W's edge in SbWS4F wasn't calculated. In S2 these sites' edges stand in for their element's other sites: F5 and F6 (of 6 sites); S4, S6, S7, S10 and S16 (of 24 sites).

#### F

The curves' zero, the half height of SbF3's, lies at -173.89 eV on the scale with the file's constant. The cross-sections are in Mb per atom.

| Energy (eV) | SbWS4F (S2) | SbF3 |
| --- | --- | --- |
| -3.45 | 0.00668 | 0.00499 |
| -3.20 | 0.00791 | 0.00577 |
| -2.95 | 0.00934 | 0.00667 |
| -2.70 | 0.0112 | 0.00778 |
| -2.45 | 0.0136 | 0.00915 |
| -2.20 | 0.0171 | 0.0108 |
| -1.95 | 0.0221 | 0.013 |
| -1.70 | 0.0304 | 0.016 |
| -1.45 | 0.046 | 0.0202 |
| -1.20 | 0.0807 | 0.0265 |
| -0.95 | 0.16 | 0.0374 |
| -0.70 | 0.301 | 0.0593 |
| -0.45 | 0.457 | 0.11 |
| -0.20 | 0.541 | 0.216 |
| +0.05 | 0.54 | 0.371 |
| +0.30 | 0.508 | 0.49 |
| +0.55 | 0.475 | 0.501 |
| +0.80 | 0.445 | 0.474 |
| +1.05 | 0.415 | 0.514 |
| +1.30 | 0.381 | 0.61 |
| +1.55 | 0.345 | 0.671 |
| +1.80 | 0.316 | 0.642 |
| +2.05 | 0.298 | 0.543 |
| +2.30 | 0.282 | 0.427 |
| +2.55 | 0.252 | 0.339 |
| +2.80 | 0.204 | 0.287 |
| +3.05 | 0.159 | 0.259 |
| +3.30 | 0.13 | 0.237 |
| +3.55 | 0.118 | 0.212 |
| +3.80 | 0.118 | 0.186 |
| +4.05 | 0.137 | 0.161 |
| +4.30 | 0.177 | 0.138 |
| +4.55 | 0.23 | 0.115 |
| +4.80 | 0.273 | 0.0906 |
| +5.05 | 0.29 | 0.0681 |
| +5.30 | 0.293 | 0.0532 |
| +5.55 | 0.295 | 0.0485 |
| +5.80 | 0.299 | 0.054 |
| +6.05 | 0.305 | 0.0728 |
| +6.30 | 0.313 | 0.12 |
| +6.55 | 0.323 | 0.222 |
| +6.80 | 0.331 | 0.39 |
| +7.05 | 0.338 | 0.563 |
| +7.30 | 0.344 | 0.656 |
| +7.55 | 0.348 | 0.653 |
| +7.80 | 0.35 | 0.613 |
| +8.05 | 0.349 | 0.582 |
| +8.30 | 0.347 | 0.557 |
| +8.55 | 0.345 | 0.527 |
| +8.80 | 0.343 | 0.492 |
| +9.05 | 0.347 | 0.462 |
| +9.30 | 0.354 | 0.441 |
| +9.55 | 0.357 | 0.419 |
| +9.80 | 0.35 | 0.388 |
| +10.05 | 0.338 | 0.348 |
| +10.30 | 0.325 | 0.308 |
| +10.55 | 0.318 | 0.279 |
| +10.80 | 0.319 | 0.262 |
| +11.05 | 0.325 | 0.257 |
| +11.30 | 0.333 | 0.258 |
| +11.55 | 0.338 | 0.261 |
| +11.80 | 0.34 | 0.267 |
| +12.05 | 0.341 | 0.279 |
| +12.30 | 0.344 | 0.294 |
| +12.55 | 0.351 | 0.301 |
| +12.80 | 0.36 | 0.299 |
| +13.05 | 0.369 | 0.294 |
| +13.30 | 0.373 | 0.297 |
| +13.55 | 0.37 | 0.309 |
| +13.80 | 0.362 | 0.317 |
| +14.05 | 0.35 | 0.314 |
| +14.30 | 0.339 | 0.305 |
| +14.55 | 0.333 | 0.307 |
| +14.80 | 0.332 | 0.322 |
| +15.05 | 0.333 | 0.339 |
| +15.30 | 0.335 | 0.342 |
| +15.55 | 0.337 | 0.33 |
| +15.80 | 0.341 | 0.314 |
| +16.05 | 0.345 | 0.303 |
| +16.30 | 0.347 | 0.302 |
| +16.55 | 0.344 | 0.307 |
| +16.80 | 0.338 | 0.31 |
| +17.05 | 0.333 | 0.307 |
| +17.30 | 0.326 | 0.297 |
| +17.55 | 0.315 | 0.28 |
| +17.80 | 0.304 | 0.259 |
| +18.05 | 0.293 | 0.242 |
| +18.30 | 0.287 | 0.236 |
| +18.55 |  | 0.239 |
| +18.80 |  | 0.244 |

#### S

The curves' zero, the half height of WS2's, lies at 51.51 eV on the scale with the file's constant. The cross-sections are in Mb per atom.

| Energy (eV) | SbWS4F (S2) | WS2 | Sb2S3 | S |
| --- | --- | --- | --- | --- |
| -4.05 | 0.00218 | 0.00161 | 0.00221 | 0.00219 |
| -3.80 | 0.00251 | 0.00188 | 0.00259 | 0.00252 |
| -3.55 | 0.00291 | 0.00217 | 0.00304 | 0.00289 |
| -3.30 | 0.00338 | 0.00252 | 0.00359 | 0.00331 |
| -3.05 | 0.00397 | 0.00294 | 0.00428 | 0.0038 |
| -2.80 | 0.00471 | 0.00346 | 0.00515 | 0.00438 |
| -2.55 | 0.00565 | 0.00407 | 0.00632 | 0.00506 |
| -2.30 | 0.00689 | 0.00482 | 0.00797 | 0.00589 |
| -2.05 | 0.00864 | 0.00577 | 0.0105 | 0.00694 |
| -1.80 | 0.0114 | 0.00706 | 0.015 | 0.0083 |
| -1.55 | 0.0161 | 0.00886 | 0.0242 | 0.0101 |
| -1.30 | 0.0256 | 0.0115 | 0.0445 | 0.0126 |
| -1.05 | 0.0436 | 0.0158 | 0.0845 | 0.0163 |
| -0.80 | 0.0722 | 0.0236 | 0.142 | 0.0222 |
| -0.55 | 0.11 | 0.0403 | 0.192 | 0.0325 |
| -0.30 | 0.161 | 0.0791 | 0.211 | 0.0538 |
| -0.05 | 0.236 | 0.156 | 0.206 | 0.103 |
| +0.20 | 0.328 | 0.259 | 0.199 | 0.204 |
| +0.45 | 0.384 | 0.332 | 0.199 | 0.344 |
| +0.70 | 0.359 | 0.332 | 0.202 | 0.466 |
| +0.95 | 0.281 | 0.279 | 0.202 | 0.538 |
| +1.20 | 0.205 | 0.218 | 0.198 | 0.54 |
| +1.45 | 0.157 | 0.178 | 0.188 | 0.442 |
| +1.70 | 0.133 | 0.159 | 0.176 | 0.31 |
| +1.95 | 0.121 | 0.149 | 0.159 | 0.226 |
| +2.20 | 0.116 | 0.141 | 0.141 | 0.186 |
| +2.45 | 0.113 | 0.136 | 0.124 | 0.159 |
| +2.70 | 0.109 | 0.133 | 0.109 | 0.136 |
| +2.95 | 0.101 | 0.124 | 0.0917 | 0.113 |
| +3.20 | 0.0872 | 0.104 | 0.0738 | 0.0903 |
| +3.45 | 0.07 | 0.0806 | 0.0614 | 0.0719 |
| +3.70 | 0.0556 | 0.0617 | 0.0572 | 0.0594 |
| +3.95 | 0.0469 | 0.0496 | 0.0567 | 0.0507 |
| +4.20 | 0.0431 | 0.043 | 0.0553 | 0.0428 |
| +4.45 | 0.043 | 0.0403 | 0.0534 | 0.035 |
| +4.70 | 0.0453 | 0.0406 | 0.0528 | 0.0277 |
| +4.95 | 0.0483 | 0.0444 | 0.0536 | 0.0219 |
| +5.20 | 0.0521 | 0.0525 | 0.0544 | 0.0186 |
| +5.45 | 0.0581 | 0.0625 | 0.055 | 0.0187 |
| +5.70 | 0.0664 | 0.0697 | 0.056 | 0.0226 |
| +5.95 | 0.0742 | 0.074 | 0.0579 | 0.0292 |
| +6.20 | 0.0802 | 0.0773 | 0.0614 | 0.0378 |
| +6.45 | 0.084 | 0.0774 | 0.0665 | 0.0487 |
| +6.70 | 0.0865 | 0.0745 | 0.0713 | 0.061 |
| +6.95 | 0.0887 | 0.0736 | 0.074 | 0.0745 |
| +7.20 | 0.0916 | 0.0782 | 0.0752 | 0.0871 |
| +7.45 | 0.0954 | 0.089 | 0.077 | 0.097 |
| +7.70 | 0.0994 | 0.104 | 0.0795 | 0.105 |
| +7.95 | 0.103 | 0.118 | 0.0805 | 0.114 |
| +8.20 | 0.105 | 0.127 | 0.0797 | 0.128 |
| +8.45 | 0.106 | 0.13 | 0.0789 | 0.14 |
| +8.70 | 0.107 | 0.13 | 0.0791 | 0.146 |
| +8.95 | 0.108 | 0.129 | 0.0794 | 0.144 |
| +9.20 | 0.109 | 0.125 | 0.0793 | 0.135 |
| +9.45 | 0.109 | 0.119 | 0.0792 | 0.124 |
| +9.70 | 0.11 | 0.115 | 0.0802 | 0.114 |
| +9.95 | 0.111 | 0.117 | 0.0822 | 0.103 |
| +10.20 | 0.112 | 0.123 | 0.0848 | 0.0946 |
| +10.45 | 0.111 | 0.129 | 0.0881 | 0.0902 |
| +10.70 | 0.11 | 0.132 | 0.0919 | 0.0896 |
| +10.95 | 0.11 | 0.137 | 0.0951 | 0.0897 |
| +11.20 | 0.11 | 0.141 | 0.0967 | 0.0871 |
| +11.45 | 0.111 | 0.138 | 0.0974 | 0.0816 |
| +11.70 | 0.112 | 0.126 | 0.0981 | 0.0755 |
| +11.95 | 0.109 | 0.114 | 0.0993 | 0.0719 |
| +12.20 | 0.104 | 0.107 | 0.101 | 0.0714 |
| +12.45 | 0.1 | 0.104 | 0.102 | 0.0719 |
| +12.70 | 0.099 | 0.101 | 0.103 | 0.0726 |
| +12.95 | 0.0993 | 0.0987 | 0.102 | 0.0745 |
| +13.20 | 0.0992 | 0.0954 | 0.102 | 0.0775 |
| +13.45 | 0.0982 | 0.0906 | 0.103 | 0.081 |
| +13.70 | 0.0969 | 0.0872 | 0.105 | 0.0848 |
| +13.95 | 0.096 | 0.0886 | 0.107 | 0.0882 |
| +14.20 | 0.0954 | 0.0925 | 0.107 | 0.0907 |
| +14.45 | 0.0947 | 0.0942 | 0.104 | 0.0931 |
| +14.70 | 0.0932 | 0.0919 | 0.101 | 0.0963 |
| +14.95 | 0.0908 | 0.0866 | 0.101 | 0.1 |
| +15.20 | 0.0879 | 0.0804 | 0.103 | 0.105 |
| +15.45 | 0.0851 | 0.0758 | 0.105 | 0.108 |
| +15.70 | 0.0831 | 0.0722 | 0.105 | 0.11 |
| +15.95 | 0.082 | 0.0661 | 0.103 | 0.109 |
| +16.20 | 0.0814 | 0.0581 | 0.101 | 0.107 |
| +16.45 | 0.0812 | 0.0531 | 0.0981 | 0.104 |
| +16.70 | 0.0817 | 0.0533 | 0.096 | 0.101 |
| +16.95 | 0.0829 | 0.0582 | 0.0943 | 0.0995 |
| +17.20 | 0.0847 | 0.0664 | 0.0927 | 0.1 |
| +17.45 | 0.0867 | 0.0767 | 0.0912 | 0.102 |
| +17.70 | 0.089 | 0.088 | 0.0895 | 0.103 |
| +17.95 | 0.092 | 0.0978 |  | 0.102 |
| +18.20 |  | 0.102 |  | 0.103 |
| +18.45 |  | 0.1 |  | 0.104 |
| +18.70 |  | 0.0957 |  | 0.104 |
| +18.95 |  | 0.0949 |  | 0.104 |
| +19.20 |  |  |  | 0.103 |
| +19.45 |  |  |  | 0.101 |

| Element | Phase | Fitted shift (eV) | The fit's uncertainty (eV) | Difference of image energies (eV) |
| --- | --- | --- | --- | --- |
| S | SbWS4F (S2) | -0.18 | 0.09 | 0.00 |

| Element | Phase | Reference | Up to five most prominent maxima, in eV (height in Mb) | Misfit to the reference (%) | Shift that aligns them (eV) |
| --- | --- | --- | --- | --- | --- |
| F | SbWS4F (S2) | SbF3 | -0.1 (0.548), +9.5 (0.357), +13.3 (0.373) | 32.6 | shapes differ |
| F | SbF3 | SbF3 | +0.4 (0.508), +1.6 (0.673), +7.4 (0.663), +15.2 (0.343) | the reference |  |
| S | SbWS4F (S2) | WS2 | +0.5 (0.385), +11.6 (0.112) | 14.5 | -0.18 ± 0.09 |
| S | WS2 | WS2 | +0.5 (0.341), +8.6 (0.13), +11.2 (0.141) | the reference |  |
| S | Sb2S3 | WS2 | -0.2 (0.211), +14.1 (0.108) | 27.8 | shapes differ |
| S | S | WS2 | +1.1 (0.551), +8.7 (0.146) | 33.1 | shapes differ |

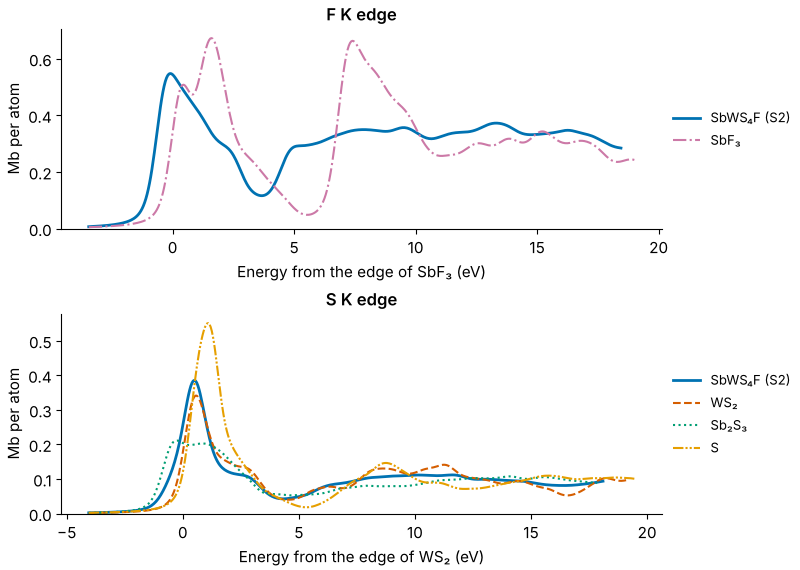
The K edges of a powder of SbWS4F (S2) and of its competing phases, with a whole core hole, in r²SCAN. Lines are broadened by a Gaussian of 0.7 eV and a Lorentzian of 0.4 eV. The hole's lifetime isn't included, and would blur a heavy element's edge much more.

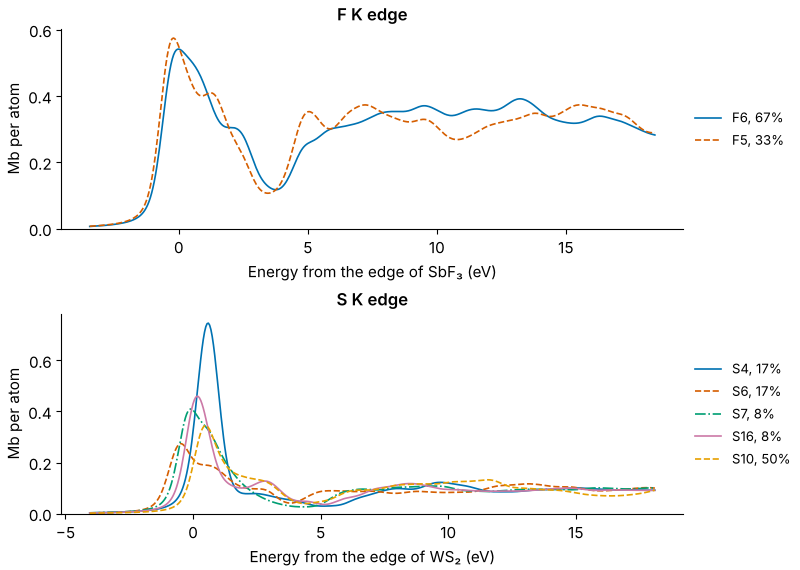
The K edges of single sites of SbWS4F (S2), each with the share of the element's atoms that it stands for.

Each is the whole time from the start to the converged result. Like runs can differ several times over from one machine to another.

```
```

## Band edges against the vacuum of SbWS₄F, polymorph S2

### Set-up

The slabs are cut from polymorph S2, as DFT relaxed it. The slabs are those of the surface energies, with the same indices.

A crystal's levels have no zero of their own, so a slab ties them to the vacuum. A thin slab's own levels are moved by its faces and by confinement, so the crystal's edges are carried into it instead, by the potential at the cores of the atoms in its middle. The ionisation energy runs from the valence top to the vacuum, and the electron affinity from the conduction bottom. Both depend on the face, through its dipole.

### The crystal

In r²SCAN+rVV10 on a 4×3×2 mesh, VASP printed the potential at each atom's core, and the levels at the k-points of the two edges:

```
 average (electrostatic) potential at core
       1-118.3228       2-118.1786       3-118.3134       4-118.3131       5-118.1674
       6-118.3138       7-140.9821       8-139.8786       9-140.3282      10-141.0650
      11-139.8689      12-139.8628      13-140.3307      14-140.8594      15-140.5220
      16-140.4955      17-140.4654      18-140.4973      19-140.4640      20-140.4637
      21-141.0584      22-140.8711      23-139.8756      24-140.9797      25-140.4877
      26-140.4643      27-140.4621      28-140.5221      29-140.4636      30-140.4892
      31 -88.7725      32 -88.2455      33 -88.2496      34 -88.3719      35 -88.3657
      36 -88.7681      37 -99.9864      38 -99.9977      39 -99.9903      40-100.0091
      41 -99.9876      42-100.0096

 k-point    11 :       0.0000    0.3333    0.5000
  band No.  band energies     occupation 
    178       3.9331      2.00000
    179       4.1042      2.00000
    180       4.1935      2.00000
    181       6.2151      0.00000
    182       6.2790      0.00000
    183       6.3793      0.00000

 k-point     1 :       0.0000    0.0000    0.0000
  band No.  band energies     occupation 
    178       3.9783      2.00000
    179       4.0380      2.00000
    180       4.1106      2.00000
    181       5.9650      0.00000
    182       5.9683      0.00000
    183       6.0416      0.00000
```

The highest filled level is 4.194 eV and the lowest empty one 5.965, on the crystal's own zero. The band structure of this state, which has more k-points and is given with its DFT results, found its top 0.000 eV above the mesh's, so at 4.194 eV, and a gap of 1.772.

### The (001) face

The slab has 42 atoms in 1 repeat of the crystal, and as cut is 14.4 Å thick. No thicker one was run in DFT.

This is VASP's electrostatic energy of an electron, averaged over planes, on the slab's own zero. Each pair is a height above the slab's middle in Å and the energy in eV.

```
−14.08 5.966; −13.58 5.966; −13.08 5.966; −12.58 5.966; −12.08 5.966; −11.58 5.967; −11.08 5.967; −10.58 5.966; −10.08 5.962; −9.58 5.942; −9.08 5.841; −8.58 5.332; −8.08 2.790; −7.58 −8.705; −7.08 −16.952; −6.58 −6.441; −6.08 −12.721; −5.58 −17.958; −5.08 −10.749; −4.58 −7.832; −4.08 −17.438; −3.58 −5.167; −3.08 3.609; −2.58 5.310; −2.08 4.844; −1.58 1.225; −1.08 −9.304; −0.58 −10.218; −0.08 −0.895; 0.42 −1.134; 0.92 −4.547; 1.42 −2.561; 1.92 −0.608; 2.42 −3.570; 2.92 1.160; 3.42 −0.340; 3.92 −3.271; 4.42 −0.459; 4.92 −3.547; 5.42 −3.920; 5.92 −0.274; 6.42 −2.839; 6.92 −11.123; 7.42 −6.725; 7.92 2.471; 8.42 5.147; 8.92 5.732; 9.42 5.852; 9.92 5.877; 10.42 5.883; 10.92 5.884; 11.42 5.885; 11.92 5.885; 12.42 5.885; 12.92 5.885; 13.42 5.885; 13.92 5.885
```

The vacuum level, read 1.5 Å from the cell's edge, is 5.966 eV below the slab and 5.885 above it. It changes by 0.000 eV over the next 0.7 Å inward.

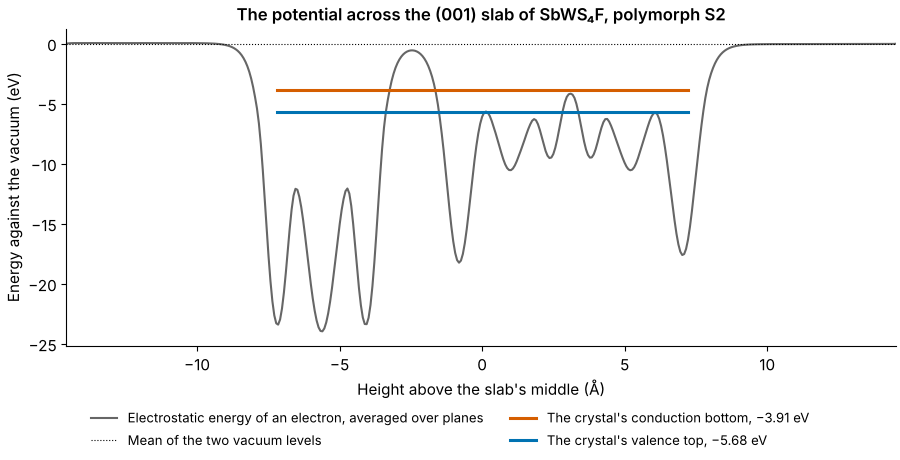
The potential across the (001) slab in r²SCAN+rVV10, with the crystal's band edges placed on it.

VASP printed the potential at each atom's core, and the levels at the k-points of the slab's highest filled one and its lowest empty one:

```
 average (electrostatic) potential at core
       1-122.1206       2-122.2733       3-122.2808       4-122.2682       5-122.2701
       6-122.1058       7-144.4127       8-144.4025       9-144.4110      10-144.4118
      11-144.4149      12-144.4141      13-144.4025      14-144.4042      15-144.4034
      16-144.4722      17-144.4417      18-144.4356      19-144.2713      20-144.9311
      21-145.0098      22-143.7989      23-144.8045      24-143.7716      25-143.8186
      26-144.8347      27-143.7927      28-145.0247      29-144.9293      30-144.2647
      31 -92.3206      32 -92.1941      33 -92.7249      34 -92.7250      35 -92.2102
      36 -92.3660      37-103.9265      38-103.9318      39-103.9453      40-103.9524
      41-103.9472      42-103.9435

 k-point     3 :       0.0000    0.5000    0.0000
  band No.  band energies     occupation 
    178      -0.1863      2.00000
    179       0.1818      2.00000
    180       0.2576      2.00000
    181       2.3357      0.00000
    182       2.5007      0.00000
    183       2.5516      0.00000

 k-point     1 :       0.0000    0.0000    0.0000
  band No.  band energies     occupation 
    178       0.0241      2.00000
    179       0.0435      2.00000
    180       0.1441      2.00000
    181       2.0221      0.00000
    182       2.0259      0.00000
    183       2.1512      0.00000
```

The potential at each atom's core, in eV, is compared with that at the same site of the crystal. The atoms marked as inner give the shift between the two zeros, and the others show how far the face's influence reaches.

| Atom | Height (Å) | In the slab | In the crystal | Shift | Inner |
| --- | --- | --- | --- | --- | --- |
| S 8 | −7.20 | −144.403 | −140.522 | −3.881 |  |
| S 9 | −7.19 | −144.411 | −140.495 | −3.916 |  |
| S 7 | −7.19 | −144.413 | −140.488 | −3.925 |  |
| S 10 | −7.19 | −144.412 | −140.464 | −3.947 |  |
| S 11 | −7.19 | −144.415 | −140.464 | −3.951 |  |
| S 12 | −7.19 | −144.414 | −140.464 | −3.950 |  |
| W 37 | −5.64 | −103.927 | −99.986 | −3.940 |  |
| W 38 | −5.63 | −103.932 | −99.990 | −3.941 |  |
| W 41 | −5.63 | −103.947 | −99.998 | −3.950 |  |
| W 39 | −5.63 | −103.945 | −100.010 | −3.936 |  |
| W 40 | −5.63 | −103.952 | −100.009 | −3.943 |  |
| W 42 | −5.63 | −103.944 | −99.988 | −3.956 |  |
| S 13 | −4.07 | −144.403 | −140.462 | −3.940 |  |
| S 16 | −4.06 | −144.472 | −140.522 | −3.950 |  |
| S 14 | −4.06 | −144.404 | −140.465 | −3.939 |  |
| S 17 | −4.06 | −144.442 | −140.497 | −3.944 |  |
| S 15 | −4.06 | −144.403 | −140.464 | −3.940 |  |
| S 18 | −4.06 | −144.436 | −140.489 | −3.946 |  |
| S 19 | −1.02 | −144.271 | −140.328 | −3.943 | yes |
| S 20 | −0.87 | −144.931 | −140.980 | −3.951 | yes |
| Sb 31 | −0.76 | −92.321 | −88.366 | −3.955 | yes |
| S 21 | −0.73 | −145.010 | −141.058 | −3.951 | yes |
| S 22 | −0.66 | −143.799 | −139.863 | −3.936 | yes |
| S 23 | 0.69 | −144.804 | −140.859 | −3.945 | yes |
| Sb 32 | 1.10 | −92.194 | −88.246 | −3.949 | yes |
| S 24 | 1.18 | −143.772 | −139.876 | −3.896 | yes |
| Sb 33 | 2.33 | −92.725 | −88.768 | −3.957 | yes |
| F 1 | 2.40 | −122.121 | −118.167 | −3.953 | yes |
| F 2 | 2.42 | −122.273 | −118.313 | −3.960 | yes |
| F 3 | 2.43 | −122.281 | −118.323 | −3.958 | yes |
| F 4 | 3.76 | −122.268 | −118.313 | −3.955 |  |
| F 6 | 3.78 | −122.106 | −118.179 | −3.927 |  |
| F 5 | 3.80 | −122.270 | −118.314 | −3.956 |  |
| Sb 34 | 3.87 | −92.725 | −88.772 | −3.953 |  |
| S 25 | 4.99 | −143.819 | −139.879 | −3.940 |  |
| Sb 35 | 5.13 | −92.210 | −88.250 | −3.961 |  |
| S 26 | 5.50 | −144.835 | −140.871 | −3.964 |  |
| S 27 | 6.82 | −143.793 | −139.869 | −3.924 |  |
| Sb 36 | 6.91 | −92.366 | −88.372 | −3.994 |  |
| S 28 | 6.97 | −145.025 | −141.065 | −3.960 |  |
| S 29 | 7.17 | −144.929 | −140.982 | −3.947 |  |
| S 30 | 7.29 | −144.265 | −140.331 | −3.934 |  |

The 12 inner atoms' mean shift is −3.946 eV, with a scatter of 0.016 about a slope that, if it went on, would drop 0.01 eV from the middle to a side.

So the crystal's valence top lies at 4.194 + (−3.946) = 0.248 eV on the slab's zero. The ionisation energy is 5.925 − (0.248) = 5.678 eV, as the mean of 5.72 below and 5.64 above. The electron affinity is that less the gap, 5.678 − 1.772 = 3.905 eV.

To test the mesh, the slab's starting geometry is run on 3×2×1 and on 5×3×1. The cores' potentials and the planar averages, on each in turn:

```
 average (electrostatic) potential at core
       1-122.1412       2-122.2557       3-122.2669       4-122.2870       5-122.2952
       6-122.1185       7-144.4123       8-144.4045       9-144.4105      10-144.4108
      11-144.4161      12-144.4163      13-144.4012      14-144.4014      15-144.4006
      16-144.4727      17-144.4424      18-144.4365      19-144.2751      20-144.9362
      21-145.0148      22-143.8026      23-144.8089      24-143.7772      25-143.8035
      26-144.8452      27-143.7797      28-145.0437      29-144.9371      30-144.2454
      31 -92.3247      32 -92.1967      33 -92.7340      34 -92.7209      35 -92.2129
      36 -92.3471      37-103.9263      38-103.9308      39-103.9448      40-103.9528
      41-103.9475      42-103.9435

−13.08 5.963; −11.58 5.966; −10.08 5.965; −8.58 5.380; −7.08 −17.171; −5.58 −18.010; −4.08 −17.413; −2.58 5.267; −1.08 −9.309; 0.42 −1.139; 1.92 −0.613; 3.42 −0.410; 4.92 −3.952; 6.42 −3.218; 7.92 2.793; 9.42 5.868; 10.92 5.894; 12.42 5.892

 average (electrostatic) potential at core
       1-122.1454       2-122.2604       3-122.2723       4-122.2924       5-122.2999
       6-122.1218       7-144.4141       8-144.4063       9-144.4122      10-144.4126
      11-144.4178      12-144.4180      13-144.4031      14-144.4036      15-144.4029
      16-144.4745      17-144.4445      18-144.4384      19-144.2789      20-144.9351
      21-145.0141      22-143.8047      23-144.8167      24-143.8080      25-143.8314
      26-144.8505      27-143.7748      28-145.0417      29-144.9353      30-144.2478
      31 -92.3259      32 -92.2011      33 -92.7397      34 -92.7264      35 -92.2124
      36 -92.3451      37-103.9286      38-103.9332      39-103.9470      40-103.9548
      41-103.9495      42-103.9456

−13.08 5.970; −11.58 5.971; −10.08 5.965; −8.58 5.378; −7.08 −17.171; −5.58 −18.012; −4.08 −17.413; −2.58 5.266; −1.08 −9.312; 0.42 −1.136; 1.92 −0.621; 3.42 −0.416; 4.92 −3.956; 6.42 −3.213; 7.92 2.794; 9.42 5.870; 10.92 5.894; 12.42 5.892
```

The vacuum level less the inner cores' mean is 5.928 − (−125.878) = 131.806 eV on the first, and 5.931 − (−125.884) = 131.815 on the second.

At each point of the relaxation the driver returned the mean vacuum level and the held cores' mean potential, in eV.

| Point | Vacuum | Cores | Difference |
| --- | --- | --- | --- |
| 1 | 5.927 | −125.878 | 131.805 |
| 2 | 5.925 | −125.875 | 131.800 |

For both energies the error in eV is 0.016 for the inner cores' scatter, 0.013 for the field inside, 0.005 for the last step of the relaxation and 0.009 for the mesh, which combine as √(0.016² + 0.013² + 0.005² + 0.009²) = 0.023. The slab's highest filled level lies 0.01 eV above the crystal's valence top. Within the atoms' spheres it is 71% S p, 14% Sb p and 5% Sb s, with 25% on the 48% of the atoms that lie within 2.5 Å of the outermost. The slab's lowest empty level lies 0.00 eV above the crystal's conduction bottom. Within the atoms' spheres it is 86% W d, 9% W s and 3% S p, with 98% on the 48% of the atoms that lie within 2.5 Å of the outermost.

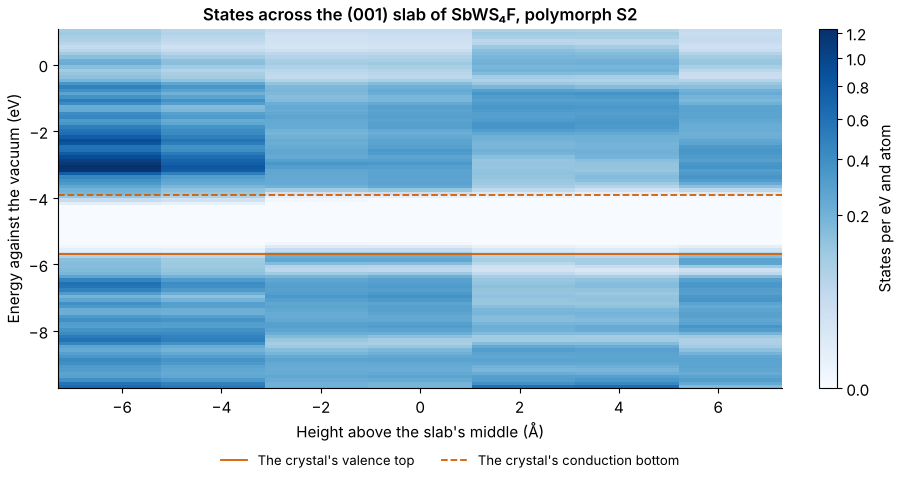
The density of states in slices across the (001) slab in r²SCAN+rVV10, counting only what lies within the atoms' spheres, with each atom shared between its two nearest slices. It comes from a 3×2×1 mesh with each level broadened by a Gaussian of 0.1 eV, so edges are blurred and a wide band can show false dips. The colour scale is stretched at its low end, so that faint states show.

These are the states per eV and atom near the edges, by slices of height in Å. Energies are in eV from the crystal's valence top.

| Energy | −7.3 to −5.2 | −5.2 to −3.1 | −3.1 to −1.0 | −1.0 to 1.0 | 1.0 to 3.1 | 3.1 to 5.2 | 5.2 to 7.3 |
| --- | --- | --- | --- | --- | --- | --- | --- |
| −2.39 | 0.425 | 0.421 | 0.219 | 0.220 | 0.160 | 0.159 | 0.190 |
| −2.19 | 0.301 | 0.303 | 0.297 | 0.319 | 0.216 | 0.236 | 0.354 |
| −1.99 | 0.389 | 0.365 | 0.248 | 0.246 | 0.151 | 0.160 | 0.261 |
| −1.79 | 0.216 | 0.207 | 0.232 | 0.273 | 0.183 | 0.192 | 0.284 |
| −1.59 | 0.340 | 0.296 | 0.270 | 0.290 | 0.149 | 0.133 | 0.237 |
| −1.39 | 0.262 | 0.194 | 0.300 | 0.327 | 0.121 | 0.133 | 0.357 |
| −1.19 | 0.315 | 0.217 | 0.304 | 0.332 | 0.124 | 0.114 | 0.290 |
| −0.99 | 0.575 | 0.390 | 0.302 | 0.322 | 0.143 | 0.156 | 0.347 |
| −0.79 | 0.465 | 0.324 | 0.260 | 0.287 | 0.117 | 0.132 | 0.290 |
| −0.59 | 0.184 | 0.135 | 0.100 | 0.109 | 0.046 | 0.028 | 0.052 |
| −0.39 | 0.152 | 0.107 | 0.067 | 0.061 | 0.022 | 0.036 | 0.110 |
| −0.19 | 0.143 | 0.102 | 0.258 | 0.255 | 0.089 | 0.092 | 0.270 |
| 0.01 | 0.022 | 0.016 | 0.109 | 0.109 | 0.034 | 0.023 | 0.066 |
| 0.21 | 0.000 | 0.000 | 0.006 | 0.006 | 0.002 | 0.001 | 0.003 |
| 0.41 | 0.000 | 0.000 | 0.000 | 0.000 | 0.000 | 0.000 | 0.000 |
| 0.61 | 0.000 | 0.000 | 0.000 | 0.000 | 0.000 | 0.000 | 0.000 |
| 0.81 | 0.000 | 0.000 | 0.000 | 0.000 | 0.000 | 0.000 | 0.000 |
| 1.01 | 0.000 | 0.000 | 0.000 | 0.000 | 0.000 | 0.000 | 0.000 |
| 1.21 | 0.000 | 0.000 | 0.000 | 0.000 | 0.000 | 0.000 | 0.000 |
| 1.41 | 0.000 | 0.000 | 0.000 | 0.000 | 0.000 | 0.000 | 0.000 |
| 1.61 | 0.035 | 0.021 | 0.000 | 0.000 | 0.000 | 0.000 | 0.000 |
| 1.81 | 0.182 | 0.114 | 0.023 | 0.027 | 0.011 | 0.004 | 0.008 |
| 2.01 | 0.254 | 0.181 | 0.202 | 0.245 | 0.092 | 0.066 | 0.141 |
| 2.21 | 0.380 | 0.268 | 0.238 | 0.278 | 0.115 | 0.143 | 0.314 |
| 2.41 | 0.759 | 0.504 | 0.252 | 0.283 | 0.135 | 0.140 | 0.327 |
| 2.61 | 1.236 | 0.812 | 0.304 | 0.300 | 0.122 | 0.127 | 0.369 |
| 2.81 | 1.054 | 0.703 | 0.295 | 0.292 | 0.123 | 0.145 | 0.290 |
| 3.01 | 0.786 | 0.528 | 0.253 | 0.316 | 0.193 | 0.205 | 0.342 |
| 3.21 | 0.590 | 0.381 | 0.233 | 0.294 | 0.179 | 0.191 | 0.333 |
| 3.41 | 0.923 | 0.582 | 0.227 | 0.271 | 0.195 | 0.207 | 0.252 |
| 3.61 | 0.621 | 0.423 | 0.187 | 0.217 | 0.257 | 0.244 | 0.206 |
| 3.81 | 0.512 | 0.365 | 0.235 | 0.290 | 0.361 | 0.328 | 0.225 |
| 4.01 | 0.324 | 0.233 | 0.243 | 0.277 | 0.318 | 0.335 | 0.256 |
| 4.21 | 0.408 | 0.295 | 0.245 | 0.287 | 0.301 | 0.305 | 0.269 |

### The (101) face

The slab has 84 atoms in 2 repeats of the crystal, and as cut is 10.6 Å thick. No thicker one was run in DFT.

This is VASP's electrostatic energy of an electron, averaged over planes, on the slab's own zero. Each pair is a height above the slab's middle in Å and the energy in eV.

```
−12.16 4.721; −11.66 4.721; −11.16 4.721; −10.66 4.720; −10.16 4.720; −9.66 4.720; −9.16 4.720; −8.66 4.720; −8.16 4.719; −7.66 4.718; −7.16 4.715; −6.66 4.698; −6.16 4.609; −5.66 4.075; −5.16 2.021; −4.66 −3.471; −4.16 −8.603; −3.66 −8.446; −3.16 −4.915; −2.66 −2.637; −2.16 −3.380; −1.66 −8.346; −1.16 −9.571; −0.66 −5.931; −0.16 −2.623; 0.34 −1.498; 0.84 −5.549; 1.34 −9.920; 1.84 −9.207; 2.34 −4.911; 2.84 −3.183; 3.34 −4.298; 3.84 −8.525; 4.34 −9.814; 4.84 −5.729; 5.34 −0.398; 5.84 2.578; 6.34 3.411; 6.84 3.647; 7.34 3.717; 7.84 3.739; 8.34 3.745; 8.84 3.746; 9.34 3.747; 9.84 3.747; 10.34 3.746; 10.84 3.746; 11.34 3.746; 11.84 3.746; 12.34 3.746
```

The vacuum level, read 1.5 Å from the cell's edge, is 4.720 eV below the slab and 3.746 above it. It changes by 0.000 eV over the next 0.7 Å inward.

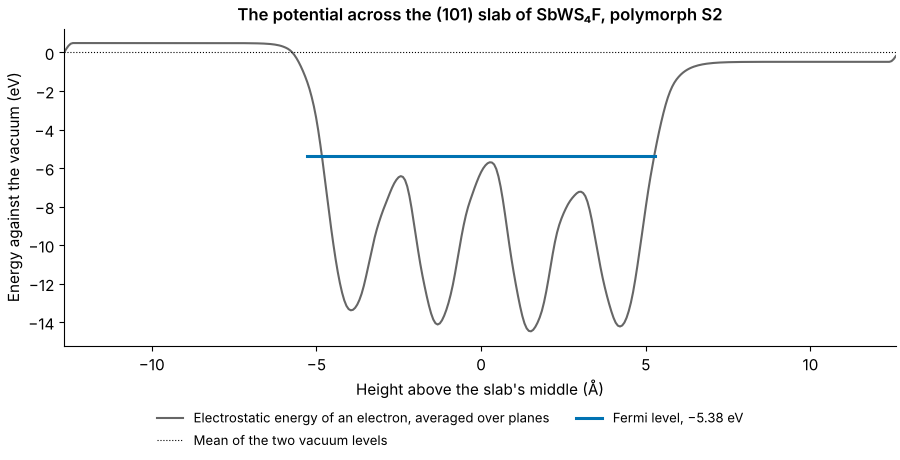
The potential across the (101) slab in r²SCAN+rVV10, with its Fermi level. The step at the cell's edge is the dipole correction.

At each point of the relaxation the driver returned the mean vacuum level and the held cores' mean potential, in eV.

| Point | Vacuum | Cores | Difference |
| --- | --- | --- | --- |
| 1 | 4.235 | −131.227 | 135.462 |
| 2 | 4.233 | −131.219 | 135.452 |

```
 E-fermi :  -1.1456     XC(G=0):  -4.6793     alpha+bet : -4.3471
```

The slab's Fermi level is −1.146 eV, so its work function is 5.87 and 4.89 eV below and above. The crystal has a gap and this slab has none, so the face's own states hold the Fermi level, and it gives no band edges.

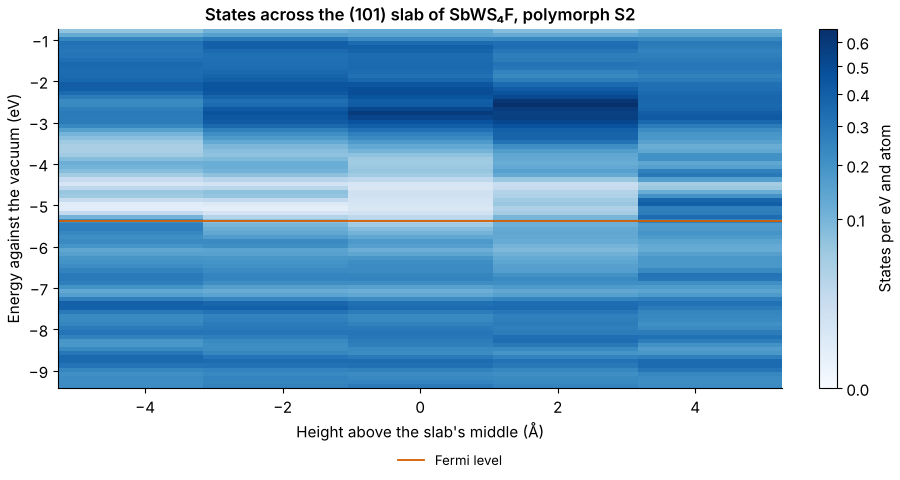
The density of states in slices across the (101) slab in r²SCAN+rVV10, counting only what lies within the atoms' spheres, with each atom shared between its two nearest slices. It comes from a 2×1×1 mesh with each level broadened by a Gaussian of 0.1 eV, so edges are blurred and a wide band can show false dips. The colour scale is stretched at its low end, so that faint states show.

### The (111) face

The slab has 84 atoms in 2 repeats of the crystal, and as cut is 10.6 Å thick. No thicker one was run in DFT.

This is VASP's electrostatic energy of an electron, averaged over planes, on the slab's own zero. Each pair is a height above the slab's middle in Å and the energy in eV.

```
−12.17 3.727; −11.67 3.727; −11.17 3.728; −10.67 3.728; −10.17 3.728; −9.67 3.728; −9.17 3.728; −8.67 3.728; −8.17 3.729; −7.67 3.728; −7.17 3.726; −6.67 3.710; −6.17 3.571; −5.67 3.131; −5.17 3.181; −4.67 2.500; −4.17 1.138; −3.67 0.171; −3.17 −3.129; −2.67 −6.337; −2.17 −6.117; −1.67 −7.087; −1.17 −8.982; −0.67 −6.894; −0.17 −5.990; 0.33 −6.747; 0.83 −4.254; 1.33 −2.614; 1.83 −6.173; 2.33 −6.323; 2.83 −6.361; 3.33 −9.268; 3.83 −8.408; 4.33 −5.264; 4.83 −5.159; 5.33 −3.278; 5.83 1.021; 6.33 3.046; 6.83 3.507; 7.33 3.608; 7.83 3.629; 8.33 3.634; 8.83 3.635; 9.33 3.635; 9.83 3.635; 10.33 3.635; 10.83 3.635; 11.33 3.635; 11.83 3.635; 12.33 3.634
```

The vacuum level, read 1.5 Å from the cell's edge, is 3.728 eV below the slab and 3.635 above it. It changes by 0.000 eV over the next 0.7 Å inward.

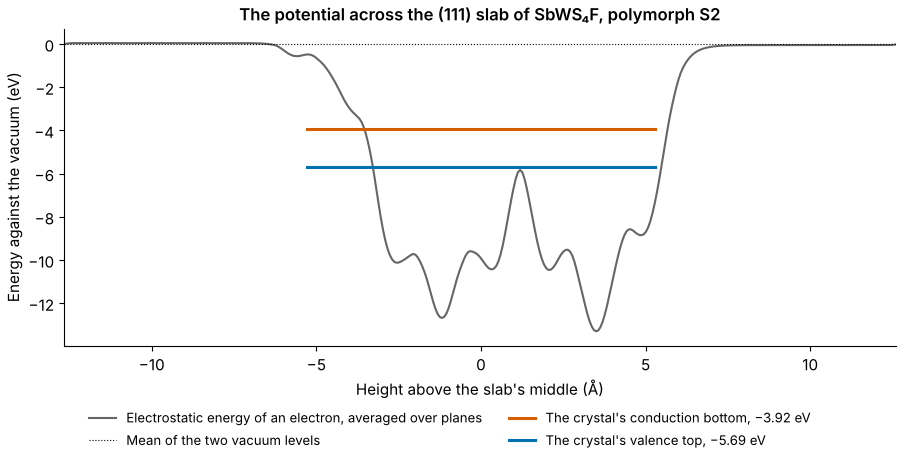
The potential across the (111) slab in r²SCAN+rVV10, with the crystal's band edges placed on it.

VASP printed the potential at each atom's core, and the levels at the k-points of the slab's highest filled one and its lowest empty one:

```
 average (electrostatic) potential at core
       1-123.9194       2-124.1721       3-124.5209       4-124.4001       5-124.0120
       6-124.8222       7-124.4265       8-124.3366       9-124.5420      10-124.9016
      11-124.4484      12-124.1212      13-145.9567      14-145.9300      15-145.0284
      16-145.9733      17-145.9673      18-145.7093      19-147.0345      20-147.2599
      21-146.6645      22-146.9624      23-146.6406      24-146.4085      25-146.8724
      26-146.6148      27-146.6650      28-146.7765      29-147.1365      30-147.2270
      31-145.8759      32-146.5967      33-146.6167      34-145.8435      35-146.6026
      36-146.5813      37-146.5121      38-146.5241      39-146.7184      40-146.5090
      41-146.5413      42-145.9994      43-147.3629      44-146.9909      45-146.7018
      46-146.7614      47-146.6795      48-146.8085      49-146.2867      50-146.6795
      51-146.7628      52-146.9906      53-147.3704      54-146.8664      55-146.1038
      56-145.9313      57-145.9318      58-145.3245      59-145.9064      60-145.8926
      61 -94.7530      62 -95.0751      63 -94.1294      64 -94.8734      65 -94.2841
      66 -94.4542      67 -94.9902      68 -94.9309      69 -94.7859      70 -94.2146
      71 -94.8219      72 -94.3026      73-106.4014      74-106.3937      75-106.1830
      76-106.1799      77-106.2242      78-106.2544      79-106.1963      80-106.2008
      81-106.1755      82-106.1818      83-106.3783      84-106.3837

 k-point     1 :       0.0000    0.0000    0.0000
  band No.  band energies     occupation 
    358      -1.9466      2.00000
    359      -1.8697      2.00000
    360      -1.6139      2.00000
    361      -1.2825      0.00000
    362      -1.1400      0.00000
    363      -1.0962      0.00000
```

The potential at each atom's core, in eV, is compared with that at the same site of the crystal. The atoms marked as inner give the shift between the two zeros, and the others show how far the face's influence reaches.

| Atom | Height (Å) | In the slab | In the crystal | Shift | Inner |
| --- | --- | --- | --- | --- | --- |
| F 1 | −5.68 | −123.919 | −118.313 | −5.606 |  |
| Sb 61 | −4.28 | −94.753 | −88.772 | −5.981 |  |
| F 3 | −4.20 | −124.521 | −118.313 | −6.208 |  |
| F 2 | −3.91 | −124.172 | −118.167 | −6.005 |  |
| F 5 | −3.80 | −124.012 | −118.179 | −5.833 |  |
| Sb 62 | −3.07 | −95.075 | −88.768 | −6.307 |  |
| F 4 | −3.06 | −124.400 | −118.323 | −6.077 |  |
| S 13 | −3.02 | −145.957 | −140.464 | −5.493 |  |
| S 14 | −3.01 | −145.930 | −140.495 | −5.435 |  |
| S 16 | −2.68 | −145.973 | −140.465 | −5.508 |  |
| S 17 | −2.67 | −145.967 | −140.489 | −5.478 |  |
| S 15 | −2.65 | −145.028 | −139.876 | −5.153 |  |
| W 73 | −2.56 | −106.401 | −99.988 | −6.414 |  |
| W 74 | −2.55 | −106.394 | −100.010 | −6.384 |  |
| S 18 | −2.28 | −145.709 | −139.869 | −5.840 |  |
| Sb 63 | −2.19 | −94.129 | −88.366 | −5.764 |  |
| S 19 | −2.10 | −147.035 | −140.980 | −6.055 |  |
| S 20 | −1.85 | −147.260 | −141.065 | −6.195 | yes |
| Sb 64 | −1.83 | −94.873 | −88.250 | −6.624 | yes |
| F 6 | −1.78 | −124.822 | −118.314 | −6.508 | yes |
| S 21 | −1.36 | −146.665 | −140.522 | −6.143 | yes |
| S 22 | −1.36 | −146.962 | −140.871 | −6.091 | yes |
| S 23 | −1.36 | −146.641 | −140.464 | −6.177 | yes |
| S 24 | −1.28 | −146.409 | −140.328 | −6.080 | yes |
| W 75 | −1.19 | −106.183 | −99.990 | −6.193 | yes |
| W 76 | −1.18 | −106.180 | −100.009 | −6.171 | yes |
| S 25 | −1.10 | −146.872 | −140.331 | −6.542 | yes |
| S 26 | −1.02 | −146.615 | −140.462 | −6.153 | yes |
| S 27 | −1.02 | −146.665 | −140.522 | −6.143 | yes |
| S 28 | −0.99 | −146.776 | −140.859 | −5.917 | yes |
| F 7 | −0.56 | −124.427 | −118.313 | −6.113 | yes |
| Sb 65 | −0.52 | −94.284 | −88.246 | −6.039 | yes |
| S 29 | −0.52 | −147.137 | −141.058 | −6.078 | yes |
| S 30 | −0.27 | −147.227 | −140.982 | −6.245 | yes |
| Sb 66 | −0.25 | −94.454 | −88.372 | −6.082 | yes |
| S 31 | −0.16 | −145.876 | −139.863 | −6.013 | yes |
| S 32 | 0.23 | −146.597 | −140.464 | −6.132 | yes |
| S 33 | 0.23 | −146.617 | −140.488 | −6.129 | yes |
| W 77 | 0.39 | −106.224 | −99.986 | −6.238 | yes |
| W 78 | 0.40 | −106.254 | −99.998 | −6.257 | yes |
| S 34 | 0.47 | −145.844 | −139.879 | −5.965 | yes |
| S 35 | 0.55 | −146.603 | −140.497 | −6.105 | yes |
| S 36 | 0.56 | −146.581 | −140.464 | −6.118 | yes |
| F 8 | 0.69 | −124.337 | −118.167 | −6.169 | yes |
| F 9 | 0.70 | −124.542 | −118.313 | −6.229 | yes |
| Sb 67 | 0.71 | −94.990 | −88.772 | −6.218 | yes |
| Sb 68 | 1.69 | −94.931 | −88.768 | −6.163 | yes |
| F 10 | 1.69 | −124.902 | −118.323 | −6.579 | yes |
| F 11 | 1.71 | −124.448 | −118.179 | −6.270 | yes |
| S 37 | 1.80 | −146.512 | −140.464 | −6.048 | yes |
| S 38 | 1.81 | −146.524 | −140.495 | −6.029 | yes |
| S 39 | 1.91 | −146.718 | −139.876 | −6.843 | yes |
| W 79 | 1.97 | −106.196 | −99.988 | −6.209 | yes |
| W 80 | 1.97 | −106.201 | −100.010 | −6.191 | yes |
| S 41 | 2.21 | −146.541 | −140.489 | −6.052 |  |
| S 40 | 2.21 | −146.509 | −140.465 | −6.044 |  |
| S 43 | 2.41 | −147.363 | −140.980 | −6.383 |  |
| S 42 | 2.51 | −145.999 | −139.869 | −6.131 |  |
| Sb 69 | 2.82 | −94.786 | −88.366 | −6.420 |  |
| F 12 | 2.98 | −124.121 | −118.314 | −5.807 |  |
| S 44 | 3.06 | −146.991 | −141.065 | −5.926 |  |
| Sb 70 | 3.12 | −94.215 | −88.250 | −5.965 |  |
| S 48 | 3.23 | −146.809 | −140.328 | −6.480 |  |
| S 47 | 3.28 | −146.679 | −140.464 | −6.216 |  |
| S 45 | 3.28 | −146.702 | −140.522 | −6.180 |  |
| S 46 | 3.41 | −146.761 | −140.871 | −5.890 |  |
| Sb 71 | 3.64 | −94.822 | −88.246 | −6.576 |  |
| W 81 | 3.68 | −106.175 | −99.990 | −6.185 |  |
| W 82 | 3.68 | −106.182 | −100.009 | −6.173 |  |
| S 50 | 3.71 | −146.679 | −140.462 | −6.217 |  |
| S 51 | 3.71 | −146.763 | −140.522 | −6.241 |  |
| S 52 | 3.78 | −146.991 | −140.859 | −6.131 |  |
| S 49 | 3.86 | −146.287 | −140.331 | −5.956 |  |
| S 53 | 4.03 | −147.370 | −141.058 | −6.312 |  |
| Sb 72 | 4.44 | −94.303 | −88.372 | −5.931 |  |
| S 54 | 4.64 | −146.866 | −140.982 | −5.884 |  |
| S 55 | 4.73 | −146.104 | −139.863 | −6.241 |  |
| W 84 | 4.82 | −106.384 | −99.998 | −6.386 |  |
| W 83 | 4.83 | −106.378 | −99.986 | −6.392 |  |
| S 57 | 5.05 | −145.932 | −140.488 | −5.444 |  |
| S 56 | 5.06 | −145.931 | −140.464 | −5.467 |  |
| S 58 | 5.14 | −145.325 | −139.879 | −5.446 |  |
| S 59 | 5.44 | −145.906 | −140.497 | −5.409 |  |
| S 60 | 5.45 | −145.893 | −140.464 | −5.429 |  |

The 37 inner atoms' mean shift is −6.200 eV, with a scatter of 0.188 about a slope that, if it went on, would drop 0.05 eV from the middle to a side.

So the crystal's valence top lies at 4.194 + (−6.200) = −2.006 eV on the slab's zero. The ionisation energy is 3.681 − (−2.006) = 5.688 eV, as the mean of 5.73 below and 5.64 above. The electron affinity is that less the gap, 5.688 − 1.772 = 3.915 eV.

At each point of the relaxation the driver returned the mean vacuum level and the held cores' mean potential, in eV.

| Point | Vacuum | Cores | Difference |
| --- | --- | --- | --- |
| 1 | 3.662 | −129.473 | 133.135 |
| 2 | 3.681 | −129.496 | 133.177 |

For both energies the error in eV is 0.188 for the inner cores' scatter, 0.053 for the field inside, 0.042 for the last step of the relaxation and 0.009 for the mesh, which combine as √(0.188² + 0.053² + 0.042² + 0.009²) = 0.200, with the mesh's taken from (001). The slab's highest filled level lies 0.39 eV above the crystal's valence top. Within the atoms' spheres it is 85% W d and 12% S p, with 18% on the 36% of the atoms that lie within 2.5 Å of the outermost. The slab's lowest empty level lies 1.05 eV below the crystal's conduction bottom. Within the atoms' spheres it is 81% W d, 8% W s and 7% S p, with 76% on the 36% of the atoms that lie within 2.5 Å of the outermost.

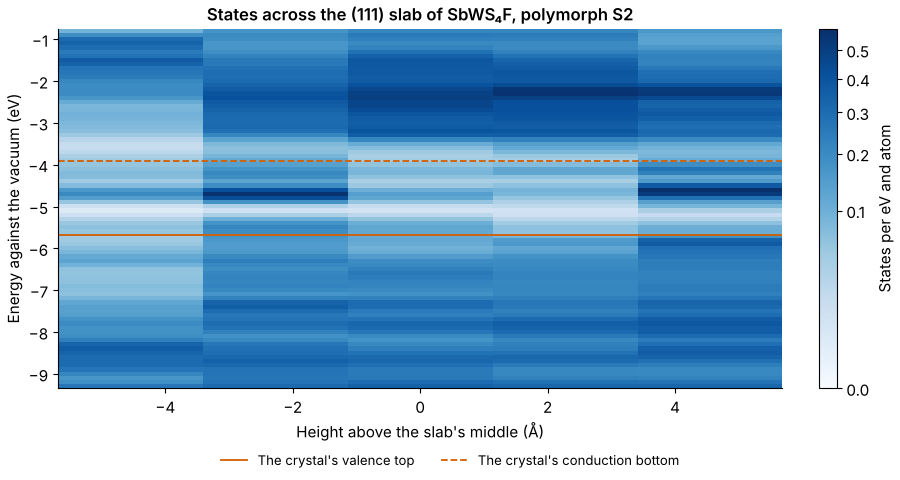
The density of states in slices across the (111) slab in r²SCAN+rVV10, counting only what lies within the atoms' spheres, with each atom shared between its two nearest slices. It comes from a 2×1×1 mesh with each level broadened by a Gaussian of 0.1 eV, so edges are blurred and a wide band can show false dips. The colour scale is stretched at its low end, so that faint states show.

These are the states per eV and atom near the edges, by slices of height in Å. Energies are in eV from the crystal's valence top.

| Energy | −5.7 to −3.4 | −3.4 to −1.1 | −1.1 to 1.1 | 1.1 to 3.4 | 3.4 to 5.7 |
| --- | --- | --- | --- | --- | --- |
| −2.41 | 0.191 | 0.183 | 0.201 | 0.252 | 0.304 |
| −2.21 | 0.178 | 0.279 | 0.313 | 0.337 | 0.363 |
| −2.01 | 0.177 | 0.271 | 0.274 | 0.310 | 0.362 |
| −1.81 | 0.135 | 0.299 | 0.251 | 0.229 | 0.270 |
| −1.61 | 0.122 | 0.337 | 0.303 | 0.264 | 0.327 |
| −1.41 | 0.064 | 0.169 | 0.179 | 0.210 | 0.234 |
| −1.21 | 0.074 | 0.224 | 0.219 | 0.213 | 0.246 |
| −1.01 | 0.064 | 0.225 | 0.245 | 0.221 | 0.226 |
| −0.81 | 0.063 | 0.191 | 0.228 | 0.208 | 0.241 |
| −0.61 | 0.131 | 0.240 | 0.192 | 0.197 | 0.240 |
| −0.41 | 0.085 | 0.157 | 0.106 | 0.133 | 0.273 |
| −0.21 | 0.055 | 0.151 | 0.108 | 0.160 | 0.371 |
| −0.01 | 0.047 | 0.171 | 0.113 | 0.086 | 0.175 |
| 0.19 | 0.066 | 0.214 | 0.123 | 0.066 | 0.102 |
| 0.39 | 0.032 | 0.100 | 0.060 | 0.025 | 0.032 |
| 0.59 | 0.004 | 0.012 | 0.009 | 0.011 | 0.039 |
| 0.79 | 0.057 | 0.176 | 0.059 | 0.035 | 0.137 |
| 0.99 | 0.203 | 0.562 | 0.141 | 0.085 | 0.521 |
| 1.19 | 0.076 | 0.193 | 0.052 | 0.066 | 0.375 |
| 1.39 | 0.073 | 0.191 | 0.064 | 0.064 | 0.116 |
| 1.59 | 0.066 | 0.173 | 0.082 | 0.123 | 0.279 |
| 1.79 | 0.050 | 0.113 | 0.044 | 0.044 | 0.109 |
| 1.99 | 0.024 | 0.070 | 0.049 | 0.081 | 0.082 |
| 2.19 | 0.018 | 0.079 | 0.109 | 0.145 | 0.121 |
| 2.39 | 0.050 | 0.215 | 0.357 | 0.359 | 0.301 |
| 2.59 | 0.078 | 0.316 | 0.372 | 0.359 | 0.288 |
| 2.79 | 0.090 | 0.308 | 0.365 | 0.398 | 0.350 |
| 2.99 | 0.087 | 0.332 | 0.440 | 0.421 | 0.363 |
| 3.19 | 0.109 | 0.376 | 0.474 | 0.418 | 0.342 |
| 3.39 | 0.195 | 0.400 | 0.494 | 0.561 | 0.534 |
| 3.59 | 0.193 | 0.331 | 0.412 | 0.443 | 0.400 |
| 3.79 | 0.247 | 0.294 | 0.360 | 0.382 | 0.297 |
| 3.99 | 0.269 | 0.280 | 0.378 | 0.370 | 0.257 |
| 4.19 | 0.368 | 0.257 | 0.389 | 0.329 | 0.223 |

### The hybrid's correction

A semilocal functional usually puts a crystal's filled levels too high and its gap too narrow. The effect of the hybrid HSE06 is found on a thin slab of 42 atoms cut on (001) and relaxed in PET-MAD, and on the crystal. Each is run in both functionals at one geometry, cutoff (500 eV) and mesh, so that those errors cancel. The slab gives the move of the valence top against the vacuum, and the crystal the change of the gap.

The thin slab in r²SCAN+rVV10, with its cycles, its levels at the two edges and its planar average:

```
       N       E                     dE             d eps       ncg     rms          rms(c)
DAV:   1    -0.711548957060E+03   -0.71155E+03   -0.98851E+00  1320   0.178E+01    0.715E+01
DAV:   2    -0.711384466041E+03    0.16449E+00   -0.15011E+00  1770   0.731E+00    0.581E+01
DAV:   3    -0.711658187301E+03   -0.27372E+00   -0.31066E+00  1620   0.147E+01    0.602E+00
DAV:   4    -0.711347842945E+03    0.31034E+00   -0.75582E-01  1710   0.547E+00    0.332E+00
DAV:   5    -0.711272535196E+03    0.75308E-01   -0.35714E-01  1680   0.327E+00    0.169E+00
DAV:   6    -0.711270165768E+03    0.23694E-02   -0.68521E-02  1740   0.160E+00    0.480E-01
DAV:   7    -0.711270250791E+03   -0.85023E-04   -0.13348E-02  1740   0.670E-01    0.299E-01
DAV:   8    -0.711270080390E+03    0.17040E-03   -0.21318E-03  1695   0.319E-01    0.209E-01
DAV:   9    -0.711269766807E+03    0.31358E-03   -0.96516E-04  1560   0.208E-01    0.575E-02
DAV:  10    -0.711269634917E+03    0.13189E-03   -0.67828E-04  1485   0.138E-01    0.110E-01
DAV:  11    -0.711269667949E+03   -0.33032E-04   -0.24192E-04  1455   0.952E-02    0.321E-02
DAV:  12    -0.711269690359E+03   -0.22410E-04   -0.74357E-05  1035   0.770E-02    0.237E-02
DAV:  13    -0.711269823904E+03   -0.13355E-03   -0.56506E-04  1245   0.127E-01    0.331E-02
DAV:  14    -0.711269892631E+03   -0.68727E-04   -0.19219E-04  1275   0.880E-02    0.386E-02
DAV:  15    -0.711269919559E+03   -0.26928E-04   -0.35940E-05   915   0.468E-02    0.322E-02
DAV:  16    -0.711270018330E+03   -0.98770E-04   -0.16212E-04  1290   0.648E-02    0.263E-02
DAV:  17    -0.711270012587E+03    0.57426E-05   -0.15948E-05   810   0.371E-02
   1 F= -.71127001E+03 E0= -.71127001E+03  d E =-.377142E-29

 k-point     1 :       0.0000    0.0000    0.0000
  band No.  band energies     occupation 
    178       0.0488      2.00000
    179       0.0712      2.00000
    180       0.1608      2.00000
    181       2.0596      0.00000
    182       2.0626      0.00000
    183       2.1669      0.00000

−14.08 5.969; −13.58 5.970; −13.08 5.972; −12.58 5.975; −12.08 5.979; −11.58 5.982; −11.08 5.986; −10.58 5.989; −10.08 5.988; −9.58 5.970; −9.08 5.875; −8.58 5.399; −8.08 3.027; −7.58 −7.856; −7.08 −17.166; −6.58 −6.645; −6.08 −12.208; −5.58 −17.973; −5.08 −11.198; −4.58 −7.370; −4.08 −17.410; −3.58 −6.010; −3.08 3.430; −2.58 5.278; −2.08 4.838; −1.58 1.218; −1.08 −9.314; −0.58 −10.217; −0.08 −0.882; 0.42 −1.129; 0.92 −4.570; 1.42 −2.607; 1.92 −0.658; 2.42 −3.620; 2.92 1.103; 3.42 −0.453; 3.92 −3.477; 4.42 −1.167; 4.92 −3.988; 5.42 −3.471; 5.92 0.050; 6.42 −3.210; 6.92 −11.269; 7.42 −6.158; 7.92 2.790; 8.42 5.235; 8.92 5.764; 9.42 5.871; 9.92 5.891; 10.42 5.893; 10.92 5.892; 11.42 5.891; 11.92 5.889; 12.42 5.886; 12.92 5.885; 13.42 5.883; 13.92 5.882
```

The crystal in r²SCAN+rVV10:

```
       N       E                     dE             d eps       ncg     rms          rms(c)
DAV:   1    -0.712822370262E+03   -0.71282E+03   -0.10721E+01  2475   0.160E+01    0.652E+01
DAV:   2    -0.712849726108E+03   -0.27356E-01   -0.91752E-01  3465   0.524E+00    0.469E+01
DAV:   3    -0.712867830468E+03   -0.18104E-01   -0.30390E-01  3480   0.405E+00    0.172E+01
DAV:   4    -0.712847068296E+03    0.20762E-01   -0.64295E-02  3375   0.205E+00    0.487E-01
DAV:   5    -0.712847377823E+03   -0.30953E-03   -0.15666E-02  3570   0.715E-01    0.425E-01
DAV:   6    -0.712847319542E+03    0.58281E-04   -0.27885E-03  3465   0.274E-01    0.150E-01
DAV:   7    -0.712847289277E+03    0.30265E-04   -0.45921E-04  2985   0.170E-01    0.167E-01
DAV:   8    -0.712847268011E+03    0.21266E-04   -0.18831E-04  2925   0.716E-02    0.494E-02
DAV:   9    -0.712847249853E+03    0.18158E-04   -0.10255E-05  1440   0.547E-02    0.343E-02
DAV:  10    -0.712847246831E+03    0.30217E-05   -0.91202E-06  1440   0.538E-02
   1 F= -.71284725E+03 E0= -.71284725E+03  d E =-.236033E-31

 k-point     3 :       0.0000    0.5000    0.0000
  band No.  band energies     occupation 
    178       3.7966      2.00000
    179       4.1534      2.00000
    180       4.2144      2.00000
    181       6.2444      0.00000
    182       6.3885      0.00000
    183       6.4780      0.00000

 k-point     1 :       0.0000    0.0000    0.0000
  band No.  band energies     occupation 
    178       3.9789      2.00000
    179       4.0383      2.00000
    180       4.1110      2.00000
    181       5.9661      0.00000
    182       5.9693      0.00000
    183       6.0438      0.00000
```

The thin slab in HSE06, with its cycles, its levels at the two edges and its planar average:

```
       N       E                     dE             d eps       ncg     rms          rms(c)
DAV:   1    -0.309520851879E+03   -0.30952E+03   -0.17543E-05   930   0.284E-02    0.137E-02
DAV:   2    -0.309520850373E+03    0.15061E-05   -0.20987E-06   840   0.173E-02    0.638E-03
DAV:   3    -0.309520849777E+03    0.59576E-06   -0.12449E-06   720   0.165E-02    0.373E-03
DAV:   4    -0.309520849898E+03   -0.12136E-06   -0.82607E-07   660   0.132E-02    0.250E-03
DAV:   5    -0.309520850035E+03   -0.13628E-06   -0.72012E-07   660   0.132E-02
   1 F= -.30952085E+03 E0= -.30952085E+03  d E =-.133527E-40

 k-point     1 :       0.0000    0.0000    0.0000
  band No.  band energies     occupation 
    178      -0.1936      2.00000
    179      -0.1746      2.00000
    180      -0.1305      2.00000
    181       2.2869      0.00000
    182       2.2901      0.00000
    183       2.4112      0.00000

−14.08 5.944; −13.58 5.944; −13.08 5.944; −12.58 5.944; −12.08 5.944; −11.58 5.944; −11.08 5.944; −10.58 5.943; −10.08 5.939; −9.58 5.919; −9.08 5.824; −8.58 5.357; −8.08 3.017; −7.58 −7.819; −7.08 −17.101; −6.58 −6.579; −6.08 −12.208; −5.58 −18.023; −5.08 −11.189; −4.58 −7.301; −4.08 −17.354; −3.58 −5.992; −3.08 3.393; −2.58 5.212; −2.08 4.778; −1.58 1.187; −1.08 −9.314; −0.58 −10.198; −0.08 −0.856; 0.42 −1.117; 0.92 −4.579; 1.42 −2.631; 1.92 −0.685; 2.42 −3.651; 2.92 1.076; 3.42 −0.478; 3.92 −3.500; 4.42 −1.184; 4.92 −3.999; 5.42 −3.464; 5.92 0.079; 6.42 −3.169; 6.92 −11.228; 7.42 −6.121; 7.92 2.816; 8.42 5.254; 8.92 5.783; 9.42 5.892; 9.92 5.914; 10.42 5.919; 10.92 5.920; 11.42 5.920; 11.92 5.920; 12.42 5.920; 12.92 5.920; 13.42 5.920; 13.92 5.920
```

The crystal in HSE06:

```
       N       E                     dE             d eps       ncg     rms          rms(c)
DAV:   1    -0.309724184906E+03   -0.30972E+03   -0.79035E+00  2868   0.175E+01    0.449E+01
DAV:   2    -0.309921707568E+03   -0.19752E+00   -0.17743E+00  3576   0.700E+00    0.522E+01
DAV:   3    -0.311278934483E+03   -0.13572E+01   -0.22151E+00  3396   0.112E+01    0.131E+02
DAV:   4    -0.309630109142E+03    0.16488E+01   -0.22052E+00  3420   0.156E+01    0.168E+01
DAV:   5    -0.309853072332E+03   -0.22296E+00   -0.12816E+00  3456   0.402E+00    0.149E+01
DAV:   6    -0.309906514893E+03   -0.53443E-01   -0.15716E-01  3588   0.153E+00    0.176E+01
DAV:   7    -0.309910755887E+03   -0.42410E-02   -0.21212E-02  3444   0.459E-01    0.177E+01
DAV:   8    -0.309886781881E+03    0.23974E-01   -0.85515E-03  3144   0.668E-01    0.119E+01
DAV:   9    -0.309883830667E+03    0.29512E-02   -0.27418E-03  3504   0.235E-01    0.696E+00
DAV:  10    -0.309878883806E+03    0.49469E-02   -0.10155E-03  3216   0.185E-01    0.673E+00
DAV:  11    -0.309873886082E+03    0.49977E-02   -0.12491E-03  3192   0.172E-01    0.645E+00
DAV:  12    -0.309868256573E+03    0.56295E-02   -0.11633E-03  3180   0.184E-01    0.596E+00
DAV:  13    -0.309852523220E+03    0.15733E-01   -0.84909E-03  3324   0.563E-01    0.384E+00
DAV:  14    -0.309844683009E+03    0.78402E-02   -0.13005E-02  3396   0.530E-01    0.256E+00
DAV:  15    -0.309841619931E+03    0.30631E-02   -0.74566E-03  3276   0.445E-01    0.159E+00
DAV:  16    -0.309841393018E+03    0.22691E-03   -0.38167E-03  3612   0.279E-01    0.120E+00
DAV:  17    -0.309841482070E+03   -0.89053E-04   -0.67691E-04  3324   0.116E-01    0.978E-01
DAV:  18    -0.309841501501E+03   -0.19431E-04   -0.18920E-04  2892   0.571E-02    0.814E-01
DAV:  19    -0.309841597113E+03   -0.95612E-04   -0.34595E-05  2496   0.455E-02    0.425E-01
DAV:  20    -0.309841602981E+03   -0.58677E-05   -0.36952E-05  2472   0.375E-02    0.167E-01
DAV:  21    -0.309841477212E+03    0.12577E-03   -0.10696E-04  2856   0.769E-02    0.835E-02
DAV:  22    -0.309841473129E+03    0.40833E-05   -0.15095E-04  2964   0.509E-02    0.235E-02
DAV:  23    -0.309841482129E+03   -0.89999E-05   -0.28032E-06  1524   0.239E-02    0.257E-02
DAV:  24    -0.309841487596E+03   -0.54673E-05   -0.67068E-06  1476   0.235E-02    0.527E-02
DAV:  25    -0.309841486199E+03    0.13965E-05   -0.18393E-06  1380   0.231E-02
   1 F= -.30984149E+03 E0= -.30984149E+03  d E =-.112353E-16

 k-point     1 :       0.0000    0.0000    0.0000
  band No.  band energies     occupation 
    178       3.7781      2.00000
    179       3.8017      2.00000
    180       3.8556      2.00000
    181       6.1487      0.00000
    182       6.1522      0.00000
    183       6.2986      0.00000
```

| eV | r²SCAN+rVV10 | HSE06 |
| --- | --- | --- |
| Slab (2×1×1): vacuum level | 5.928 | 5.932 |
| Slab: highest filled level | 0.161 | −0.131 |
| Slab: their difference | 5.767 | 6.063 |
| Crystal (3×2×1): highest filled level | 4.214 | 3.856 |
| Crystal: lowest empty level | 5.966 | 6.149 |
| Crystal: gap on that mesh | 1.752 | 2.293 |

HSE06 changes the ionisation energy by 6.063 − 5.767 = +0.296 eV, and the gap by +0.541 eV, to 2.31. The electron affinity therefore changes by −0.245 eV. These changes are applied to every face, which assumes that the thin slab's levels respond as the crystal's do. As a test, the thin slab's own gap goes from 1.899 to 2.418 eV, a change that differs from the crystal's by 0.022 eV. That is taken as the error of the shift, though it tests the gap and not the valence top alone.

### The alignment

| Face | Ionisation energy, r²SCAN+rVV10 (eV) | Electron affinity (eV) | Ionisation energy, shifted by HSE06 (eV) | Electron affinity (eV) |
| --- | --- | --- | --- | --- |
| (001) | 5.68 | 3.91 | 5.97 | 3.66 |
| (111) | 5.69 | 3.92 | 5.98 | 3.67 |

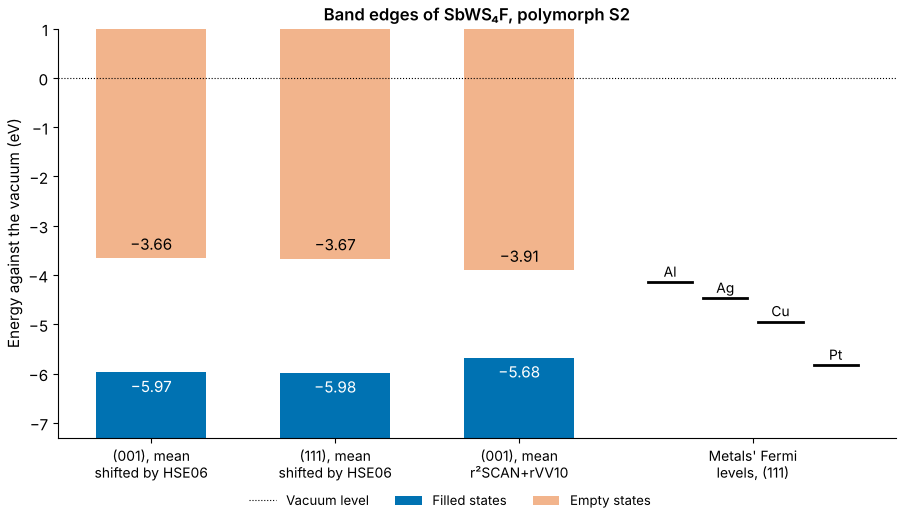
The band edges against the vacuum, face by face, beside the Fermi levels of metals as calculated in r²SCAN+rVV10. A mean is that of a slab's two unlike sides.

In r²SCAN+rVV10 the (001) slab has no state as much as 0.15 eV inside the crystal's gap, on its k-mesh.

By the Schottky–Mott rule a metal of work function Φ has a barrier of Φ less the affinity for electrons, and of the ionisation energy less Φ for holes. A negative barrier means that carriers spill in. Real interfaces have states of their own, which draw the barriers toward a common value. The metals' work functions come from (111) slabs, calculated in r²SCAN+rVV10 by the same method. For each, the Fermi level and the planar average were:

```
Al, 9 layers, 20×20×1 mesh

 E-fermi :   4.0038     XC(G=0):  -7.6679     alpha+bet : -9.9940

−14.64 8.146; −13.14 8.146; −11.64 8.032; −10.14 3.371; −8.64 −3.695; −7.14 −11.490; −5.64 3.044; −4.14 −6.661; −2.64 −9.401; −1.14 3.188; 0.36 −9.142; 1.86 −6.858; 3.36 3.047; 4.86 −11.383; 6.36 −4.547; 7.86 2.814; 9.36 −13.411; 10.86 7.278; 12.36 8.130; 13.86 8.147; 15.36 8.145
```

So Al has 8.146 − (4.004) = 4.14 eV.

```
Ag, 9 layers, 20×20×1 mesh

 E-fermi :   3.0705     XC(G=0):  -8.9833     alpha+bet : -6.3007

−15.12 7.538; −13.62 7.537; −12.12 7.489; −10.62 5.384; −9.12 −10.134; −7.62 −4.396; −6.12 2.654; −4.62 −13.264; −3.12 0.235; −1.62 −0.237; −0.12 −13.071; 1.38 2.918; 2.88 −5.026; 4.38 −9.917; 5.88 3.656; 7.38 −9.875; 8.88 −4.741; 10.38 3.585; 11.88 7.450; 13.38 7.536; 14.88 7.538
```

So Ag has 7.538 − (3.070) = 4.47 eV.

```
Cu, 10 layers, 22×22×1 mesh

 E-fermi :   1.7365     XC(G=0):  -9.4817     alpha+bet : -7.3724

−14.81 6.679; −13.31 6.674; −11.81 6.627; −10.31 4.255; −8.81 −5.879; −7.31 −8.695; −5.81 −1.137; −4.31 0.255; −2.81 −7.567; −1.31 −7.301; 0.19 0.661; 1.69 −1.623; 3.19 −9.003; 4.69 −5.147; 6.19 1.355; 7.69 −3.765; 9.19 −9.046; 10.69 5.743; 12.19 6.656; 13.69 6.675; 15.19 6.680
```

So Cu has 6.679 − (1.736) = 4.94 eV.

```
Pt, 9 layers, 20×20×1 mesh

 E-fermi :   4.3449     XC(G=0): -10.1580     alpha+bet : -9.2344

−14.69 10.172; −13.19 10.170; −11.69 10.127; −10.19 6.765; −8.69 −10.223; −7.19 −10.721; −5.69 3.965; −4.19 −12.144; −2.69 −10.215; −1.19 3.995; 0.31 −12.902; 1.81 −9.117; 3.31 3.831; 4.81 −13.684; 6.31 −8.427; 7.81 4.113; 9.31 −14.334; 10.81 9.616; 12.31 10.164; 13.81 10.171; 15.31 10.172
```

So Pt has 10.172 − (4.345) = 5.83 eV.

The barriers are those on (001), as the mean of its two sides, in the HSE06-shifted levels, whose ionisation energy is 5.97 eV and affinity 3.66 eV. Another face's differ as its edges do.

| Metal | Φ on (111) (eV) | Barrier for electrons (eV) | Barrier for holes (eV) |
| --- | --- | --- | --- |
| Al | 4.14 | 0.48 | 1.83 |
| Ag | 4.47 | 0.81 | 1.51 |
| Cu | 4.94 | 1.28 | 1.03 |
| Pt | 5.83 | 2.17 | 0.15 |

### Result

On (001), the lowest of the faces that give band edges in DFT, the ionisation energy is 5.97 ± 0.03 eV and the electron affinity 3.66 ± 0.03 eV in the HSE06-shifted levels, with a gap of 2.31 eV. These are the means of its two unlike sides. The error in eV is 0.016 for the inner cores' scatter, 0.013 for the field inside, 0.005 for the last step of the relaxation, 0.009 for the mesh and 0.022 for the hybrid's shift, which combine as √(0.016² + 0.013² + 0.005² + 0.009² + 0.022²) = 0.032, and leaves out the functional's own. In r²SCAN+rVV10 they are 5.68 and 3.91 eV, which shows how much the functional matters. In the HSE06-shifted levels they are 5.98 and 3.67 eV on (111).

By the Schottky–Mott rule, which ignores the interface's own states, the barrier for electrons from Al is 0.48 eV, and that for holes from Pt is 0.15 eV. Water's redox levels weren't simulated, so nothing is claimed about splitting it.

### Limits

The faces are clean and in vacuum. Water, adsorbates or another termination add dipoles, which would move these levels. Spin–orbit coupling is left out, and would move an edge that lies on a heavy element. (101) gives no band edges, since its slab has no gap, so the face's own states set the potential inside it. The (001) slab's lowest empty level is 86% W d, so spin–orbit coupling could move that edge, and the gap and barriers that rest on it.

Further known sources of error: the mesh of k-points or wave vectors.

## Adsorption of small molecules on SbWS₄F, polymorph S2

### Set-up

The slabs are cut from polymorph S2, as DFT relaxed it. Its indices are those of the surface energies.

The adsorption energy is E = E_both − E_slab − E_molecule, which is negative where the molecule binds. It bears on how the crystal takes to air, and on its use as a sensor or a catalyst.

The face is (001), on its best cut. It is the upper side of the (001) slab, whose other side differs and isn't searched. It is in a slab of 84 atoms whose surface cell is 11.02 by 9.43 Å at 89.8°, with one molecule in it. The sites are searched in PET-MAD, an open machine-learned potential trained on r²SCAN, with the D3 dispersion correction added. In each try the molecule is turned at random, lowered at a random place until it touches, and relaxed together with 24 of the slab's atoms. Those over 4 Å under the top are held. Water is also started split, as OH and H. A molecule counts as split if its own bonds have changed. After each try the molecule is taken away and the face relaxed again. If that lies over 0.05 eV under the clean face, the molecule has also set off a change of the face, and E_slab is the changed face's energy. A try doesn't count if it gains over 6 eV, if it only swaps an H with the slab, or if the molecule or a piece of it ends over 4.5 Å from the slab.

### The search

PET-MAD returned −524.0743 eV for the clean slab, and the following for the molecules alone.

| Molecule | Energy (eV) | Bonds (Å) |
| --- | --- | --- |
| H₂O | −15.3019 | O–H 0.96, O–H 0.96 |
| CO₂ | −24.7570 | C–O 1.16, C–O 1.16 |
| CO | −16.0395 | O–C 1.13 |
| NH₃ | −20.7768 | N–H 1.01, N–H 1.01, N–H 1.01 |

#### H₂O

The contacts are the shortest distance from each of the molecule's elements to the slab, and name the molecule's atom first. The height is its mean above the face's outermost atom.

| Started | Ended | Energy (eV) | E_slab (eV) | Adsorption energy (eV) | Its bonds (Å) | Closest contacts (Å) | Height (Å) | Face's largest move (Å) | Counts |
| --- | --- | --- | --- | --- | --- | --- | --- | --- | --- |
| whole | whole | −540.0385 | −524.0743 | −0.662 | O–H 0.97, O–H 0.97 | H–S 2.29, O–Sb 2.51 | 0.88 | 0.15 | yes |
| whole | whole | −539.8114 | −524.0743 | −0.435 | O–H 0.96, O–H 0.97 | H–S 2.32, O–Sb 2.56 | 1.29 | 0.27 | yes |
| whole | whole | −539.7533 | −524.0743 | −0.377 | O–H 0.96, O–H 0.97 | H–S 2.38, O–Sb 2.77 | 1.44 | 0.37 | yes |
| whole | whole | −539.7523 | −524.0743 | −0.376 | O–H 0.96, O–H 0.97 | H–S 2.43, O–Sb 2.78 | 1.46 | 0.31 | yes |
| whole | whole | −539.6336 | −524.0743 | −0.257 | O–H 0.96, O–H 0.96 | H–S 2.59, O–S 2.90 | 1.85 | 0.19 | yes |
| whole | whole | −539.6326 | −524.0743 | −0.256 | O–H 0.96, O–H 0.96 | H–S 2.63, O–Sb 3.13 | 1.83 | 0.17 | yes |
| whole | whole | −539.6126 | −524.0743 | −0.236 | O–H 0.96, O–H 0.97 | H–S 2.46, O–Sb 2.98 | 1.79 | 0.34 | yes |
| whole | whole | −539.5659 | −524.0743 | −0.190 | O–H 0.96, O–H 0.96 | H–S 2.47, O–S 3.17 | 2.37 | 0.09 | yes |
| whole | whole | −539.5233 | −524.0743 | −0.147 | O–H 0.96, O–H 0.96 | H–S 2.61, O–S 3.53 | 2.62 | 0.07 | yes |
| whole | whole | −539.5057 | −524.0743 | −0.130 | O–H 0.96, O–H 0.96 | H–S 2.85, O–S 3.50 | 2.73 | 0.09 | yes |
| whole | whole | −539.5047 | −524.0743 | −0.129 | O–H 0.96, O–H 0.96 | H–S 2.57, O–S 3.53 | 2.99 | 0.09 | yes |
| whole | whole | −539.4946 | −524.0743 | −0.118 | O–H 0.96, O–H 0.96 | O–Sb 3.25, H–Sb 3.58 | 2.96 | 0.04 | yes |
| whole | whole | −539.4938 | −524.0743 | −0.118 | O–H 0.96, O–H 0.96 | H–S 2.68, O–S 3.46 | 2.52 | 0.17 | yes |
| whole | whole | −539.4880 | −524.0743 | −0.112 | O–H 0.96, O–H 0.96 | H–S 2.77, O–S 3.48 | 2.62 | 0.10 | yes |
| split | split | −539.0884 | −524.0743 | 0.288 | O–H 0.97 | H–S 1.35, O–Sb 1.95 | −0.27 | 1.05 | yes |
| split | split | −538.9405 | −524.0743 | 0.436 | none | H–S 1.35, O–S 1.47 | −1.46 | 1.07 | yes |
| split | split | −538.9216 | −524.0743 | 0.455 | O–H 0.97 | H–S 1.34, O–S 1.67 | −0.21 | 0.86 | yes |
| split | split | −538.8485 | −524.0743 | 0.528 | O–H 0.96 | H–S 1.36, O–S 1.67 | 0.60 | 1.35 | yes |
| split | split | −538.6976 | −524.0743 | 0.679 | O–H 0.97 | H–S 1.35, O–Sb 1.98 | 0.57 | 0.86 | yes |
| split | split | −538.4194 | −524.0743 | 0.957 | O–H 0.96 | H–S 1.35, O–Sb 2.03 | 1.17 | 0.84 | yes |
| split | split | −538.2394 | −524.0743 | 1.137 | O–H 0.97 | H–S 1.36, O–Sb 2.05 | 0.98 | 0.94 | yes |
| split | split | −538.1387 | −524.0743 | 1.238 | O–H 0.97 | H–S 1.35, O–S 1.64 | 0.94 | 1.23 | yes |
| split | split | −538.1357 | −524.0743 | 1.241 | O–H 0.97 | H–S 1.35, O–S 1.67 | 0.09 | 1.63 | yes |
| split | split | −538.0286 | −524.0743 | 1.348 | O–H 0.97 | H–Sb 1.70, O–Sb 1.95 | 0.76 | 0.18 | yes |
| split | split | −538.0216 | −524.0743 | 1.355 | O–H 0.97 | H–Sb 1.69, O–Sb 1.96 | 0.91 | 0.34 | yes |
| split | split | −537.8350 | −524.0743 | 1.541 | O–H 0.97 | H–S 1.35, O–Sb 2.01 | 0.15 | 1.09 | yes |
| split | split | −536.8447 | −524.0743 | 2.532 | O–H 0.97 | O–S 1.68, H–Sb 1.72 | 0.91 | 0.99 | yes |
| split | split | −536.5470 | −524.0743 | 2.829 | O–H 0.98 | H–S 1.36, O–S 1.65 | −0.38 | 1.26 | yes, though still falling |

#### CO₂

| Started | Ended | Energy (eV) | E_slab (eV) | Adsorption energy (eV) | Its bonds (Å) | Closest contacts (Å) | Height (Å) | Face's largest move (Å) | Counts |
| --- | --- | --- | --- | --- | --- | --- | --- | --- | --- |
| whole | whole | −549.1872 | −524.0743 | −0.356 | C–O 1.16, C–O 1.16 | C–S 3.42, O–S 3.48 | 2.48 | 0.06 | yes |
| whole | whole | −549.1868 | −524.0743 | −0.356 | C–O 1.16, C–O 1.16 | O–S 3.46, C–S 3.51 | 2.45 | 0.07 | yes |
| whole | whole | −549.1789 | −524.0743 | −0.348 | C–O 1.16, C–O 1.16 | C–S 3.43, O–S 3.44 | 2.51 | 0.08 | yes |
| whole | whole | −549.1606 | −524.0743 | −0.329 | C–O 1.16, C–O 1.16 | C–S 3.38, O–S 3.53 | 2.68 | 0.07 | yes |
| whole | whole | −549.1584 | −524.0743 | −0.327 | C–O 1.16, C–O 1.16 | O–S 3.32, C–S 3.43 | 3.07 | 0.05 | yes |
| whole | whole | −549.1536 | −524.0743 | −0.322 | C–O 1.16, C–O 1.16 | C–S 3.28, O–S 3.30 | 2.75 | 0.19 | yes |
| whole | whole | −549.1471 | −524.0743 | −0.316 | C–O 1.16, C–O 1.16 | O–S 3.29, C–S 3.58 | 2.92 | 0.08 | yes |
| whole | whole | −549.1428 | −524.0743 | −0.312 | C–O 1.16, C–O 1.16 | C–S 3.38, O–S 3.54 | 3.19 | 0.07 | yes |
| whole | whole | −549.1383 | −524.0743 | −0.307 | C–O 1.16, C–O 1.16 | O–Sb 3.37, C–S 3.60 | 2.63 | 0.07 | yes |
| whole | whole | −549.1307 | −524.0743 | −0.299 | C–O 1.16, C–O 1.16 | C–S 3.42, O–S 3.55 | 3.24 | 0.10 | yes |
| whole | whole | −549.1203 | −524.0743 | −0.289 | C–O 1.16, C–O 1.16 | O–Sb 3.46, C–S 3.72 | 2.85 | 0.07 | yes |
| whole | whole | −549.1047 | −524.0743 | −0.273 | C–O 1.16, C–O 1.16 | O–S 3.52, C–S 3.59 | 3.27 | 0.10 | yes |
| whole | whole | −549.0678 | −524.0743 | −0.236 | C–O 1.16, C–O 1.16 | O–Sb 3.68, C–Sb 3.96 | 3.22 | 0.05 | yes |
| whole | whole | −549.0537 | −524.0743 | −0.222 | C–O 1.16, C–O 1.16 | C–Sb 3.75, O–Sb 3.91 | 3.26 | 0.05 | yes |

#### CO

| Started | Ended | Energy (eV) | E_slab (eV) | Adsorption energy (eV) | Its bonds (Å) | Closest contacts (Å) | Height (Å) | Face's largest move (Å) | Counts |
| --- | --- | --- | --- | --- | --- | --- | --- | --- | --- |
| whole | whole | −540.2444 | −524.0743 | −0.131 | O–C 1.13 | C–S 3.35, O–S 3.72 | 2.62 | 0.05 | yes |
| whole | whole | −540.2442 | −524.0743 | −0.131 | O–C 1.13 | C–S 3.32, O–S 3.67 | 2.61 | 0.05 | yes |
| whole | whole | −540.2385 | −524.0743 | −0.125 | O–C 1.13 | C–Sb 3.49, O–S 3.87 | 2.74 | 0.05 | yes |
| whole | whole | −540.2360 | −524.0743 | −0.122 | O–C 1.13 | C–S 3.30, O–S 3.84 | 2.64 | 0.06 | yes |
| whole | whole | −540.2166 | −524.0743 | −0.103 | O–C 1.13 | O–S 3.55, C–S 3.59 | 2.93 | 0.08 | yes |
| whole | whole | −540.2039 | −524.0743 | −0.090 | O–C 1.13 | O–S 3.43, C–S 3.61 | 2.95 | 0.08 | yes |
| whole | whole | −540.2019 | −524.0743 | −0.088 | O–C 1.13 | C–S 3.41, O–S 3.61 | 3.07 | 0.07 | yes |
| whole | whole | −540.1964 | −524.0743 | −0.083 | O–C 1.13 | O–S 3.86, C–S 3.90 | 3.05 | 0.05 | yes |
| whole | whole | −540.1882 | −524.0743 | −0.074 | O–C 1.13 | O–Sb 3.83, C–S 4.06 | 2.92 | 0.06 | yes |
| whole | whole | −540.1871 | −524.0743 | −0.073 | O–C 1.13 | C–S 3.59, O–S 3.83 | 3.49 | 0.09 | yes |
| whole | whole | −540.1846 | −524.0743 | −0.071 | O–C 1.13 | O–Sb 3.90, C–S 4.08 | 3.28 | 0.05 | yes |
| whole | whole | −540.1812 | −524.0743 | −0.067 | O–C 1.12 | C–S 3.54, O–S 3.55 | 3.21 | 0.08 | yes |
| whole | whole | −540.1791 | −524.0743 | −0.065 | O–C 1.13 | C–Sb 3.81, O–Sb 3.88 | 3.32 | 0.05 | yes |
| whole | whole | −540.1765 | −524.0743 | −0.063 | O–C 1.13 | C–S 3.59, O–S 3.83 | 3.24 | 0.08 | yes |

#### NH₃

| Started | Ended | Energy (eV) | E_slab (eV) | Adsorption energy (eV) | Its bonds (Å) | Closest contacts (Å) | Height (Å) | Face's largest move (Å) | Counts |
| --- | --- | --- | --- | --- | --- | --- | --- | --- | --- |
| whole | whole | −545.6640 | −524.0743 | −0.813 | N–H 1.01, N–H 1.02, N–H 1.02 | H–S 2.37, N–Sb 2.45 | 1.20 | 0.36 | yes |
| whole | whole | −545.6619 | −524.0743 | −0.811 | N–H 1.01, N–H 1.02, N–H 1.02 | H–S 2.40, N–Sb 2.46 | 1.20 | 0.29 | yes |
| whole | whole | −545.3646 | −524.0743 | −0.514 | N–H 1.01, N–H 1.01, N–H 1.01 | H–S 2.61, N–Sb 2.74 | 1.78 | 0.28 | yes |
| whole | whole | −545.3611 | −524.0743 | −0.510 | N–H 1.01, N–H 1.01, N–H 1.01 | H–S 2.60, N–Sb 2.72 | 1.75 | 0.31 | yes |
| whole | whole | −545.3480 | −524.0743 | −0.497 | N–H 1.01, N–H 1.01, N–H 1.01 | H–S 2.74, N–Sb 2.76 | 1.79 | 0.33 | yes, though still falling |
| whole | whole | −545.2117 | −524.0743 | −0.361 | N–H 1.01, N–H 1.01, N–H 1.01 | N–S 2.74, H–S 2.81 | 2.07 | 0.17 | yes |
| whole | whole | −545.2112 | −524.0743 | −0.360 | N–H 1.01, N–H 1.01, N–H 1.01 | N–S 2.76, H–S 2.87 | 2.05 | 0.12 | yes |
| whole | whole | −545.1462 | −524.0743 | −0.295 | N–H 1.01, N–H 1.01, N–H 1.01 | H–S 2.77, N–Sb 3.17 | 2.26 | 0.16 | yes |
| whole | whole | −545.1454 | −524.0743 | −0.294 | N–H 1.01, N–H 1.01, N–H 1.01 | H–S 2.58, N–Sb 3.05 | 2.07 | 0.20 | yes |
| whole | whole | −545.0807 | −524.0743 | −0.230 | N–H 1.01, N–H 1.01, N–H 1.01 | N–Sb 3.20, H–Sb 3.50 | 2.97 | 0.08 | yes |
| whole | whole | −545.0411 | −524.0743 | −0.190 | N–H 1.01, N–H 1.01, N–H 1.01 | H–S 2.93, N–S 3.44 | 2.52 | 0.06 | yes |
| whole | whole | −544.9800 | −524.0743 | −0.129 | N–H 1.01, N–H 1.01, N–H 1.01 | H–S 3.17, N–S 3.47 | 2.88 | 0.20 | yes |
| whole | whole | −544.9705 | −524.0743 | −0.119 | N–H 1.01, N–H 1.01, N–H 1.01 | H–S 3.08, N–S 3.65 | 3.44 | 0.08 | yes |
| whole | whole | −544.9694 | −524.0743 | −0.118 | N–H 1.01, N–H 1.01, N–H 1.01 | H–S 3.35, N–S 3.72 | 3.06 | 0.12 | yes |

For the most strongly bound try, NH₃, E = −545.6640 − (−524.0743) − (−20.7768) = −0.813 eV.

### The check in DFT

These lowest tries are run as they are in r²SCAN+rVV10, with a dipole correction, a 600 eV cutoff and a 2×2×1 mesh. Forces remain, since DFT relaxes nothing here and the held atoms never moved. For the clean slab VASP printed:

```
       N       E                     dE             d eps       ncg     rms          rms(c)
DAV:   1    -0.142409224014E+04   -0.14241E+04   -0.20360E+01  5536   0.167E+01    0.108E+02
DAV:   2    -0.142417440519E+04   -0.82165E-01   -0.17418E+00  6736   0.766E+00    0.697E+01
DAV:   3    -0.142419856598E+04   -0.24161E-01   -0.86012E-01  6840   0.643E+00    0.520E+00
DAV:   4    -0.142417192708E+04    0.26639E-01   -0.23710E-01  6528   0.308E+00    0.924E-01
DAV:   5    -0.142416900806E+04    0.29190E-02   -0.88136E-02  6448   0.128E+00    0.660E-01
DAV:   6    -0.142417078572E+04   -0.17777E-02   -0.12472E-02  5880   0.510E-01    0.515E-01
DAV:   7    -0.142417173487E+04   -0.94915E-03   -0.28846E-03  5376   0.241E-01    0.749E-02
DAV:   8    -0.142417205896E+04   -0.32409E-03   -0.15102E-03  4688   0.194E-01    0.772E-02
DAV:   9    -0.142417226756E+04   -0.20861E-03   -0.28614E-04  2944   0.102E-01    0.507E-02
DAV:  10    -0.142417275327E+04   -0.48571E-03   -0.44002E-04  3248   0.125E-01    0.155E-02
DAV:  11    -0.142417284479E+04   -0.91517E-04   -0.13149E-04  2832   0.105E-01    0.102E-02
DAV:  12    -0.142417301295E+04   -0.16816E-03   -0.10823E-04  2800   0.976E-02    0.559E-03
DAV:  13    -0.142417326764E+04   -0.25470E-03   -0.18271E-04  2896   0.101E-01    0.109E-02
DAV:  14    -0.142417332603E+04   -0.58387E-04   -0.78287E-05  2672   0.105E-01
   1 F= -.14241733E+04 E0= -.14241733E+04  d E =-.964012E-11

  FREE ENERGIE OF THE ION-ELECTRON SYSTEM (eV)
  ---------------------------------------------------
  free  energy   TOTEN  =     -1424.17332603 eV

  energy  without entropy=    -1424.17332603  energy(sigma->0) =    -1424.17332603

 dipolmoment           0.000000      0.000000     -0.078326 electrons x Angstroem
```

With NH₃:

```
       N       E                     dE             d eps       ncg     rms          rms(c)
DAV:   1    -0.144506020123E+04   -0.14451E+04   -0.20710E+01  5592   0.166E+01    0.108E+02
DAV:   2    -0.144514373006E+04   -0.83529E-01   -0.18442E+00  6864   0.744E+00    0.695E+01
DAV:   3    -0.144516335602E+04   -0.19626E-01   -0.92953E-01  6928   0.669E+00    0.510E+00
DAV:   4    -0.144513467876E+04    0.28677E-01   -0.25652E-01  6688   0.326E+00    0.946E-01
DAV:   5    -0.144513088344E+04    0.37953E-02   -0.98878E-02  6424   0.140E+00    0.712E-01
DAV:   6    -0.144513270328E+04   -0.18198E-02   -0.13995E-02  6168   0.550E-01    0.549E-01
DAV:   7    -0.144513368713E+04   -0.98385E-03   -0.27751E-03  5608   0.239E-01    0.106E-01
DAV:   8    -0.144513404499E+04   -0.35787E-03   -0.13498E-03  4824   0.184E-01    0.514E-02
DAV:   9    -0.144513431361E+04   -0.26862E-03   -0.22911E-04  2976   0.104E-01    0.556E-02
DAV:  10    -0.144513486751E+04   -0.55390E-03   -0.38603E-04  3256   0.123E-01    0.140E-02
DAV:  11    -0.144513497482E+04   -0.10731E-03   -0.10075E-04  2832   0.108E-01    0.875E-03
DAV:  12    -0.144513518963E+04   -0.21480E-03   -0.13190E-04  2936   0.103E-01    0.606E-03
DAV:  13    -0.144513546501E+04   -0.27539E-03   -0.24760E-04  3128   0.102E-01    0.643E-03
DAV:  14    -0.144513556786E+04   -0.10285E-03   -0.10535E-04  2840   0.103E-01    0.762E-03
DAV:  15    -0.144513561740E+04   -0.49545E-04   -0.89804E-05  2840   0.847E-02
   1 F= -.14451356E+04 E0= -.14451356E+04  d E =-.237755E-13

  FREE ENERGIE OF THE ION-ELECTRON SYSTEM (eV)
  ---------------------------------------------------
  free  energy   TOTEN  =     -1445.13561740 eV

  energy  without entropy=    -1445.13561740  energy(sigma->0) =    -1445.13561740

 dipolmoment           0.000000      0.000000     -0.475009 electrons x Angstroem

 POSITION                                       TOTAL-FORCE (eV/Angst)
 -----------------------------------------------------------------------------------
      0.09391      5.28523     24.06626        -0.027307     -0.055330      0.163585
      1.06816      5.99014     22.93347         0.108763      0.077324     -0.049747
     10.43878      5.99761     22.74852        -0.064938      0.071047     -0.033565
      0.21535      5.44789     23.07563         0.010176     -0.056303     -0.043830
      0.42381      6.07093     17.13577         0.012566     -0.019344      0.040022
      1.91949      0.99062     17.15324         0.035839     -0.003835     -0.042808
      4.58076      0.91686     17.16438        -0.073627     -0.032879      0.106189
      4.64191      7.99179     18.50141         0.017616      0.015891      0.037522
      1.81313      7.94169     18.51482        -0.039848     -0.037353      0.020866
      3.31239      2.86078     18.56277        -0.024968     -0.056676      0.020422
      5.93226      6.07093     17.13577         0.034830     -0.043712      0.006168
      7.42794      0.99062     17.15324         0.124790     -0.023407      0.167862
     10.08920      0.91686     17.16438        -0.041350     -0.061697     -0.047772
     10.13379      8.00112     18.48622         0.016632      0.008848      0.034458
      7.30837      7.95903     18.52284        -0.023623     -0.031347      0.032786
      8.83627      2.88033     18.48207        -0.003794     -0.055811      0.050403
      4.82146      9.12090      7.56752        -0.007539     -0.008526      0.014498
      2.03447      1.25471      7.56709        -0.009974      0.011500     -0.035296
      4.79828      2.83317      7.56653        -0.013191      0.005380     -0.014852
      2.04267      4.40610      7.56311         0.005969      0.003695      0.051536
      2.05751      7.54491      7.56792         0.001990     -0.012417      0.026529
      4.80510      5.97880      7.57548         0.003418     -0.000782     -0.039238
      2.04290      1.25872     10.68874         0.008660      0.001730     -0.012518
      4.78478      2.83470     10.69626         0.010134     -0.000287     -0.002019
      4.81684      9.12426     10.69864         0.010444     -0.013647     -0.006050
      4.80663      5.98070     10.69777         0.008978     -0.006405     -0.012420
      2.04512      4.39524     10.69768        -0.002664      0.000252     -0.011692
      2.05853      7.54586     10.70622         0.001433      0.006206     -0.001709
      0.87757      2.08213     13.72037         0.010714     -0.006003      0.035005
      1.06262      0.06924     13.86512        -0.002771     -0.001418      0.017986
      3.16713      9.09749     14.00572         0.001670     -0.000259      0.011962
      0.35397      5.15175     14.07295        -0.014131     -0.015907      0.032522
      3.29825      7.61198     15.42265         0.001461      0.008356     -0.004426
      3.12737      4.12286     15.91465        -0.000561     -0.016571      0.027959
      0.62983      4.85767     19.86419        -0.071054      0.049682     -0.014629
      0.46956      1.26494     20.07746        -0.029711      0.136801      0.050668
      3.40387      3.83512     21.63169        -0.026413      0.001752      0.006482
      0.61369      9.33129     21.61618        -0.054047     -0.061061      0.059794
      2.65513      8.97120     21.88342         0.093133      0.073114     -0.004836
      3.00627      6.96057     21.98212        -0.052838     -0.010779      0.088204
     10.32991      9.12090      7.56752        -0.007636     -0.008234      0.014448
      7.54291      1.25471      7.56709        -0.009826      0.011418     -0.035726
     10.30673      2.83317      7.56653        -0.013006      0.005275     -0.014342
      7.55112      4.40610      7.56311         0.006041      0.003875      0.051183
      7.56596      7.54491      7.56792         0.001722     -0.012429      0.026659
     10.31354      5.97880      7.57548         0.003530     -0.000938     -0.039248
      7.55134      1.25872     10.68874         0.008836      0.001319     -0.012138
     10.29323      2.83470     10.69626         0.010158     -0.000312     -0.002402
     10.32528      9.12426     10.69864         0.010258     -0.013428     -0.006009
     10.31507      5.98070     10.69777         0.009466     -0.006683     -0.012764
      7.55357      4.39524     10.69768        -0.002514      0.000268     -0.011347
      7.56698      7.54586     10.70622         0.001186      0.006496     -0.001862
      6.38601      2.08213     13.72037         0.013741     -0.010516      0.027041
      6.57106      0.06924     13.86512        -0.001655      0.002000      0.017649
      8.67557      9.09749     14.00572        -0.001331      0.002355      0.010383
      5.86241      5.15175     14.07295        -0.014793     -0.004537      0.019857
      8.80670      7.61198     15.42265         0.010033      0.006196     -0.002169
      8.63581      4.12286     15.91465         0.008424      0.015886     -0.023181
      6.13322      4.67555     19.65449        -0.013752      0.077771      0.071482
      5.93435      1.25167     20.29671        -0.081352      0.091982      0.067623
      8.88426      3.66284     21.52709         0.003239     -0.001214     -0.017110
      6.10101      9.32873     21.84812        -0.055084     -0.061227      0.010922
      8.10455      8.77729     21.98050         0.106930      0.039661     -0.003852
      8.18117      6.73433     22.01076        -0.037347      0.006927      0.065525
      3.39543      5.52424     13.97973         0.008284      0.012562      0.022865
      0.69859      3.44839     15.84232         0.003520      0.012508     -0.021416
      0.46993      8.01122     17.06526        -0.003918     -0.000315     -0.028278
      3.23532      0.91597     18.61744         0.013447      0.112322     -0.128641
      3.02945      5.54523     19.87621         0.075166     -0.111997     -0.120506
      0.34501      3.38409     21.76384        -0.017663     -0.038270     -0.096804
      8.90387      5.52424     13.97973        -0.003162      0.017758      0.017842
      6.20704      3.44839     15.84232        -0.006089     -0.031722     -0.015208
      5.97837      8.01122     17.06526         0.016443      0.090854     -0.041533
      8.77597      0.94083     18.61723        -0.004066      0.061430     -0.166711
      8.51201      5.45230     19.84532         0.035746     -0.101186     -0.092443
      5.85407      3.37733     21.65924         0.007259     -0.026146     -0.110258
      2.96093      2.83052      9.12406         0.014542      0.012084      0.001118
      2.98705      9.11348      9.13153         0.018410      0.005601     -0.004025
      0.20236      1.26060      9.13532        -0.008933     -0.004392     -0.008686
      0.21211      4.40347      9.13474         0.006907     -0.029526     -0.000979
      0.22788      7.55031      9.13620        -0.025401      0.011931     -0.025869
      2.97026      5.97312      9.13648        -0.013215      0.009365     -0.034684
      8.46938      2.83052      9.12406         0.013369      0.012087      0.001072
      8.49549      9.11348      9.13153         0.018306      0.005824     -0.004174
      5.71081      1.26060      9.13532        -0.008157     -0.004101     -0.008590
      5.72056      4.40347      9.13474         0.007562     -0.029062     -0.000962
      5.73633      7.55031      9.13620        -0.024292      0.011624     -0.025377
      8.47871      5.97312      9.13648        -0.014203      0.009033     -0.034395
 -----------------------------------------------------------------------------------
    total drift:                               -0.010811      0.088475     -0.198584
```

For NH₃ alone:

```
  FREE ENERGIE OF THE ION-ELECTRON SYSTEM (eV)
  ---------------------------------------------------
  free  energy   TOTEN  =       -20.19720939 eV

  energy  without entropy=      -20.19720939  energy(sigma->0) =      -20.19720939
```

So E = −1445.1356 − (−1424.1733) − (−20.1972) = −0.765 eV, against PET-MAD's −0.813. The largest force on the molecule's atoms is 0.17 eV/Å.

With H₂O:

```
       N       E                     dE             d eps       ncg     rms          rms(c)
DAV:   1    -0.143981655175E+04   -0.14398E+04   -0.20515E+01  5640   0.166E+01    0.108E+02
DAV:   2    -0.143990590376E+04   -0.89352E-01   -0.18339E+00  6880   0.772E+00    0.697E+01
DAV:   3    -0.143993183861E+04   -0.25935E-01   -0.93232E-01  6928   0.672E+00    0.577E+00
DAV:   4    -0.143990069188E+04    0.31147E-01   -0.26020E-01  6648   0.327E+00    0.973E-01
DAV:   5    -0.143989610294E+04    0.45889E-02   -0.97866E-02  6480   0.139E+00    0.786E-01
DAV:   6    -0.143989797252E+04   -0.18696E-02   -0.13603E-02  6128   0.510E-01    0.535E-01
DAV:   7    -0.143989884491E+04   -0.87239E-03   -0.27164E-03  5576   0.245E-01    0.142E-01
DAV:   8    -0.143989924376E+04   -0.39885E-03   -0.14938E-03  4936   0.191E-01    0.788E-02
DAV:   9    -0.143989944347E+04   -0.19970E-03   -0.21777E-04  2976   0.106E-01    0.602E-02
DAV:  10    -0.143989992545E+04   -0.48199E-03   -0.35867E-04  3360   0.132E-01    0.136E-02
DAV:  11    -0.143990000375E+04   -0.78293E-04   -0.12821E-04  2872   0.111E-01
   1 F= -.14399000E+04 E0= -.14399000E+04  d E =-.988033E-15

  FREE ENERGIE OF THE ION-ELECTRON SYSTEM (eV)
  ---------------------------------------------------
  free  energy   TOTEN  =     -1439.90000375 eV

  energy  without entropy=    -1439.90000375  energy(sigma->0) =    -1439.90000375

 dipolmoment           0.000000      0.000000     -0.087676 electrons x Angstroem

 POSITION                                       TOTAL-FORCE (eV/Angst)
 -----------------------------------------------------------------------------------
      0.82319      6.04734     22.83175         0.077484      0.094358     -0.034878
     10.28135      5.95701     22.82154        -0.031234      0.067917     -0.022822
      0.07140      5.47380     23.07032        -0.021227     -0.095654      0.070234
      0.42381      6.07093     17.13577         0.027240     -0.007796      0.045337
      1.91949      0.99062     17.15324        -0.002937     -0.017636     -0.037531
      4.58076      0.91686     17.16438        -0.079590     -0.039208      0.116931
      4.61562      8.00341     18.47872         0.032958     -0.001632      0.037444
      1.78931      7.95816     18.53452        -0.045169     -0.040170      0.014779
      3.31285      2.86177     18.53254        -0.023658     -0.048248      0.044339
      5.93226      6.07093     17.13577         0.037548     -0.027456      0.032286
      7.42794      0.99062     17.15324         0.074204     -0.049348      0.114078
     10.08920      0.91686     17.16438        -0.039656     -0.068698      0.007167
     10.11964      8.00421     18.47553         0.032764      0.015435      0.024826
      7.28378      7.96442     18.54482        -0.023021     -0.035319      0.013700
      8.82398      2.87471     18.47140        -0.005875     -0.058021      0.069665
      4.82146      9.12090      7.56752        -0.007731     -0.008846      0.014674
      2.03447      1.25471      7.56709        -0.009977      0.010967     -0.035367
      4.79828      2.83317      7.56653        -0.013210      0.005115     -0.014794
      2.04267      4.40610      7.56311         0.005693      0.003380      0.051431
      2.05751      7.54491      7.56792         0.001773     -0.012458      0.026786
      4.80510      5.97880      7.57548         0.003557     -0.000896     -0.038845
      2.04290      1.25872     10.68874         0.008668      0.001072     -0.011830
      4.78478      2.83470     10.69626         0.010202     -0.000517     -0.001216
      4.81684      9.12426     10.69864         0.010099     -0.014216     -0.005325
      4.80663      5.98070     10.69777         0.009318     -0.006669     -0.012077
      2.04512      4.39524     10.69768        -0.002841      0.000059     -0.010370
      2.05853      7.54586     10.70622         0.001171      0.006290     -0.001046
      0.87757      2.08213     13.72037         0.011067     -0.006916      0.026273
      1.06262      0.06924     13.86512        -0.005808     -0.003297      0.014254
      3.16713      9.09749     14.00572         0.001986      0.001908      0.008584
      0.35397      5.15175     14.07295        -0.014368     -0.012350      0.026902
      3.29825      7.61198     15.42265         0.008848      0.008027     -0.001586
      3.12737      4.12286     15.91465         0.002934     -0.007225      0.013428
      0.57579      4.76724     19.78429        -0.041879      0.062780      0.017672
      0.42427      1.27678     20.14269        -0.030842      0.110248      0.035631
      3.34189      3.75636     21.60281        -0.041051      0.028394      0.004753
      0.51043      9.31021     21.65672        -0.015784     -0.059542      0.047706
      2.54096      8.89314     21.93434         0.056787      0.030281     -0.010940
      2.80447      6.86922     22.03255        -0.032988      0.012813      0.079940
     10.32991      9.12090      7.56752        -0.007592     -0.008560      0.014508
      7.54291      1.25471      7.56709        -0.009834      0.011422     -0.035890
     10.30673      2.83317      7.56653        -0.013152      0.005118     -0.014220
      7.55112      4.40610      7.56311         0.005782      0.003470      0.051370
      7.56596      7.54491      7.56792         0.001584     -0.012724      0.026492
     10.31354      5.97880      7.57548         0.003655     -0.001316     -0.039152
      7.55134      1.25872     10.68874         0.008764      0.001232     -0.011185
     10.29323      2.83470     10.69626         0.010003     -0.000502     -0.001628
     10.32528      9.12426     10.69864         0.010242     -0.013757     -0.004972
     10.31507      5.98070     10.69777         0.009567     -0.007078     -0.012206
      7.55357      4.39524     10.69768        -0.002674     -0.000032     -0.010620
      7.56698      7.54586     10.70622         0.000892      0.005991     -0.001040
      6.38601      2.08213     13.72037         0.013125     -0.010007      0.021759
      6.57106      0.06924     13.86512        -0.004703     -0.000374      0.013521
      8.67557      9.09749     14.00572        -0.000612      0.003191      0.008926
      5.86241      5.15175     14.07295        -0.014898     -0.004420      0.018252
      8.80670      7.61198     15.42265         0.014636      0.005907      0.000033
      8.63581      4.12286     15.91465         0.010043      0.017750     -0.027862
      6.07947      4.65863     19.66152        -0.003972      0.081462      0.059002
      5.90177      1.22475     20.27739        -0.042643      0.080890      0.065389
      8.82697      3.63900     21.50954        -0.014264      0.018617     -0.003755
      6.00398      9.26636     21.80056        -0.029243     -0.061936      0.012674
      8.01434      8.74269     21.99984         0.103950      0.025579     -0.009444
      8.12475      6.69914     22.03144        -0.033094      0.025425      0.039095
      3.39543      5.52424     13.97973         0.006937      0.010346      0.021717
      0.69859      3.44839     15.84232         0.000650      0.010574     -0.021882
      0.46993      8.01122     17.06526        -0.046006      0.005107     -0.022896
      3.23874      0.91950     18.61320         0.045583      0.099518     -0.105577
      2.95451      5.50583     19.89194         0.054215     -0.108777     -0.118512
      0.27643      3.36290     21.73693         0.002158     -0.062745     -0.101735
      8.90387      5.52424     13.97973        -0.001134      0.015198      0.016444
      6.20704      3.44839     15.84232        -0.004181     -0.021504     -0.017877
      5.97837      8.01122     17.06526        -0.024719      0.073918     -0.029266
      8.76971      0.93570     18.61439        -0.002988      0.095764     -0.145787
      8.45508      5.44269     19.85022         0.021925     -0.114669     -0.087668
      5.79457      3.34423     21.65775         0.020342     -0.013169     -0.098241
      2.96093      2.83052      9.12406         0.014285      0.011325     -0.000900
      2.98705      9.11348      9.13153         0.019135      0.006261     -0.005853
      0.20236      1.26060      9.13532        -0.009087     -0.004089     -0.010647
      0.21211      4.40347      9.13474         0.006679     -0.029721     -0.002832
      0.22788      7.55031      9.13620        -0.025700      0.011230     -0.026549
      2.97026      5.97312      9.13648        -0.013564      0.009049     -0.037167
      8.46938      2.83052      9.12406         0.013794      0.011037     -0.000511
      8.49549      9.11348      9.13153         0.018621      0.005952     -0.005999
      5.71081      1.26060      9.13532        -0.008038     -0.003800     -0.010761
      5.72056      4.40347      9.13474         0.007492     -0.029745     -0.002996
      5.73633      7.55031      9.13620        -0.023725      0.011808     -0.027346
      8.47871      5.97312      9.13648        -0.013684      0.008852     -0.036401
 -----------------------------------------------------------------------------------
    total drift:                               -0.006324      0.110727     -0.100867
```

For H₂O alone:

```
  FREE ENERGIE OF THE ION-ELECTRON SYSTEM (eV)
  ---------------------------------------------------
  free  energy   TOTEN  =       -15.06444121 eV

  energy  without entropy=      -15.06444121  energy(sigma->0) =      -15.06444121
```

So E = −1439.9000 − (−1424.1733) − (−15.0644) = −0.662 eV, against PET-MAD's −0.662. The largest force on the molecule's atoms is 0.13 eV/Å.

With CO₂:

```
       N       E                     dE             d eps       ncg     rms          rms(c)
DAV:   1    -0.144949987051E+04   -0.14495E+04   -0.20778E+01  5576   0.167E+01    0.109E+02
DAV:   2    -0.144959515194E+04   -0.95281E-01   -0.19387E+00  6928   0.768E+00    0.696E+01
DAV:   3    -0.144961771033E+04   -0.22558E-01   -0.95483E-01  6880   0.649E+00    0.438E+00
DAV:   4    -0.144958706603E+04    0.30644E-01   -0.25467E-01  6736   0.307E+00    0.967E-01
DAV:   5    -0.144958246798E+04    0.45981E-02   -0.99401E-02  6584   0.137E+00    0.574E-01
DAV:   6    -0.144958420631E+04   -0.17383E-02   -0.13251E-02  6008   0.478E-01    0.366E-01
DAV:   7    -0.144958504420E+04   -0.83789E-03   -0.26312E-03  5648   0.221E-01    0.147E-01
DAV:   8    -0.144958544418E+04   -0.39998E-03   -0.12961E-03  4840   0.177E-01    0.695E-02
DAV:   9    -0.144958565116E+04   -0.20698E-03   -0.22189E-04  3016   0.118E-01    0.423E-02
DAV:  10    -0.144958612086E+04   -0.46969E-03   -0.42799E-04  3400   0.118E-01    0.146E-02
DAV:  11    -0.144958622645E+04   -0.10559E-03   -0.94428E-05  2824   0.106E-01    0.989E-03
DAV:  12    -0.144958641664E+04   -0.19019E-03   -0.10874E-04  2904   0.984E-02    0.619E-03
DAV:  13    -0.144958660963E+04   -0.19299E-03   -0.16030E-04  2984   0.974E-02    0.676E-03
DAV:  14    -0.144958669993E+04   -0.90294E-04   -0.78803E-05  2776   0.960E-02    0.701E-03
DAV:  15    -0.144958676135E+04   -0.61427E-04   -0.78819E-05  2768   0.900E-02
   1 F= -.14495868E+04 E0= -.14495868E+04  d E =-.147540E-40

  FREE ENERGIE OF THE ION-ELECTRON SYSTEM (eV)
  ---------------------------------------------------
  free  energy   TOTEN  =     -1449.58676135 eV

  energy  without entropy=    -1449.58676135  energy(sigma->0) =    -1449.58676135

 dipolmoment           0.000000      0.000000     -0.127131 electrons x Angstroem

 POSITION                                       TOTAL-FORCE (eV/Angst)
 -----------------------------------------------------------------------------------
      8.60892      2.08693     24.58571         0.016351     -0.017896     -0.104974
      7.45077      2.04607     24.61888        -0.171200     -0.002356      0.025786
      9.76854      2.12557     24.54846         0.156554     -0.010184      0.017240
      0.42381      6.07093     17.13577         0.028433      0.011019      0.016114
      1.91949      0.99062     17.15324         0.026158     -0.031558      0.056852
      4.58076      0.91686     17.16438        -0.012049     -0.061564      0.034135
      4.62982      8.01531     18.49072         0.012662      0.008623      0.027656
      1.79307      7.96599     18.53109        -0.034921     -0.019589      0.002395
      3.32568      2.86783     18.49186        -0.018358     -0.053642      0.043001
      5.93226      6.07093     17.13577         0.023222      0.018323      0.020441
      7.42794      0.99062     17.15324         0.023853     -0.029894      0.052728
     10.08920      0.91686     17.16438        -0.035443     -0.043493      0.053823
     10.13882      8.00983     18.49041         0.007494      0.012208      0.033070
      7.30073      7.96754     18.53233        -0.033502     -0.030607      0.008269
      8.81767      2.86152     18.51900        -0.007587     -0.044870      0.045497
      4.82146      9.12090      7.56752        -0.006944     -0.008736      0.014168
      2.03447      1.25471      7.56709        -0.010042      0.011191     -0.036221
      4.79828      2.83317      7.56653        -0.012602      0.005045     -0.014970
      2.04267      4.40610      7.56311         0.005901      0.003620      0.050814
      2.05751      7.54491      7.56792         0.001671     -0.012747      0.026096
      4.80510      5.97880      7.57548         0.003951     -0.000919     -0.039642
      2.04290      1.25872     10.68874         0.008516      0.001310     -0.011791
      4.78478      2.83470     10.69626         0.010506     -0.000481     -0.001937
      4.81684      9.12426     10.69864         0.010852     -0.013905     -0.005828
      4.80663      5.98070     10.69777         0.009890     -0.006892     -0.012960
      2.04512      4.39524     10.69768        -0.002511      0.000020     -0.010860
      2.05853      7.54586     10.70622         0.001152      0.006131     -0.001550
      0.87757      2.08213     13.72037         0.012469     -0.009589      0.023667
      1.06262      0.06924     13.86512        -0.004358     -0.001246      0.016453
      3.16713      9.09749     14.00572         0.001894      0.003190      0.010630
      0.35397      5.15175     14.07295        -0.014998     -0.009937      0.026013
      3.29825      7.61198     15.42265         0.009154      0.008003      0.005385
      3.12737      4.12286     15.91465         0.005029      0.010078     -0.017448
      0.59603      4.70978     19.69284        -0.022790      0.068045      0.058458
      0.42546      1.24664     20.24613        -0.050670      0.077222      0.071854
      3.35323      3.67739     21.52585        -0.003347      0.010824      0.033350
      0.51773      9.25662     21.73676        -0.019071     -0.061766      0.007865
      2.55224      8.77223     21.95046         0.053174     -0.010459      0.002891
      2.70510      6.74614     22.06321        -0.047276      0.076466      0.044906
     10.32991      9.12090      7.56752        -0.007160     -0.008734      0.014070
      7.54291      1.25471      7.56709        -0.010077      0.011272     -0.036210
     10.30673      2.83317      7.56653        -0.012847      0.005021     -0.015188
      7.55112      4.40610      7.56311         0.005824      0.003683      0.050876
      7.56596      7.54491      7.56792         0.001597     -0.012717      0.026093
     10.31354      5.97880      7.57548         0.004105     -0.001014     -0.039602
      7.55134      1.25872     10.68874         0.008628      0.001293     -0.011897
     10.29323      2.83470     10.69626         0.010517     -0.000537     -0.001974
     10.32528      9.12426     10.69864         0.010939     -0.014004     -0.005990
     10.31507      5.98070     10.69777         0.009875     -0.006860     -0.012767
      7.55357      4.39524     10.69768        -0.002561      0.000023     -0.010922
      7.56698      7.54586     10.70622         0.001007      0.006108     -0.001609
      6.38601      2.08213     13.72037         0.012245     -0.009243      0.024595
      6.57106      0.06924     13.86512        -0.004698     -0.001324      0.016549
      8.67557      9.09749     14.00572         0.002025      0.002787      0.010800
      5.86241      5.15175     14.07295        -0.014998     -0.010605      0.026497
      8.80670      7.61198     15.42265         0.008744      0.008486      0.004774
      8.63581      4.12286     15.91465         0.003437      0.000868      0.001788
      6.11678      4.73030     19.70709        -0.023957      0.073946      0.059142
      5.94684      1.24009     20.24943        -0.042791      0.090506      0.039456
      8.87651      3.71100     21.58737        -0.029664     -0.014654      0.009129
      6.02577      9.26572     21.75200        -0.028927     -0.066270      0.022021
      8.05997      8.79320     21.98823         0.063940      0.045575     -0.015337
      8.22395      6.76987     22.10443        -0.047142      0.038783      0.064425
      3.39543      5.52424     13.97973         0.001759      0.006073      0.020185
      0.69859      3.44839     15.84232        -0.000580      0.007127     -0.017637
      0.46993      8.01122     17.06526         0.007504      0.004051     -0.060398
      3.25114      0.93116     18.60922         0.003442      0.099872     -0.101608
      2.97264      5.50163     19.89129         0.023918     -0.109528     -0.086475
      0.31844      3.34996     21.66001         0.040830     -0.013968     -0.097585
      8.90387      5.52424     13.97973         0.003574      0.004311      0.022907
      6.20704      3.44839     15.84232         0.000278      0.008330     -0.014651
      5.97837      8.01122     17.06526        -0.005865      0.004638     -0.056924
      8.75806      0.92292     18.61059         0.020839      0.105322     -0.094285
      8.49119      5.51969     19.93293         0.026000     -0.125916     -0.077959
      5.80707      3.34830     21.65120         0.050280      0.010859     -0.092890
      2.96093      2.83052      9.12406         0.014570      0.012940      0.002581
      2.98705      9.11348      9.13153         0.018267      0.004855     -0.003128
      0.20236      1.26060      9.13532        -0.008076     -0.004361     -0.007807
      0.21211      4.40347      9.13474         0.008472     -0.029289     -0.000268
      0.22788      7.55031      9.13620        -0.024777      0.011271     -0.024701
      2.97026      5.97312      9.13648        -0.013174      0.007932     -0.033785
      8.46938      2.83052      9.12406         0.013194      0.011222      0.002422
      8.49549      9.11348      9.13153         0.019136      0.005693     -0.002430
      5.71081      1.26060      9.13532        -0.007709     -0.003933     -0.007411
      5.72056      4.40347      9.13474         0.006194     -0.028632     -0.000319
      5.73633      7.55031      9.13620        -0.024046      0.010565     -0.024280
      8.47871      5.97312      9.13648        -0.013306      0.009183     -0.033653
 -----------------------------------------------------------------------------------
    total drift:                               -0.029343      0.110987     -0.202886
```

For CO₂ alone:

```
  FREE ENERGIE OF THE ION-ELECTRON SYSTEM (eV)
  ---------------------------------------------------
  free  energy   TOTEN  =       -25.19075556 eV

  energy  without entropy=      -25.19075556  energy(sigma->0) =      -25.19075556
```

So E = −1449.5868 − (−1424.1733) − (−25.1908) = −0.223 eV, against PET-MAD's −0.356. The largest force on the molecule's atoms is 0.17 eV/Å.

With H₂O, split:

```
       N       E                     dE             d eps       ncg     rms          rms(c)
DAV:   1    -0.143886925027E+04   -0.14389E+04   -0.20436E+01  5688   0.167E+01    0.107E+02
DAV:   2    -0.143896915570E+04   -0.99905E-01   -0.18527E+00  6952   0.788E+00    0.700E+01
DAV:   3    -0.143900046975E+04   -0.31314E-01   -0.92433E-01  6880   0.692E+00    0.770E+00
DAV:   4    -0.143896530665E+04    0.35163E-01   -0.26941E-01  6608   0.357E+00    0.976E-01
DAV:   5    -0.143896122134E+04    0.40853E-02   -0.10292E-01  6480   0.143E+00    0.929E-01
DAV:   6    -0.143896314631E+04   -0.19250E-02   -0.14384E-02  6408   0.571E-01    0.659E-01
DAV:   7    -0.143896388177E+04   -0.73546E-03   -0.27553E-03  5704   0.235E-01    0.170E-01
DAV:   8    -0.143896421459E+04   -0.33282E-03   -0.17728E-03  5168   0.204E-01    0.918E-02
DAV:   9    -0.143896440161E+04   -0.18702E-03   -0.27814E-04  3296   0.102E-01    0.825E-02
DAV:  10    -0.143896479292E+04   -0.39131E-03   -0.26361E-04  3088   0.116E-01    0.187E-02
DAV:  11    -0.143896488147E+04   -0.88555E-04   -0.10171E-04  2848   0.105E-01    0.113E-02
DAV:  12    -0.143896499362E+04   -0.11215E-03   -0.88057E-05  2840   0.929E-02    0.660E-03
DAV:  13    -0.143896519143E+04   -0.19781E-03   -0.15583E-04  2920   0.102E-01    0.894E-03
DAV:  14    -0.143896529942E+04   -0.10799E-03   -0.16161E-04  2960   0.101E-01    0.803E-03
DAV:  15    -0.143896534355E+04   -0.44123E-04   -0.67065E-05  2800   0.772E-02
   1 F= -.14389653E+04 E0= -.14389653E+04  d E =-.136742E-15

  FREE ENERGIE OF THE ION-ELECTRON SYSTEM (eV)
  ---------------------------------------------------
  free  energy   TOTEN  =     -1438.96534355 eV

  energy  without entropy=    -1438.96534355  energy(sigma->0) =    -1438.96534355

 dipolmoment           0.000000      0.000000      0.072245 electrons x Angstroem

 POSITION                                       TOTAL-FORCE (eV/Angst)
 -----------------------------------------------------------------------------------
      4.82093      6.03550     23.06583        -0.005582      0.012135     -0.050910
      5.61780      8.88875     20.12906        -0.026216     -0.077409      0.037378
      5.46735      5.40004     23.41202         0.040672      0.007870      0.115297
      0.42381      6.07093     17.13577         0.062620      0.054598      0.064803
      1.91949      0.99062     17.15324         0.010587     -0.056910      0.129456
      4.58076      0.91686     17.16438        -0.055801     -0.015995      0.183623
      4.65318      8.00868     18.52445         0.014217      0.004080      0.016443
      1.82394      8.01796     18.50884        -0.018978     -0.001229      0.013820
      3.26840      2.90554     18.41946        -0.022581     -0.073025      0.035063
      5.93226      6.07093     17.13577         0.011434      0.031990      0.107531
      7.42794      0.99062     17.15324         0.006108     -0.113298      0.191870
     10.08920      0.91686     17.16438        -0.002091     -0.056306      0.081386
     10.16215      8.02618     18.50770         0.017917      0.013985      0.022888
      7.32844      7.98126     18.50244        -0.051277     -0.025884     -0.029994
      8.78475      2.87785     18.42610        -0.014687     -0.054711      0.037963
      4.82146      9.12090      7.56752        -0.007739     -0.008379      0.014704
      2.03447      1.25471      7.56709        -0.010452      0.011540     -0.035867
      4.79828      2.83317      7.56653        -0.012983      0.005899     -0.014781
      2.04267      4.40610      7.56311         0.004955      0.003973      0.050769
      2.05751      7.54491      7.56792         0.001339     -0.011682      0.026231
      4.80510      5.97880      7.57548         0.003944     -0.000525     -0.039113
      2.04290      1.25872     10.68874         0.007967      0.001427     -0.011747
      4.78478      2.83470     10.69626         0.010354      0.000632     -0.001801
      4.81684      9.12426     10.69864         0.010176     -0.013793     -0.005743
      4.80663      5.98070     10.69777         0.010562     -0.006388     -0.013108
      2.04512      4.39524     10.69768        -0.003545      0.000641     -0.010347
      2.05853      7.54586     10.70622         0.000529      0.007133     -0.001305
      0.87757      2.08213     13.72037         0.013678     -0.006205      0.018393
      1.06262      0.06924     13.86512        -0.008728     -0.002778      0.015622
      3.16713      9.09749     14.00572         0.007729      0.003082      0.012020
      0.35397      5.15175     14.07295        -0.010022     -0.019262      0.036857
      3.29825      7.61198     15.42265         0.003069      0.003247      0.009066
      3.12737      4.12286     15.91465         0.006276      0.055326     -0.097705
      0.61992      4.66435     19.68808        -0.034074      0.067148      0.067421
      0.55360      1.21196     20.29119        -0.086167      0.080028      0.041494
      3.37375      3.55659     21.44620        -0.005369     -0.004855      0.048730
      0.78862      9.32841     21.88003        -0.068663     -0.063341      0.022838
      2.76946      8.73082     21.94816         0.181677     -0.033464      0.005906
      2.72458      6.68756     22.04922        -0.004515      0.033138      0.044005
     10.32991      9.12090      7.56752        -0.007589     -0.007968      0.014411
      7.54291      1.25471      7.56709        -0.010326      0.011785     -0.036060
     10.30673      2.83317      7.56653        -0.012945      0.005780     -0.014643
      7.55112      4.40610      7.56311         0.005144      0.003915      0.050629
      7.56596      7.54491      7.56792         0.001062     -0.011802      0.025931
     10.31354      5.97880      7.57548         0.003977     -0.000806     -0.039499
      7.55134      1.25872     10.68874         0.008241      0.001858     -0.011518
     10.29323      2.83470     10.69626         0.010197      0.000373     -0.001677
     10.32528      9.12426     10.69864         0.010306     -0.013454     -0.005409
     10.31507      5.98070     10.69777         0.010916     -0.006657     -0.013565
      7.55357      4.39524     10.69768        -0.003440      0.000604     -0.010261
      7.56698      7.54586     10.70622         0.000323      0.006885     -0.001257
      6.38601      2.08213     13.72037         0.003854     -0.006480      0.034081
      6.57106      0.06924     13.86512        -0.002728     -0.003321      0.019698
      8.67557      9.09749     14.00572         0.006518      0.006019      0.007179
      5.86241      5.15175     14.07295        -0.019078     -0.019165      0.033599
      8.80670      7.61198     15.42265        -0.018317      0.015010      0.014298
      8.63581      4.12286     15.91465         0.010205      0.039880     -0.084135
      6.09958      4.94325     20.11836        -0.026242      0.003531     -0.006146
      6.03591      0.59904     20.68429        -0.014136      0.050902     -0.057642
      8.88292      3.41276     21.43758        -0.055865      0.056291      0.078206
      6.78639      9.28611     22.47170        -0.006745     -0.058420      0.047298
      8.69590      8.59779     22.13580         0.095475      0.161684     -0.046635
      8.77612      6.56237     22.26357        -0.114080     -0.072218      0.042272
      3.39543      5.52424     13.97973        -0.001798      0.004472      0.004473
      0.69859      3.44839     15.84232        -0.034198      0.063364     -0.044387
      0.46993      8.01122     17.06526        -0.034584     -0.016271     -0.044930
      3.22741      0.98057     18.60271         0.011423      0.136501     -0.173545
      3.00367      5.42762     19.88093        -0.018749     -0.072600     -0.096675
      0.32335      3.33282     21.67870         0.047429     -0.040513     -0.131982
      8.90387      5.52424     13.97973        -0.014136     -0.005707      0.018618
      6.20704      3.44839     15.84232         0.043391      0.045737     -0.032553
      5.97837      8.01122     17.06526         0.105109     -0.177555     -0.213439
      8.76361      0.94937     18.61146         0.011063      0.135379     -0.168855
      8.52474      5.42761     20.04341         0.081045     -0.063110     -0.090584
      5.70823      3.84216     22.27271        -0.031516      0.059176     -0.070732
      2.96093      2.83052      9.12406         0.013895      0.012203      0.003609
      2.98705      9.11348      9.13153         0.018594      0.006174     -0.003111
      0.20236      1.26060      9.13532        -0.008747     -0.003538     -0.008086
      0.21211      4.40347      9.13474         0.006484     -0.028643     -0.001029
      0.22788      7.55031      9.13620        -0.024549      0.011966     -0.025660
      2.97026      5.97312      9.13648        -0.013368      0.009042     -0.033426
      8.46938      2.83052      9.12406         0.013247      0.012520      0.003164
      8.49549      9.11348      9.13153         0.018170      0.006132     -0.002591
      5.71081      1.26060      9.13532        -0.008728     -0.003444     -0.008257
      5.72056      4.40347      9.13474         0.007129     -0.028863     -0.000217
      5.73633      7.55031      9.13620        -0.024227      0.011667     -0.025149
      8.47871      5.97312      9.13648        -0.013447      0.009249     -0.032974
 -----------------------------------------------------------------------------------
    total drift:                                0.011944      0.060857     -0.193646
```

So E = −1438.9653 − (−1424.1733) − (−15.0644) = 0.272 eV, against PET-MAD's 0.288. The largest force on the molecule's atoms is 0.12 eV/Å.

### Result

| Molecule | PET-MAD (eV) | DFT at that geometry, where checked (eV) | Closest contacts (Å) |
| --- | --- | --- | --- |
| NH₃ | −0.81 | −0.77 | H–S 2.37, N–Sb 2.45 |
| H₂O | −0.66 | −0.66 | H–S 2.29, O–Sb 2.51 |
| CO₂ | −0.36 | −0.22 | C–S 3.42, O–S 3.48 |
| CO | −0.13 |  | C–S 3.35, O–S 3.72 |
| H₂O, split | 0.29 | 0.27 | H–S 1.35, O–Sb 1.95 |

DFT differs from PET-MAD by +0.05, 0.00, +0.13 and −0.02 eV. The largest in size, 0.13 eV, is taken as PET-MAD's error bar for the molecules that were checked.

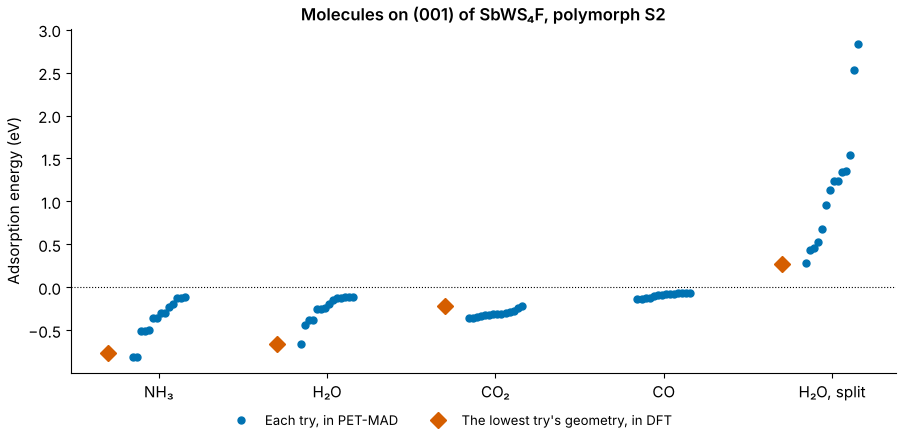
The adsorption energy at the end of each try that counts. Below zero the molecule is bound.

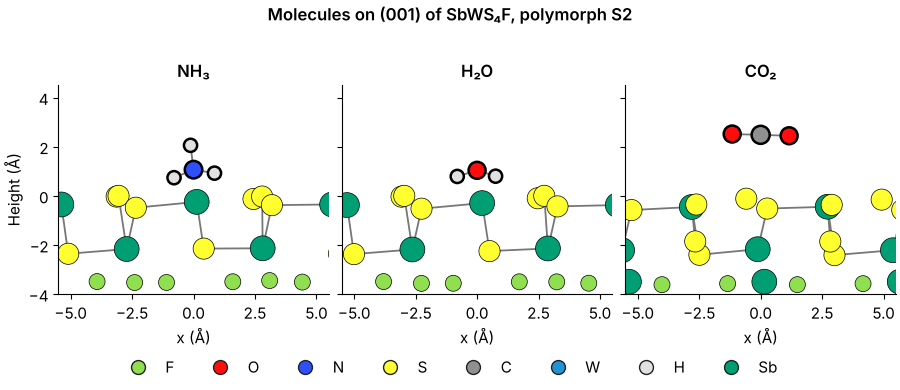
The geometries of the most strongly bound molecules in PET-MAD, seen along y, with a slice of the slab 7.2 Å deep. The molecule's atoms have heavy outlines and are drawn in front, and heights are from the face's outermost atom, which can lie outside the slice.

### Limits

These are static energies at 0 K for one molecule in each cell, with no zero-point energy or entropy. No barrier to splitting was calculated, and a search from random starts can miss the lowest site. Molecules with a spin, such as O₂, were left out, as PET-MAD has none. CO₂ was only started straight, and its lowest try stayed nearly so. Bent and bonded to the face, it might bind far more strongly. Under H₂O, split, an atom of the face moves 1.1 Å. Spin–orbit coupling is left out, though it is strong in W.
